# Simulated properties of BaSr2Br3Cl3, polymorph F1 (part 2 of 2)

The nominal charges in BaSr2Br3Cl3 are Ba +2, Sr +2, Br -1 and Cl -1. A structure search gave the polymorphs and their orderings their names. “The learned potential” is the interatomic potential of that search. PET-MAD and PET-OMat are open learned potentials, and are named wherever they're used. Our DFT code, like VASP, is a plane-wave DFT code. These logs supplement a report on the compound, whose other calculations supply the inputs that aren't derived here.

F1-22, an ordering of polymorph F1, as relaxed in r²SCAN+rVV10 with no U, in fractional coordinates:
P1; a 9.198, b 10.329, c 12.231, α 110.1, β 100.2, γ 102.8
Ba 0.634 0.123 0.868
Ba 0.949 0.626 0.214
Ba 0.384 0.376 0.120
Ba 0.283 0.623 0.547
Sr 0.703 0.882 0.465
Sr 0.304 0.125 0.535
Sr 0.366 0.880 0.133
Sr 0.054 0.377 0.785
Sr 0.966 0.117 0.202
Sr 0.028 0.874 0.798
Sr 0.612 0.624 0.878
Sr 0.722 0.376 0.455
Br 0.621 0.168 0.153
Br 0.331 0.677 0.296
Br 0.005 0.326 0.031
Br 0.710 0.833 0.187
Br 0.280 0.166 0.812
Br 0.989 0.668 0.959
Br 0.678 0.334 0.700
Br 0.375 0.830 0.852
Br 0.957 0.169 0.483
Br 0.665 0.673 0.638
Br 0.346 0.326 0.373
Br 0.048 0.835 0.521
Cl 0.679 0.572 0.332
Cl 0.195 0.059 0.056
Cl 0.138 0.942 0.278
Cl 0.653 0.440 0.009
Cl 0.340 0.575 0.983
Cl 0.873 0.065 0.721
Cl 0.800 0.928 0.946
Cl 0.326 0.427 0.684
Cl 0.005 0.564 0.654
Cl 0.539 0.069 0.391
Cl 0.467 0.936 0.601
Cl 0.985 0.420 0.343
Ba has 9 Br/Cl at 3.05–3.47 Å; Sr has 9 Br/Cl at 2.92–3.51 Å.
By those neighbours, the Ba polyhedra share corners, edges and faces with one another and form sheets; the Sr polyhedra share corners, edges and faces with one another and form a three-dimensional network. All the bonds between cations and anions together form a three-dimensional network.

A calculation below may use another cell or other axes, or relax the structure again.

## NMR shieldings of BaSr2Br3Cl3, polymorph F1

A magnetic field drives currents in the electrons, whose own field at a nucleus is −σB. The shielding tensor σ has principal values σ₁₁ ≤ σ₂₂ ≤ σ₃₃. Their mean is the isotropic shielding, which places a line under fast spinning. The span σ₃₃ − σ₁₁ and the skew, 3(mean − σ₂₂)/span, give the shape of a powder's line at rest. A spectrum shows shifts and not shieldings, δ = σ(reference) − σ, so each reference here is calculated too.

VASP finds the currents by linear response with gauge-including projectors (GIPAW), at a cutoff of 600 eV and with scalar relativity. It has that response neither for hybrids nor with the kinetic-energy density, so the functional is r²SCAN-L, the form of r²SCAN that takes the density's Laplacian in its place, on the structures as r²SCAN+rVV10 relaxed them. Its gaps are too narrow, which tends to stretch the differences between sites. The k-meshes are moved off Γ, which makes them converge faster, and each crystal is run on two. Their difference is the error bar, which leaves out the functional's error, vibrations and spin–orbit coupling. That last omission matters at and beside Br.

VASP lists each atom's tensor without and with the field of the sample's own magnetisation. The first is used here, and that field is added for a sphere from the valence electrons' susceptibility, since spherical cores add nothing to another nucleus's isotropic shielding. VASP has two approximations to that susceptibility, and this is the one called vGv, whereas its own second column takes pGv. The tensors are then averaged over the crystal's symmetry, of which VASP may use only a part.

Ordering of polymorph F1: F1-22, P1, 36 atoms, standing for orderings with 92% of the polymorph's weight at 300 K. Sr has a softer PAW file than is usual for shieldings, and ± leaves out any error from that.

For reference, SrBrCl and BaBrCl are relaxed in the same way and put through the same calculation. They made up the lowest mixture of competing phases at 0 K in the learned potential of the structure search. DFT may favour another mixture, so a sample that split could hold other phases, with other spectra.

### BaSr2Br3Cl3, polymorph F1, ordering F1-22

Within 0.02 Å its space group is P1, and its cell of 36 atoms has these vectors in Å, which fix x, y and z: a₁ = (9.1978, 0.0000, 0.0000); a₂ = (-2.2959, 10.0705, 0.0000); a₃ = (-2.1762, -4.8162, 11.0297). Each atom's number in VASP's tables for this cell (a supercell has its own), its site and its fractional coordinates are:

```
  1 Cl1   0.67920 0.57177 0.33210
  2 Cl2   0.19533 0.05870 0.05604
  3 Cl3   0.13822 0.94152 0.27808
  4 Cl4   0.65274 0.43993 0.00909
  5 Cl5   0.33966 0.57460 0.98329
  6 Cl6   0.87292 0.06464 0.72120
  7 Cl7   0.80020 0.92823 0.94594
  8 Cl8   0.32578 0.42719 0.68431
  9 Cl9   0.00534 0.56425 0.65416
 10 Cl10  0.53904 0.06893 0.39117
 11 Cl11  0.46728 0.93646 0.60089
 12 Cl12  0.98533 0.41997 0.34281
 13 Br1   0.62145 0.16846 0.15254
 14 Br2   0.33120 0.67713 0.29559
 15 Br3   0.00495 0.32625 0.03108
 16 Br4   0.71011 0.83341 0.18707
 17 Br5   0.27970 0.16554 0.81198
 18 Br6   0.98940 0.66765 0.95927
 19 Br7   0.67770 0.33356 0.70044
 20 Br8   0.37488 0.83002 0.85152
 21 Br9   0.95734 0.16857 0.48319
 22 Br10  0.66491 0.67291 0.63754
 23 Br11  0.34568 0.32594 0.37289
 24 Br12  0.04767 0.83486 0.52069
 25 Sr1   0.70288 0.88232 0.46525
 26 Sr2   0.30447 0.12491 0.53466
 27 Sr3   0.36636 0.88036 0.13308
 28 Sr4   0.05366 0.37661 0.78535
 29 Sr5   0.96561 0.11703 0.20178
 30 Sr6   0.02783 0.87399 0.79845
 31 Sr7   0.61187 0.62394 0.87829
 32 Sr8   0.72167 0.37593 0.45543
 33 Ba1   0.63427 0.12347 0.86759
 34 Ba2   0.94867 0.62615 0.21442
 35 Ba3   0.38385 0.37637 0.12010
 36 Ba4   0.28258 0.62315 0.54718
```

| Site | Atoms in the cell | Neighbours (within 1.2 times either atom's nearest, as they are or scaled by covalent radii, with no atom but hydrogen between; a cation among anions lists only those) |
| --- | --- | --- |
| Cl1 | 1 | 2 Sr at 2.96–2.99 Å; 2 Ba at 3.10–3.12 Å; 1 Cl at 3.52 Å; 6 Br at 3.55–3.84 Å |
| Cl2 | 1 | 3 Sr at 2.95–3.03 Å; 1 Ba at 3.10 Å; 2 Cl at 3.41–3.42 Å; 6 Br at 3.65–3.72 Å |
| Cl3 | 1 | 3 Sr at 2.93–3.01 Å; 1 Ba at 3.08 Å; 2 Cl at 3.41–3.47 Å; 6 Br at 3.62–3.72 Å |
| Cl4 | 1 | 1 Sr at 2.92 Å; 3 Ba at 3.05–3.08 Å; 1 Cl at 3.48 Å; 6 Br at 3.62–3.77 Å |
| Cl5 | 1 | 3 Sr at 2.98–3.03 Å; 1 Ba at 3.11 Å; 2 Cl at 3.41–3.48 Å; 6 Br at 3.52–3.87 Å |
| Cl6 | 1 | 3 Sr at 2.95–3.03 Å; 1 Ba at 3.10 Å; 6 Br at 3.51–3.75 Å; 1 Cl at 3.51 Å |
| Cl7 | 1 | 3 Sr at 2.95–3.02 Å; 1 Ba at 3.08 Å; 1 Cl at 3.42 Å; 6 Br at 3.55–3.80 Å |
| Cl8 | 1 | 3 Sr at 2.96–3.00 Å; 1 Ba at 3.09 Å; 1 Cl at 3.41 Å; 6 Br at 3.54–3.83 Å |
| Cl9 | 1 | 3 Sr at 2.95–3.01 Å; 1 Ba at 3.10 Å; 1 Cl at 3.53 Å; 6 Br at 3.55–3.78 Å |
| Cl10 | 1 | 4 Sr at 2.97–3.05 Å; 2 Cl at 3.39–3.47 Å; 6 Br at 3.55–3.73 Å |
| Cl11 | 1 | 2 Sr at 2.94–2.99 Å; 2 Ba at 3.05–3.08 Å; 2 Cl at 3.39–3.51 Å; 6 Br at 3.56–3.80 Å |
| Cl12 | 1 | 2 Sr at 2.95–3.02 Å; 2 Ba at 3.09 Å; 2 Cl at 3.52–3.53 Å; 6 Br at 3.54–3.93 Å |
| Br1 | 1 | 3 Sr at 3.26–3.41 Å; 2 Ba at 3.38–3.45 Å; 6 Cl at 3.54–3.84 Å; 2 Br at 3.87–3.94 Å |
| Br2 | 1 | 3 Ba at 3.31–3.40 Å; 2 Sr at 3.36–3.42 Å; 6 Cl at 3.56–3.93 Å |
| Br3 | 1 | 2 Sr at 3.31–3.49 Å; 3 Ba at 3.33–3.39 Å; 6 Cl at 3.60–3.82 Å; 1 Br at 3.94 Å |
| Br4 | 1 | 4 Sr at 3.25–3.47 Å; 1 Ba at 3.44 Å; 6 Cl at 3.58–3.75 Å; 2 Br at 3.87–3.90 Å |
| Br5 | 1 | 3 Sr at 3.30–3.38 Å; 2 Ba at 3.37–3.46 Å; 6 Cl at 3.51–3.87 Å; 2 Br at 3.82–3.92 Å |
| Br6 | 1 | 4 Sr at 3.28–3.48 Å; 1 Ba at 3.37 Å; 6 Cl at 3.55–3.73 Å; 2 Br at 3.87–3.94 Å |
| Br7 | 1 | 4 Sr at 3.25–3.43 Å; 1 Ba at 3.47 Å; 6 Cl at 3.57–3.77 Å; 2 Br at 3.86–3.87 Å |
| Br8 | 1 | 3 Sr at 3.31–3.42 Å; 2 Ba at 3.34–3.43 Å; 6 Cl at 3.52–3.83 Å; 2 Br at 3.92–3.94 Å |
| Br9 | 1 | 5 Sr at 3.25–3.42 Å; 6 Cl at 3.56–3.78 Å; 2 Br at 3.87–3.90 Å |
| Br10 | 1 | 4 Sr at 3.25–3.51 Å; 1 Ba at 3.36 Å; 6 Cl at 3.55–3.82 Å; 1 Br at 3.86 Å |
| Br11 | 1 | 3 Sr at 3.29–3.49 Å; 2 Ba at 3.32–3.37 Å; 6 Cl at 3.55–3.75 Å |
| Br12 | 1 | 3 Sr at 3.30–3.32 Å; 2 Ba at 3.44–3.45 Å; 6 Cl at 3.61–3.93 Å; 2 Br at 3.82–3.87 Å |
| Sr1 | 1 | 4 Cl at 2.95–2.99 Å; 5 Br at 3.25–3.51 Å |
| Sr2 | 1 | 4 Cl at 2.94–3.05 Å; 5 Br at 3.30–3.43 Å |
| Sr3 | 1 | 4 Cl at 2.95–3.01 Å; 5 Br at 3.26–3.48 Å |
| Sr4 | 1 | 4 Cl at 2.97–3.03 Å; 5 Br at 3.28–3.40 Å |
| Sr5 | 1 | 4 Cl at 2.93–3.03 Å; 5 Br at 3.25–3.49 Å |
| Sr6 | 1 | 4 Cl at 2.96–3.02 Å; 5 Br at 3.30–3.37 Å |
| Sr7 | 1 | 4 Cl at 2.92–3.03 Å; 5 Br at 3.25–3.47 Å |
| Sr8 | 1 | 4 Cl at 2.95–3.02 Å; 5 Br at 3.25–3.42 Å |
| Ba1 | 1 | 4 Cl at 3.05–3.10 Å; 5 Br at 3.34–3.47 Å |
| Ba2 | 1 | 4 Cl at 3.05–3.12 Å; 5 Br at 3.35–3.44 Å |
| Ba3 | 1 | 4 Cl at 3.08–3.11 Å; 5 Br at 3.31–3.46 Å |
| Ba4 | 1 | 4 Cl at 3.08–3.10 Å; 5 Br at 3.32–3.45 Å |

The main mesh makes the crystal repeat after at least 18.4 Å, with 8 k-points. On it r²SCAN-L's least direct gap is 5.29 eV. VASP's susceptibility, in 10⁻⁶ cm³ per mole of cells, and its tensors, in ppm, are:

```
Approximate magnetic susceptibility, vGv (10^-6 cm^3/mole)
     1       -665.851921         -0.503120         -2.721588
     2         -0.697211       -670.193873         -1.331644
     3         -2.639712         -1.500251       -669.243700

CSA tensor (J. Mason, Solid State Nucl. Magn. Reson. 2, 285 (1993))
  for chemical shielding  (including the isotropic core contribution)
  BDIR labels direction of applied magnetic field (i.e. B0)
  For BDIR==1, B0 along x-axis, etc.
  Induced field listed along cartesian directions for each BDIR
 ------------------------------------------------------------------------------------------
                 EXCLUDING G=0 CONTRIBUTION              INCLUDING G=0 CONTRIBUTION
 ------------------------------------------------------------------------------------------
  ion  BDIR            X           Y           Z                X           Y           Z
          (   iso_shield        span        skew ) (   iso_shield        span        skew )
 ------------------------------------------------------------------------------------------
    1     1     719.9583     17.4735     13.2495         732.3181     17.4834     13.2851
          2      15.3477    752.1960      4.5251          15.3607    764.6128      4.5493
          3      13.3113      5.6044    730.4131          13.3434      5.6340    742.8086
          (     734.1892     54.3770      0.1032 ) (     746.5798     54.4666      0.1031 )
    2     1     725.3331     -6.0518      2.5228         737.6929     -6.0420      2.5583
          2      -6.3025    764.7499     16.2276          -6.2894    777.1667     16.2517
          3       2.6030     14.9693    739.1523           2.6351     14.9989    751.5477
          (     743.0784     50.2339      0.5214 ) (     755.4691     50.3158      0.5201 )
    3     1     720.6648     -6.3463      5.7329         733.0247     -6.3365      5.7684
          2      -7.0123    764.1586     18.6397          -6.9992    776.5754     18.6639
          3       5.2976     16.8348    736.9267           5.3297     16.8644    749.3222
          (     740.5834     57.6335      0.3904 ) (     752.9741     57.7191      0.3895 )
    4     1     693.2228     19.1969      9.4408         705.5826     19.2068      9.4764
          2      18.6314    737.2448     16.2098          18.6445    749.6615     16.2340
          3       9.1851     17.8957    702.2933           9.2172     17.9252    714.6887
          (     710.9203     66.2823      0.6958 ) (     723.3110     66.3740      0.6951 )
    5     1     716.8437      4.4154     22.1858         729.2035      4.4253     22.2214
          2       4.4194    765.0270     -0.9711           4.4325    777.4437     -0.9469
          3      22.2575     -1.9373    740.0642          22.2896     -1.9078    752.4597
          (     740.6450     62.3988     -0.6149 ) (     753.0356     62.4792     -0.6151 )
    6     1     733.2512    -10.6313     -7.6701         745.6111    -10.6214     -7.6346
          2     -10.4525    752.0454     11.0457         -10.4395    764.4621     11.0699
          3      -7.1696     11.8278    745.1061          -7.1375     11.8574    757.5016
          (     743.4676     37.5384      0.5461 ) (     755.8583     37.5542      0.5469 )
    7     1     714.3222    -27.9170     13.3024         726.6820    -27.9071     13.3380
          2     -27.1059    754.4645     11.3511         -27.0929    766.8812     11.3752
          3      12.5048     10.5416    749.3367          12.5369     10.5712    761.7321
          (     739.3744     74.0932     -0.5689 ) (     751.7651     74.1381     -0.5692 )
    8     1     715.2840      5.8408     22.8785         727.6439      5.8506     22.9140
          2       5.9546    767.2137     -2.1968           5.9676    779.6305     -2.1726
          3      23.6541     -3.0380    736.0777          23.6862     -3.0085    748.4732
          (     739.5252     68.2786     -0.5087 ) (     751.9158     68.3561     -0.5091 )
    9     1     739.2515     13.0048      4.1601         751.6113     13.0147      4.1957
          2      12.0453    760.0939      4.5506          12.0583    772.5107      4.5747
          3       3.4558      4.5162    734.9134           3.4879      4.5457    747.3088
          (     744.7529     34.8756      0.8255 ) (     757.1436     34.9543      0.8233 )
   10     1     736.3218    -11.6864      8.4963         748.6817    -11.6765      8.5318
          2     -11.0609    762.6181     10.2528         -11.0479    775.0348     10.2770
          3       7.7087      9.6602    757.2218           7.7408      9.6898    769.6173
          (     752.0539     43.1132     -0.3799 ) (     764.4446     43.1861     -0.3796 )
   11     1     685.8379    -13.4740     10.2155         698.1977    -13.4641     10.2510
          2     -15.1791    741.7261     21.3791         -15.1661    754.1429     21.4033
          3       9.9736     21.7701    736.9547          10.0056     21.7997    749.3501
          (     721.5062     83.0258     -0.1263 ) (     733.8969     83.1035     -0.1261 )
   12     1     691.2493     12.2260     41.5980         703.6091     12.2358     41.6336
          2      11.4607    760.9361     -2.1305          11.4737    773.3528     -2.1063
          3      41.4328     -1.7160    720.7059          41.4648     -1.6865    733.1013
          (     724.2971    103.2866     -0.6908 ) (     736.6878    103.3776     -0.6903 )
   13     1    2434.5022      8.4701     10.9680        2446.8620      8.4800     11.0035
          2      -0.6385   2358.3543    -52.1086          -0.6255   2370.7711    -52.0844
          3       7.3715    -50.9771   2467.9955           7.4036    -50.9475   2480.3910
          (    2420.2840    151.9213     -0.2727 ) (    2432.6747    151.8794     -0.2721 )
   14     1    2457.7062    -21.2081    -21.2338        2470.0661    -21.1982    -21.1982
          2     -16.0345   2281.4846    -42.4894         -16.0214   2293.9014    -42.4653
          3     -20.6419    -37.9395   2420.1215         -20.6098    -37.9099   2432.5170
          (    2386.4375    199.2970     -0.5731 ) (    2398.8282    199.2045     -0.5734 )
   15     1    2466.8472     12.8103     14.8271        2479.2070     12.8202     14.8627
          2      18.3989   2328.3300    -28.8112          18.4119   2340.7468    -28.7871
          3      15.5290    -23.7570   2447.9052          15.5611    -23.7274   2460.3006
          (    2414.3608    154.7932     -0.6389 ) (    2426.7515    154.7687     -0.6383 )
   16     1    2461.4699     -3.2763      1.4835        2473.8297     -3.2664      1.5191
          2     -11.7431   2429.9370    -37.0508         -11.7300   2442.3537    -37.0267
          3      -0.3883    -40.6173   2470.5982          -0.3563    -40.5877   2482.9936
          (    2454.0017     88.9264     -0.2553 ) (    2466.3924     88.8696     -0.2541 )
   17     1    2452.9864    -12.5339     25.2789        2465.3462    -12.5240     25.3144
          2     -16.2163   2345.7631    -48.3298         -16.2033   2358.1798    -48.3056
          3      22.1956    -57.2071   2420.0729          22.2277    -57.1776   2432.4683
          (    2406.2741    159.7051     -0.3030 ) (    2418.6648    159.6624     -0.3023 )
   18     1    2449.4399    -41.8124    -25.7705        2461.7997    -41.8025    -25.7349
          2     -29.5465   2362.8683    -46.9228         -29.5334   2375.2850    -46.8987
          3     -19.8245    -49.4098   2450.7697         -19.7925    -49.3803   2463.1651
          (    2421.0259    148.0403     -0.8007 ) (    2433.4166    147.9547     -0.8009 )
   19     1    2475.4985    -11.6476     10.0073        2487.8584    -11.6377     10.0428
          2      -0.9073   2409.0220    -35.9893          -0.8942   2421.4388    -35.9652
          3      12.5266    -31.3686   2459.3777          12.5587    -31.3391   2471.7732
          (    2447.9661     96.6205     -0.4664 ) (    2460.3568     96.5804     -0.4651 )
   20     1    2447.9686      4.5061     -0.2921        2460.3284      4.5160     -0.2566
          2      -0.7225   2420.3977    -10.9503          -0.7095   2432.8144    -10.9261
          3      -1.5823    -18.5535   2451.6554          -1.5503    -18.5239   2464.0509
          (    2440.0072     43.2949     -0.5383 ) (    2452.3979     43.2357     -0.5377 )
   21     1    2471.2998     28.3810     14.8924        2483.6596     28.3909     14.9279
          2      20.5435   2450.2458    -35.6473          20.5565   2462.6625    -35.6232
          3      13.3928    -41.0300   2452.4182          13.4249    -41.0004   2464.8136
          (    2457.9879     91.3678     -0.6733 ) (    2470.3786     91.3361     -0.6738 )
   22     1    2469.5885    -19.2268      2.7790        2481.9483    -19.2169      2.8145
          2     -15.3604   2332.6529    -35.6407         -15.3474   2345.0697    -35.6166
          3       4.1780    -28.4958   2477.2042           4.2100    -28.4662   2489.5997
          (    2426.4819    163.0257     -0.7698 ) (    2438.8726    162.9979     -0.7690 )
   23     1    2455.2999    -31.3753    -41.2447        2467.6597    -31.3654    -41.2092
          2     -22.0518   2378.4589    -35.5797         -22.0388   2390.8757    -35.5555
          3     -36.0720    -36.5748   2445.4039         -36.0400    -36.5453   2457.7994
          (    2426.3876    142.3057     -0.3393 ) (    2438.7783    142.2053     -0.3395 )
   24     1    2430.0542    -37.4665     18.0673        2442.4140    -37.4566     18.1029
          2     -47.3509   2373.6967    -17.1980         -47.3379   2386.1135    -17.1739
          3      13.9981    -18.1573   2479.8019          14.0302    -18.1278   2492.1973
          (    2427.8509    142.4234     -0.2610 ) (    2440.2416    142.4042     -0.2603 )
   25     1    3000.5448    -20.7594     -5.1263        3012.9047    -20.7495     -5.0907
          2     -23.5219   3016.2920     19.8893         -23.5089   3028.7087     19.9134
          3      -5.7950     17.2795   3020.3183          -5.7629     17.3091   3032.7138
          (    3012.3850     61.9686      0.2134 ) (    3024.7757     61.9901      0.2131 )
   26     1    3000.6990    -26.9896      4.3629        3013.0588    -26.9797      4.3984
          2     -28.9908   3021.0982     16.7025         -28.9778   3033.5149     16.7266
          3       3.0603     14.5589   3028.4007           3.0924     14.5884   3040.7961
          (    3016.7326     69.3122     -0.3413 ) (    3029.1233     69.3416     -0.3415 )
   27     1    3008.2097    -21.9409     -0.2240        3020.5696    -21.9311     -0.1884
          2     -24.9792   3025.1045     18.8350         -24.9662   3037.5213     18.8592
          3      -1.8270     17.7767   3020.3950          -1.7949     17.8062   3032.7905
          (    3017.9031     61.8739      0.1308 ) (    3030.2938     61.9040      0.1300 )
   28     1    3019.3708      9.5257     12.8089        3031.7307      9.5356     12.8444
          2      12.6687   3042.9675     -3.3679          12.6817   3055.3843     -3.3437
          3      14.5657     -1.9050   3017.2973          14.5977     -1.8755   3029.6928
          (    3026.5452     45.3183     -0.2072 ) (    3038.9359     45.3898     -0.2072 )
   29     1    2995.5263    -29.4428     -3.3749        3007.8862    -29.4330     -3.3394
          2     -32.5021   3020.5438     26.2637         -32.4891   3032.9605     26.2879
          3      -4.7525     24.4050   3018.7719          -4.7204     24.4345   3031.1674
          (    3011.6140     84.7339      0.1714 ) (    3024.0047     84.7624      0.1710 )
   30     1    3008.9698    -15.8930      4.2727        3021.3296    -15.8831      4.3082
          2     -17.5970   3026.9500     10.1366         -17.5839   3039.3667     10.1608
          3       2.4197      7.7402   3036.3170           2.4518      7.7698   3048.7124
          (    3024.0789     45.7437     -0.4879 ) (    3036.4696     45.7847     -0.4874 )
   31     1    2996.9639     18.5564     17.6208        3009.3238     18.5663     17.6564
          2      21.2172   3040.9057    -10.7116          21.2302   3053.3224    -10.6874
          3      19.0169     -8.5097   3005.6580          19.0490     -8.4801   3018.0534
          (    3014.5092     73.3894     -0.2025 ) (    3026.8999     73.4504     -0.2030 )
   32     1    3004.3432     16.3249     17.7951        3016.7030     16.3348     17.8306
          2      18.7301   3038.9177     -8.8294          18.7432   3051.3344     -8.8053
          3      18.6196     -6.2940   3014.5123          18.6516     -6.2645   3026.9077
          (    3019.2577     62.0563     -0.3903 ) (    3031.6484     62.1214     -0.3905 )
   33     1    5093.1771    -27.4996     -0.8530        5105.5369    -27.4898     -0.8175
          2     -30.6073   5113.7733     20.3714         -30.5943   5126.1901     20.3956
          3      -2.8870     16.3752   5125.0219          -2.8549     16.4047   5137.4174
          (    5110.6575     75.8099     -0.1386 ) (    5123.0481     75.8328     -0.1387 )
   34     1    5107.1478     23.2924     24.2492        5119.5077     23.3023     24.2848
          2      28.1746   5142.6321     -8.2430          28.1876   5155.0489     -8.2189
          3      25.0082     -4.2437   5119.6200          25.0402     -4.2142   5132.0155
          (    5123.1333     78.8024     -0.3916 ) (    5135.5240     78.8756     -0.3913 )
   35     1    5119.5846     22.8904      3.2679        5131.9445     22.9003      3.3034
          2      29.5851   5143.1447      2.5998          29.5982   5155.5614      2.6240
          3       5.7195      6.1100   5106.5082           5.7515      6.1396   5118.9037
          (    5123.0792     58.7293      0.8548 ) (    5135.4699     58.7903      0.8537 )
   36     1    5116.4778     18.0557     16.1278        5128.8376     18.0656     16.1633
          2      24.2038   5153.1338      2.1594          24.2169   5165.5506      2.1836
          3      19.0199      4.0781   5102.4668          19.0520      4.1076   5114.8622
          (    5124.0261     75.5548      0.2171 ) (    5136.4168     75.6270      0.2169 )
```

The susceptibility's mean is -668.4. For a cell of 1021.7 Å³ that is -1.086×10⁻⁶ by volume, so the sample's own field adds −(8π/3) × (-1.086) = 9.10 ppm. Atom 1's tensor without that term has the diagonal 719.96, 752.20, 730.41, whose mean is 734.19. With the term, and averaged over like atoms, Cl1 has 743.29 ppm. Like atoms differ by at most 0.00 ppm before they are averaged.

| Site | σ₁₁ | σ₂₂ | σ₃₃ | Isotropic |
| --- | --- | --- | --- | --- |
| Cl1 | 717.0 | 741.4 | 771.5 | 743.3 |
| Cl2 | 731.4 | 743.5 | 781.7 | 752.2 |
| Cl3 | 724.6 | 742.2 | 782.3 | 749.7 |
| Cl4 | 694.5 | 704.7 | 760.9 | 720.0 |
| Cl5 | 712.1 | 762.6 | 774.6 | 749.7 |
| Cl6 | 737.2 | 745.7 | 774.8 | 752.6 |
| Cl7 | 704.4 | 762.6 | 778.5 | 748.5 |
| Cl8 | 708.6 | 760.2 | 777.0 | 748.6 |
| Cl9 | 741.2 | 744.3 | 776.1 | 753.9 |
| Cl10 | 736.8 | 766.6 | 780.0 | 761.2 |
| Cl11 | 687.3 | 734.1 | 770.4 | 730.6 |
| Cl12 | 669.8 | 757.2 | 773.2 | 733.4 |
| Br1 | 2346.6 | 2443.2 | 2498.4 | 2429.4 |
| Br2 | 2276.9 | 2433.6 | 2476.1 | 2395.5 |
| Br3 | 2329.6 | 2456.4 | 2484.4 | 2423.5 |
| Br4 | 2414.9 | 2470.6 | 2503.8 | 2463.1 |
| Br5 | 2327.5 | 2431.5 | 2487.2 | 2415.4 |
| Br6 | 2336.4 | 2469.6 | 2484.4 | 2430.1 |
| Br7 | 2401.3 | 2472.0 | 2497.9 | 2457.1 |
| Br8 | 2423.6 | 2456.9 | 2466.9 | 2449.1 |
| Br9 | 2411.2 | 2487.6 | 2502.5 | 2467.1 |
| Br10 | 2333.2 | 2477.4 | 2496.2 | 2435.6 |
| Br11 | 2356.3 | 2451.6 | 2498.5 | 2435.5 |
| Br12 | 2359.6 | 2449.3 | 2502.0 | 2437.0 |
| Sr1 | 2992.7 | 3017.1 | 3054.7 | 3021.5 |
| Sr2 | 2987.2 | 3033.7 | 3056.6 | 3025.8 |
| Sr3 | 2997.4 | 3024.3 | 3059.3 | 3027.0 |
| Sr4 | 3011.4 | 3038.8 | 3056.8 | 3035.6 |
| Sr5 | 2980.7 | 3015.9 | 3065.5 | 3020.7 |
| Sr6 | 3006.6 | 3040.6 | 3052.3 | 3033.2 |
| Sr7 | 2984.4 | 3028.6 | 3057.8 | 3023.6 |
| Sr8 | 2993.3 | 3036.5 | 3055.4 | 3028.4 |
| Ba1 | 5080.1 | 5123.3 | 5155.9 | 5119.8 |
| Ba2 | 5087.6 | 5142.5 | 5166.5 | 5132.2 |
| Ba3 | 5111.1 | 5115.5 | 5169.9 | 5132.2 |
| Ba4 | 5098.0 | 5127.7 | 5173.7 | 5133.1 |

The coarser mesh makes the crystal repeat after at least 12.2 Å, with 4 k-points. On it r²SCAN-L's least direct gap is 5.44 eV. VASP's susceptibility, in 10⁻⁶ cm³ per mole of cells, and its tensors, in ppm, are:

```
Approximate magnetic susceptibility, vGv (10^-6 cm^3/mole)
     1       -634.490917         -8.739961         -0.115817
     2         -8.938717       -662.179683          1.951342
     3         -0.221570          2.101047       -667.276759

CSA tensor (J. Mason, Solid State Nucl. Magn. Reson. 2, 285 (1993))
  for chemical shielding  (including the isotropic core contribution)
  BDIR labels direction of applied magnetic field (i.e. B0)
  For BDIR==1, B0 along x-axis, etc.
  Induced field listed along cartesian directions for each BDIR
 ------------------------------------------------------------------------------------------
                 EXCLUDING G=0 CONTRIBUTION              INCLUDING G=0 CONTRIBUTION
 ------------------------------------------------------------------------------------------
  ion  BDIR            X           Y           Z                X           Y           Z
          (   iso_shield        span        skew ) (   iso_shield        span        skew )
 ------------------------------------------------------------------------------------------
    1     1     770.4567     27.2214     26.3101         782.1860     27.3876     26.2937
          2      19.2942    769.6876      4.8721          19.4738    781.9541      4.8413
          3      26.3063     17.5593    732.4655          26.2844     17.5256    744.8300
          (     757.5366     84.5732      0.2662 ) (     769.6567     84.4675      0.2713 )
    2     1     778.4086    -22.0140     -0.5025         790.1379    -21.8478     -0.5189
          2     -22.2674    780.3294     27.0894         -22.0877    792.5959     27.0587
          3       8.1728     18.3378    741.4074           8.1509     18.3041    753.7719
          (     766.7151     77.4889     -0.0442 ) (     778.8352     77.0281     -0.0426 )
    3     1     772.8976    -24.2669      2.7026         784.6269    -24.1007      2.6862
          2     -22.5139    777.6603     29.3868         -22.3343    789.9269     29.3561
          3      10.5806     19.0310    738.9791          10.5586     18.9973    751.3437
          (     763.1790     80.4373     -0.0928 ) (     775.2991     80.0104     -0.0911 )
    4     1     746.7373     32.7104     22.6771         758.4666     32.8767     22.6606
          2      24.0642    752.8038     15.8511          24.2438    765.0703     15.8203
          3      23.8947     29.6541    704.2081          23.8727     29.6204    716.5726
          (     734.5831     98.7020      0.4023 ) (     746.7032     98.5401      0.4122 )
    5     1     789.1636     24.6268     39.5026         800.8929     24.7930     39.4862
          2      17.8765    779.4301      1.9596          18.0561    791.6966      1.9288
          3      44.4117     10.4920    744.0144          44.3898     10.4583    756.3789
          (     770.8694    106.1014      0.0326 ) (     782.9895    105.9703      0.0322 )
    6     1     790.8769    -28.5609    -10.7757         802.6062    -28.3946    -10.7921
          2     -28.3369    769.0069     25.2701         -28.1573    781.2735     25.2394
          3      -1.7224     14.7872    748.8080          -1.7444     14.7534    761.1726
          (     769.5639     80.5041      0.3651 ) (     781.6841     79.9230      0.3654 )
    7     1     769.9499    -49.5518     13.9027         781.6792    -49.3856     13.8863
          2     -43.7229    768.7313     21.4283         -43.5433    780.9979     21.3976
          3      17.5437     12.6046    751.9730          17.5217     12.5709    764.3375
          (     763.5514    106.0511     -0.0331 ) (     775.6715    105.6247     -0.0379 )
    8     1     788.1474     29.1822     42.0118         799.8767     29.3485     41.9954
          2      18.2887    781.2801      0.5774          18.4683    793.5467      0.5467
          3      45.1942      9.9017    740.1302          45.1722      9.8679    752.4947
          (     769.8526    112.5406     -0.0072 ) (     781.9727    112.4268     -0.0074 )
    9     1     793.2756     27.0393     15.3367         805.0049     27.2055     15.3203
          2      17.8424    777.3415      5.9354          18.0220    789.6080      5.9046
          3      18.2131     17.1516    736.8608          18.1911     17.1179    749.2254
          (     769.1593     82.9476      0.2771 ) (     781.2794     82.6611      0.2851 )
   10     1     787.6004    -29.6883      5.8390         799.3297    -29.5221      5.8226
          2     -25.9142    775.4127     20.5230         -25.7346    787.6793     20.4923
          3      12.2081     11.8537    759.0892          12.1862     11.8200    771.4537
          (     774.0341     72.6892     -0.0162 ) (     786.1542     72.1453     -0.0216 )
   11     1     764.9046    -42.6565      2.7427         776.6339    -42.4903      2.7263
          2     -43.8195    760.7839     32.6181         -43.6399    773.0504     32.5874
          3      16.0566     23.4628    738.5034          16.0347     23.4291    750.8679
          (     754.7306    108.5458     -0.0187 ) (     766.8508    108.1007     -0.0207 )
   12     1     761.7048     29.8736     60.4796         773.4341     30.0398     60.4631
          2      21.5644    776.6470      0.2109          21.7440    788.9135      0.1802
          3      61.7485     10.5220    724.6454          61.7265     10.4883    737.0100
          (     754.3324    142.2986     -0.2174 ) (     766.4525    142.2863     -0.2179 )
   13     1    2485.5543    -13.1017     28.3076        2497.2836    -12.9355     28.2912
          2     -16.0043   2370.5023    -44.8548         -15.8247   2382.7689    -44.8855
          3      13.1072    -44.3794   2470.4528          13.0852    -44.4131   2482.8173
          (    2442.1698    158.0028     -0.3793 ) (    2454.2899    157.7109     -0.3798 )
   14     1    2511.4111    -18.9805      1.3828        2523.1404    -18.8143      1.3664
          2     -14.0387   2288.0140    -32.4722         -13.8591   2300.2805    -32.5029
          3      -6.8754    -32.4343   2423.0146          -6.8973    -32.4680   2435.3791
          (    2407.4799    233.2116     -0.2948 ) (    2419.6000    232.6407     -0.2988 )
   15     1    2518.0738     11.8177     39.1631        2529.8031     11.9839     39.1466
          2      18.4785   2339.6246    -21.0019          18.6581   2351.8911    -21.0326
          3      26.8659    -16.6181   2451.1400          26.8440    -16.6518   2463.5045
          (    2436.2794    197.6698     -0.0985 ) (    2448.3996    197.2723     -0.1019 )
   16     1    2508.8086    -24.7574     14.6421        2520.5379    -24.5912     14.6256
          2     -27.8801   2445.4310    -29.3320         -27.7005   2457.6976    -29.3627
          3       5.0993    -34.1596   2471.9646           5.0773    -34.1933   2484.3292
          (    2475.4014    105.9084     -0.0852 ) (    2487.5215    105.4118     -0.0897 )
   17     1    2515.8419    -31.8479     38.3987        2527.5712    -31.6817     38.3823
          2     -35.0391   2358.3944    -43.2639         -34.8595   2370.6610    -43.2946
          3      28.4664    -51.8596   2421.0547          28.4444    -51.8933   2433.4192
          (    2431.7637    207.3059      0.1028 ) (    2443.8838    206.7866      0.1001 )
   18     1    2508.3297    -40.3942     -1.4505        2520.0590    -40.2280     -1.4670
          2     -25.0935   2381.3553    -40.6581         -24.9138   2393.6218    -40.6888
          3      -3.2744    -38.8092   2451.8877          -3.2964    -38.8429   2464.2523
          (    2447.1909    160.0343     -0.3755 ) (    2459.3110    159.4251     -0.3818 )
   19     1    2531.7690    -11.1575     30.8807        2543.4983    -10.9913     30.8643
          2       3.6037   2428.4048    -29.3622           3.7833   2440.6714    -29.3929
          3      28.6316    -19.3986   2461.7014          28.6096    -19.4323   2474.0659
          (    2473.9584    129.5305      0.2440 ) (    2486.0785    129.0768      0.2395 )
   20     1    2511.1008    -14.5877     12.1335        2522.8301    -14.4215     12.1171
          2     -14.3269   2438.0226     -4.7019         -14.1473   2450.2892     -4.7326
          3       6.6158    -11.0704   2451.8169           6.5939    -11.1041   2464.1815
          (    2466.9801     82.4761      0.5412 ) (    2479.1003     81.8849      0.5359 )
   21     1    2532.2656     11.9999     25.0812        2543.9949     12.1661     25.0648
          2       3.8683   2465.9858    -27.5159           4.0479   2478.2523    -27.5466
          3      22.5569    -33.3933   2453.2824          22.5350    -33.4270   2465.6469
          (    2483.8446    115.4951     -0.1400 ) (    2495.9647    115.0252     -0.1469 )
   22     1    2520.7302    -22.8319     21.6060        2532.4595    -22.6657     21.5896
          2     -13.6054   2348.8469    -30.3841         -13.4258   2361.1135    -30.4148
          3      17.9595    -19.7173   2478.6301          17.9375    -19.7510   2490.9946
          (    2449.4024    189.3833     -0.3708 ) (    2461.5225    188.8889     -0.3745 )
   23     1    2510.1699    -31.0658    -17.0091        2521.8992    -30.8996    -17.0255
          2     -21.9759   2395.2576    -25.4574         -21.7963   2407.5242    -25.4881
          3     -23.1278    -26.5095   2448.0999         -23.1498    -26.5432   2460.4645
          (    2451.1758    142.2414     -0.1365 ) (    2463.2959    141.6677     -0.1416 )
   24     1    2492.4475    -60.6403     36.0374        2504.1768    -60.4741     36.0210
          2     -64.8710   2389.0184     -7.5482         -64.6914   2401.2849     -7.5789
          3      20.4723    -12.5116   2483.1552          20.4504    -12.5453   2495.5197
          (    2454.8737    178.8877     -0.2043 ) (    2466.9938    178.4272     -0.2064 )
   25     1    3017.8706    -28.1275     -0.4144        3029.6000    -27.9613     -0.4308
          2     -32.6778   3020.7445     23.2715         -32.4981   3033.0110     23.2408
          3      -6.0522     18.6377   3021.1407          -6.0741     18.6040   3033.5052
          (    3019.9186     74.0550      0.1148 ) (    3032.0387     73.7762      0.1146 )
   26     1    3028.4915    -33.6826     11.6101        3040.2208    -33.5164     11.5937
          2     -37.2178   3025.0563     20.4241         -37.0382   3037.3228     20.3934
          3       4.6818     15.6790   3029.5872           4.6598     15.6453   3041.9517
          (    3027.7116     80.1339     -0.3031 ) (    3039.8318     79.7498     -0.3093 )
   27     1    3033.2968    -25.8518      6.5499        3045.0261    -25.6856      6.5334
          2     -31.1958   3028.2994     22.5678         -31.0162   3040.5660     22.5370
          3       0.9460     19.2093   3021.5688           0.9240     19.1756   3033.9333
          (    3027.7217     72.0271     -0.0617 ) (    3039.8418     71.6124     -0.0637 )
   28     1    3037.2906      9.2010     19.9324        3049.0199      9.3673     19.9160
          2      16.8579   3046.8339     -3.1513          17.0375   3059.1004     -3.1820
          3      20.0019      0.6064   3017.5734          19.9799      0.5727   3029.9379
          (    3033.8993     55.6673     -0.2642 ) (    3046.0194     55.7037     -0.2606 )
   29     1    3013.6561    -36.1530      0.9988        3025.3854    -35.9868      0.9824
          2     -40.6921   3025.3853     29.6331         -40.5125   3037.6519     29.6024
          3      -4.4077     26.1494   3019.5244          -4.4297     26.1157   3031.8890
          (    3019.5219     95.5366      0.1129 ) (    3031.6421     95.2916      0.1131 )
   30     1    3034.9690    -22.5202     11.2088        3046.6983    -22.3540     11.1924
          2     -25.3575   3031.6185     14.0230         -25.1778   3043.8851     13.9923
          3       4.2342      8.9865   3037.6324           4.2123      8.9528   3049.9969
          (    3034.7400     53.8347     -0.4531 ) (    3046.8601     53.4263     -0.4654 )
   31     1    3016.5712     18.6991     26.5262        3028.3005     18.8653     26.5098
          2      26.9715   3045.9645     -9.2979          27.1512   3058.2310     -9.3286
          3      25.0080     -5.3612   3006.9194          24.9861     -5.3949   3019.2839
          (    3023.1517     80.1571     -0.2945 ) (    3035.2718     80.4028     -0.2924 )
   32     1    3031.6298     13.8401     26.8096        3043.3591     14.0063     26.7932
          2      21.3667   3044.6660     -8.3838          21.5463   3056.9325     -8.4145
          3      25.0700     -3.0197   3015.3024          25.0481     -3.0534   3027.6669
          (    3030.5327     68.4735     -0.3905 ) (    3042.6529     68.5699     -0.3906 )
   33     1    5141.1723    -45.3769     11.9093        5152.9016    -45.2106     11.8929
          2     -52.8489   5124.5286     26.6300         -52.6692   5136.7951     26.5993
          3      -3.2284     18.9520   5127.4661          -3.2503     18.9183   5139.8306
          (    5131.0557    110.0246     -0.0537 ) (    5143.1758    109.5750     -0.0577 )
   34     1    5159.9241     21.0925     42.4329        5171.6534     21.2587     42.4165
          2      35.9998   5154.4175     -7.5788          36.1794   5166.6840     -7.6095
          3      39.0507      2.2995   5121.3015          39.0287      2.2658   5133.6661
          (    5145.2144    107.9952     -0.0502 ) (    5157.3345    107.9610     -0.0525 )
   35     1    5162.3884     17.1950     18.9013        5174.1177     17.3612     18.8849
          2      35.7748   5153.0757      2.1492          35.9544   5165.3422      2.1185
          3      17.5517     10.8520   5107.5965          17.5298     10.8183   5119.9610
          (    5141.0202     86.6835      0.3016 ) (    5153.1403     86.4786      0.3083 )
   36     1    5161.7810     14.3150     32.5918        5173.5103     14.4812     32.5754
          2      32.5212   5162.6352      3.0861          32.7008   5174.9017      3.0554
          3      31.7017      9.1353   5104.0127          31.6798      9.1016   5116.3773
          (    5142.8096    104.7938     -0.0554 ) (    5154.9298    104.6600     -0.0517 )
```

The susceptibility's mean is -654.6. For a cell of 1021.7 Å³ that is -1.064×10⁻⁶ by volume, so the sample's own field adds −(8π/3) × (-1.064) = 8.91 ppm. Atom 1's tensor without that term has the diagonal 770.46, 769.69, 732.47, whose mean is 757.54. With the term, and averaged over like atoms, Cl1 has 766.45 ppm. Like atoms differ by at most 0.00 ppm before they are averaged.

| Site | σ₁₁ | σ₂₂ | σ₃₃ | Isotropic |
| --- | --- | --- | --- | --- |
| Cl1 | 728.0 | 758.9 | 812.5 | 766.5 |
| Cl2 | 736.5 | 776.7 | 813.7 | 775.6 |
| Cl3 | 730.8 | 774.6 | 810.9 | 772.1 |
| Cl4 | 700.9 | 730.1 | 799.5 | 743.5 |
| Cl5 | 727.3 | 778.6 | 833.4 | 779.8 |
| Cl6 | 743.3 | 768.7 | 823.4 | 778.5 |
| Cl7 | 718.9 | 773.8 | 824.7 | 772.5 |
| Cl8 | 722.4 | 779.0 | 834.9 | 778.8 |
| Cl9 | 740.6 | 770.3 | 823.3 | 778.1 |
| Cl10 | 746.5 | 783.4 | 818.9 | 782.9 |
| Cl11 | 709.2 | 764.4 | 817.4 | 763.6 |
| Cl12 | 686.9 | 773.6 | 829.2 | 763.2 |
| Br1 | 2362.2 | 2471.0 | 2520.0 | 2451.1 |
| Br2 | 2288.4 | 2439.5 | 2521.3 | 2416.4 |
| Br3 | 2343.2 | 2451.8 | 2540.6 | 2445.2 |
| Br4 | 2430.0 | 2487.4 | 2535.6 | 2484.3 |
| Br5 | 2340.7 | 2433.7 | 2547.6 | 2440.7 |
| Br6 | 2366.2 | 2476.3 | 2525.8 | 2456.1 |
| Br7 | 2423.4 | 2472.5 | 2552.7 | 2482.9 |
| Br8 | 2442.2 | 2461.2 | 2524.3 | 2475.9 |
| Br9 | 2432.4 | 2498.3 | 2547.6 | 2492.8 |
| Br10 | 2352.0 | 2481.8 | 2541.1 | 2458.3 |
| Br11 | 2385.9 | 2466.7 | 2527.7 | 2460.1 |
| Br12 | 2368.4 | 2476.0 | 2547.0 | 2463.8 |
| Sr1 | 2993.3 | 3026.0 | 3067.2 | 3028.8 |
| Sr2 | 2992.6 | 3044.8 | 3072.5 | 3036.6 |
| Sr3 | 3000.0 | 3038.2 | 3071.7 | 3036.6 |
| Sr4 | 3012.5 | 3047.7 | 3068.2 | 3042.8 |
| Sr5 | 2982.5 | 3024.9 | 3077.9 | 3028.4 |
| Sr6 | 3012.8 | 3051.9 | 3066.3 | 3043.7 |
| Sr7 | 2988.0 | 3039.9 | 3068.3 | 3032.1 |
| Sr8 | 3000.7 | 3048.4 | 3069.3 | 3039.4 |
| Ba1 | 5084.1 | 5142.0 | 5193.8 | 5140.0 |
| Ba2 | 5099.2 | 5156.0 | 5207.2 | 5154.1 |
| Ba3 | 5111.1 | 5141.1 | 5197.6 | 5149.9 |
| Ba4 | 5098.4 | 5153.6 | 5203.2 | 5151.7 |

| Site | Atoms | Isotropic shielding (ppm) | Span (ppm) | Skew |
| --- | --- | --- | --- | --- |
| Cl1 | 1 | 743.3 ± 23.2 | 54.5 ± 30.1 | +0.10 |
| Cl2 | 1 | 752.2 ± 23.4 | 50.3 ± 26.8 | +0.52 |
| Cl3 | 1 | 749.7 ± 22.4 | 57.7 ± 22.4 | +0.39 |
| Cl4 | 1 | 720.0 ± 23.5 | 66.4 ± 32.2 | +0.69 |
| Cl5 | 1 | 749.7 ± 30.0 | 62.5 ± 43.6 | -0.62 |
| Cl6 | 1 | 752.6 ± 25.9 | 37.6 ± 42.5 | +0.55 |
| Cl7 | 1 | 748.5 ± 24.0 | 74.1 ± 31.6 | -0.57 |
| Cl8 | 1 | 748.6 ± 30.1 | 68.4 ± 44.1 | -0.51 |
| Cl9 | 1 | 753.9 ± 24.2 | 35.0 ± 47.8 | +0.82 |
| Cl10 | 1 | 761.2 ± 21.8 | 43.2 ± 29.1 | -0.38 |
| Cl11 | 1 | 730.6 ± 33.0 | 83.1 ± 25.1 | -0.13 |
| Cl12 | 1 | 733.4 ± 29.8 | 103.4 ± 38.9 | -0.69 |
| Br1 | 1 | 2429.4 ± 21.7 | 151.9 ± 5.9 | -0.27 |
| Br2 | 1 | 2395.5 ± 20.9 | 199.2 ± 33.6 | -0.57 |
| Br3 | 1 | 2423.5 ± 21.7 | 154.8 ± 42.6 | -0.64 |
| Br4 | 1 | 2463.1 ± 21.2 | 88.9 ± 16.7 | -0.25 |
| Br5 | 1 | 2415.4 ± 25.3 | 159.7 ± 47.3 | -0.30 |
| Br6 | 1 | 2430.1 ± 26.0 | 148.0 ± 11.6 | -0.80 |
| Br7 | 1 | 2457.1 ± 25.8 | 96.6 ± 32.6 | -0.46 |
| Br8 | 1 | 2449.1 ± 26.8 | 43.3 ± 38.8 | -0.54 |
| Br9 | 1 | 2467.1 ± 25.7 | 91.3 ± 23.8 | -0.67 |
| Br10 | 1 | 2435.6 ± 22.7 | 163.0 ± 26.0 | -0.77 |
| Br11 | 1 | 2435.5 ± 24.6 | 142.2 ± 0.4 | -0.34 |
| Br12 | 1 | 2437.0 ± 26.8 | 142.4 ± 36.2 | -0.26 |
| Sr1 | 1 | 3021.5 ± 7.3 | 62.0 ± 11.9 | +0.21 |
| Sr2 | 1 | 3025.8 ± 10.8 | 69.3 ± 10.5 | -0.34 |
| Sr3 | 1 | 3027.0 ± 9.6 | 61.9 ± 9.8 | +0.13 |
| Sr4 | 1 | 3035.6 ± 7.2 | 45.4 ± 10.3 | -0.21 |
| Sr5 | 1 | 3020.7 ± 7.7 | 84.8 ± 10.6 | +0.17 |
| Sr6 | 1 | 3033.2 ± 10.5 | 45.8 ± 7.8 | -0.49 |
| Sr7 | 1 | 3023.6 ± 8.5 | 73.5 ± 6.9 | -0.20 |
| Sr8 | 1 | 3028.4 ± 11.1 | 62.1 ± 6.4 | -0.39 |
| Ba1 | 1 | 5119.8 ± 20.2 | 75.8 ± 33.9 | -0.14 |
| Ba2 | 1 | 5132.2 ± 21.9 | 78.9 ± 29.1 | -0.39 |
| Ba3 | 1 | 5132.2 ± 17.8 | 58.8 ± 27.8 | +0.85 |
| Ba4 | 1 | 5133.1 ± 18.6 | 75.6 ± 29.1 | +0.22 |

### SrBrCl, a competing phase

Within 0.02 Å its space group is Pnma, and its cell of 12 atoms has these vectors in Å, which fix x, y and z: a₁ = (0.0000, -4.5579, 0.0000); a₂ = (-7.8391, 0.0000, 0.0000); a₃ = (0.0000, 0.0000, -9.0970). Each atom's number in VASP's tables for this cell (a supercell has its own), its site and its fractional coordinates are:

```
  1 Cl1   0.75000 0.85587 0.56684
  2 Cl1   0.25000 0.14413 0.43316
  3 Cl1   0.25000 0.64413 0.06684
  4 Cl1   0.75000 0.35587 0.93316
  5 Br1   0.75000 0.97267 0.16889
  6 Br1   0.25000 0.02733 0.83111
  7 Br1   0.25000 0.52733 0.66889
  8 Br1   0.75000 0.47267 0.33111
  9 Sr1   0.75000 0.73301 0.87619
 10 Sr1   0.25000 0.26699 0.12381
 11 Sr1   0.25000 0.76699 0.37619
 12 Sr1   0.75000 0.23301 0.62381
```

| Site | Atoms in the cell | Neighbours (within 1.2 times either atom's nearest, as they are or scaled by covalent radii, with no atom but hydrogen between; a cation among anions lists only those) |
| --- | --- | --- |
| Cl1 | 4 | 4 Sr at 2.95–3.00 Å; 2 Cl at 3.43 Å; 6 Br at 3.56–3.73 Å |
| Br1 | 4 | 5 Sr at 3.26–3.37 Å; 6 Cl at 3.56–3.73 Å; 2 Br at 3.85 Å |
| Sr1 | 4 | 4 Cl at 2.95–3.00 Å; 5 Br at 3.26–3.37 Å |

The main mesh makes the crystal repeat after at least 27.3 Å, with 72 k-points. On it r²SCAN-L's least direct gap is 5.31 eV. VASP's susceptibility, in 10⁻⁶ cm³ per mole of cells, and its tensors, in ppm, are:

```
Approximate magnetic susceptibility, vGv (10^-6 cm^3/mole)
     1       -219.618019          0.000000          0.000000
     2          0.000000       -221.716559          0.000000
     3          0.000000          0.000000       -221.719371

CSA tensor (J. Mason, Solid State Nucl. Magn. Reson. 2, 285 (1993))
  for chemical shielding  (including the isotropic core contribution)
  BDIR labels direction of applied magnetic field (i.e. B0)
  For BDIR==1, B0 along x-axis, etc.
  Induced field listed along cartesian directions for each BDIR
 ------------------------------------------------------------------------------------------
                 EXCLUDING G=0 CONTRIBUTION              INCLUDING G=0 CONTRIBUTION
 ------------------------------------------------------------------------------------------
  ion  BDIR            X           Y           Z                X           Y           Z
          (   iso_shield        span        skew ) (   iso_shield        span        skew )
 ------------------------------------------------------------------------------------------
    1     1     728.6280      0.0000     11.7042         741.1933      0.0000     11.7042
          2       0.0000    754.4720     -0.0000           0.0000    767.1069     -0.0000
          3      10.4172      0.0000    766.5423          10.4172      0.0000    779.1853
          (     749.8808     43.8958     -0.3138 ) (     762.4952     43.9631     -0.3147 )
    2     1     728.6280     -0.0000     11.7042         741.1933     -0.0000     11.7042
          2      -0.0000    754.4720     -0.0000          -0.0000    767.1069     -0.0000
          3      10.4172     -0.0000    766.5423          10.4172     -0.0000    779.1853
          (     749.8808     43.8958     -0.3138 ) (     762.4952     43.9631     -0.3147 )
    3     1     728.6280      0.0000    -11.7042         741.1933      0.0000    -11.7042
          2       0.0000    754.4720      0.0000           0.0000    767.1069      0.0000
          3     -10.4172     -0.0000    766.5423         -10.4172     -0.0000    779.1853
          (     749.8808     43.8958     -0.3138 ) (     762.4952     43.9631     -0.3147 )
    4     1     728.6280      0.0000    -11.7042         741.1933     -0.0000    -11.7042
          2       0.0000    754.4720      0.0000           0.0000    767.1069      0.0000
          3     -10.4172     -0.0000    766.5423         -10.4172     -0.0000    779.1853
          (     749.8808     43.8958     -0.3138 ) (     762.4952     43.9631     -0.3147 )
    5     1    2461.6763     -0.0000     31.7739        2474.2415     -0.0000     31.7739
          2       0.0000   2473.4674      0.0000           0.0000   2486.1024      0.0000
          3      20.0410      0.0000   2398.2903          20.0410      0.0000   2410.9333
          (    2444.4780     84.4187     -0.9396 ) (    2457.0924     84.4194     -0.9382 )
    6     1    2461.6763     -0.0000     31.7739        2474.2415     -0.0000     31.7739
          2       0.0000   2473.4674     -0.0000           0.0000   2486.1024     -0.0000
          3      20.0410      0.0000   2398.2903          20.0410      0.0000   2410.9333
          (    2444.4780     84.4187     -0.9396 ) (    2457.0924     84.4194     -0.9382 )
    7     1    2461.6763     -0.0000    -31.7739        2474.2415     -0.0000    -31.7739
          2      -0.0000   2473.4674      0.0000          -0.0000   2486.1024      0.0000
          3     -20.0410      0.0000   2398.2903         -20.0410      0.0000   2410.9333
          (    2444.4780     84.4187     -0.9396 ) (    2457.0924     84.4194     -0.9382 )
    8     1    2461.6763      0.0000    -31.7739        2474.2415      0.0000    -31.7739
          2      -0.0000   2473.4674      0.0000          -0.0000   2486.1024      0.0000
          3     -20.0410      0.0000   2398.2903         -20.0410      0.0000   2410.9333
          (    2444.4780     84.4187     -0.9396 ) (    2457.0924     84.4194     -0.9382 )
    9     1    2987.1759     -0.0000    -21.9854        2999.7412     -0.0000    -21.9854
          2       0.0000   3006.6248      0.0000          -0.0000   3019.2597      0.0000
          3     -25.7157      0.0000   3016.0838         -25.7157      0.0000   3028.7268
          (    3003.2948     55.7769     -0.1791 ) (    3015.9092     55.8172     -0.1801 )
   10     1    2987.1759     -0.0000    -21.9854        2999.7412     -0.0000    -21.9854
          2       0.0000   3006.6248      0.0000          -0.0000   3019.2597      0.0000
          3     -25.7157      0.0000   3016.0838         -25.7157      0.0000   3028.7268
          (    3003.2948     55.7769     -0.1791 ) (    3015.9092     55.8172     -0.1801 )
   11     1    2987.1759      0.0000     21.9854        2999.7412     -0.0000     21.9854
          2       0.0000   3006.6248      0.0000           0.0000   3019.2597      0.0000
          3      25.7157     -0.0000   3016.0838          25.7157     -0.0000   3028.7268
          (    3003.2948     55.7769     -0.1791 ) (    3015.9092     55.8172     -0.1801 )
   12     1    2987.1759      0.0000     21.9854        2999.7412     -0.0000     21.9854
          2       0.0000   3006.6248      0.0000           0.0000   3019.2597      0.0000
          3      25.7157     -0.0000   3016.0838          25.7157     -0.0000   3028.7268
          (    3003.2948     55.7769     -0.1791 ) (    3015.9092     55.8172     -0.1801 )
```

The susceptibility's mean is -221.0. For a cell of 325.0 Å³ that is -1.129×10⁻⁶ by volume, so the sample's own field adds −(8π/3) × (-1.129) = 9.46 ppm. Atom 1's tensor without that term has the diagonal 728.63, 754.47, 766.54, whose mean is 749.88. With the term, and averaged over like atoms, Cl1 has 759.34 ppm. Like atoms differ by at most 0.00 ppm before they are averaged.

| Site | σ₁₁ | σ₂₂ | σ₃₃ | Isotropic |
| --- | --- | --- | --- | --- |
| Cl1 | 735.0 | 764.0 | 779.0 | 759.3 |
| Br1 | 2398.5 | 2480.3 | 2483.0 | 2453.9 |
| Sr1 | 2983.2 | 3016.1 | 3039.0 | 3012.8 |

The coarser mesh makes the crystal repeat after at least 22.8 Å, with 45 k-points. On it r²SCAN-L's least direct gap is 5.39 eV. VASP's susceptibility, in 10⁻⁶ cm³ per mole of cells, and its tensors, in ppm, are:

```
Approximate magnetic susceptibility, vGv (10^-6 cm^3/mole)
     1       -219.546413          0.000000          0.000000
     2          0.000000       -221.555808          0.000000
     3          0.000000          0.000000       -221.543308

CSA tensor (J. Mason, Solid State Nucl. Magn. Reson. 2, 285 (1993))
  for chemical shielding  (including the isotropic core contribution)
  BDIR labels direction of applied magnetic field (i.e. B0)
  For BDIR==1, B0 along x-axis, etc.
  Induced field listed along cartesian directions for each BDIR
 ------------------------------------------------------------------------------------------
                 EXCLUDING G=0 CONTRIBUTION              INCLUDING G=0 CONTRIBUTION
 ------------------------------------------------------------------------------------------
  ion  BDIR            X           Y           Z                X           Y           Z
          (   iso_shield        span        skew ) (   iso_shield        span        skew )
 ------------------------------------------------------------------------------------------
    1     1     728.8019      0.0000     11.6851         741.3610      0.0000     11.6851
          2      -0.0000    754.5789     -0.0000          -0.0000    767.2036     -0.0000
          3      10.4393     -0.0000    767.0463          10.4393     -0.0000    779.6791
          (     750.1424     44.1829     -0.3012 ) (     762.7479     44.2466     -0.3021 )
    2     1     728.8019      0.0000     11.6851         741.3610      0.0000     11.6851
          2      -0.0000    754.5789     -0.0000          -0.0000    767.2036     -0.0000
          3      10.4393     -0.0000    767.0463          10.4393     -0.0000    779.6791
          (     750.1424     44.1829     -0.3012 ) (     762.7479     44.2466     -0.3021 )
    3     1     728.8019      0.0000    -11.6851         741.3610      0.0000    -11.6851
          2      -0.0000    754.5789      0.0000          -0.0000    767.2036      0.0000
          3     -10.4393      0.0000    767.0463         -10.4393      0.0000    779.6791
          (     750.1424     44.1829     -0.3012 ) (     762.7479     44.2466     -0.3021 )
    4     1     728.8019      0.0000    -11.6851         741.3610     -0.0000    -11.6851
          2      -0.0000    754.5789      0.0000          -0.0000    767.2036      0.0000
          3     -10.4393      0.0000    767.0463         -10.4393      0.0000    779.6791
          (     750.1424     44.1829     -0.3012 ) (     762.7479     44.2466     -0.3021 )
    5     1    2462.2375     -0.0000     31.8462        2474.7967     -0.0000     31.8462
          2       0.0000   2473.8992      0.0000           0.0000   2486.5240      0.0000
          3      19.9720     -0.0000   2399.2728          19.9720     -0.0000   2411.9056
          (    2445.1365     83.9169     -0.9435 ) (    2457.7421     83.9172     -0.9421 )
    6     1    2462.2375      0.0000     31.8462        2474.7967      0.0000     31.8462
          2       0.0000   2473.8992      0.0000           0.0000   2486.5240      0.0000
          3      19.9720     -0.0000   2399.2728          19.9720     -0.0000   2411.9056
          (    2445.1365     83.9169     -0.9435 ) (    2457.7421     83.9172     -0.9421 )
    7     1    2462.2375      0.0000    -31.8462        2474.7967      0.0000    -31.8462
          2      -0.0000   2473.8992      0.0000          -0.0000   2486.5240      0.0000
          3     -19.9720     -0.0000   2399.2728         -19.9720     -0.0000   2411.9056
          (    2445.1365     83.9169     -0.9435 ) (    2457.7421     83.9172     -0.9421 )
    8     1    2462.2375      0.0000    -31.8462        2474.7967      0.0000    -31.8462
          2      -0.0000   2473.8992      0.0000          -0.0000   2486.5240      0.0000
          3     -19.9720     -0.0000   2399.2728         -19.9720     -0.0000   2411.9056
          (    2445.1365     83.9169     -0.9435 ) (    2457.7421     83.9172     -0.9421 )
    9     1    2987.2950      0.0000    -21.9839        2999.8542     -0.0000    -21.9839
          2       0.0000   3006.7123      0.0000           0.0000   3019.3370      0.0000
          3     -25.7038      0.0000   3016.3396         -25.7038      0.0000   3028.9724
          (    3003.4490     55.8364     -0.1753 ) (    3016.0545     55.8748     -0.1762 )
   10     1    2987.2950      0.0000    -21.9839        2999.8542     -0.0000    -21.9839
          2       0.0000   3006.7123      0.0000           0.0000   3019.3370      0.0000
          3     -25.7038      0.0000   3016.3396         -25.7038      0.0000   3028.9724
          (    3003.4490     55.8364     -0.1753 ) (    3016.0545     55.8748     -0.1762 )
   11     1    2987.2950      0.0000     21.9839        2999.8542     -0.0000     21.9839
          2       0.0000   3006.7123      0.0000           0.0000   3019.3370      0.0000
          3      25.7038     -0.0000   3016.3396          25.7038     -0.0000   3028.9724
          (    3003.4490     55.8364     -0.1753 ) (    3016.0545     55.8748     -0.1762 )
   12     1    2987.2950      0.0000     21.9839        2999.8542     -0.0000     21.9839
          2       0.0000   3006.7123      0.0000           0.0000   3019.3370      0.0000
          3      25.7038     -0.0000   3016.3396          25.7038     -0.0000   3028.9724
          (    3003.4490     55.8364     -0.1753 ) (    3016.0545     55.8748     -0.1762 )
```

The susceptibility's mean is -220.9. For a cell of 325.0 Å³ that is -1.128×10⁻⁶ by volume, so the sample's own field adds −(8π/3) × (-1.128) = 9.45 ppm. Atom 1's tensor without that term has the diagonal 728.80, 754.58, 767.05, whose mean is 750.14. With the term, and averaged over like atoms, Cl1 has 759.60 ppm. Like atoms differ by at most 0.00 ppm before they are averaged.

| Site | σ₁₁ | σ₂₂ | σ₃₃ | Isotropic |
| --- | --- | --- | --- | --- |
| Cl1 | 735.2 | 764.1 | 779.5 | 759.6 |
| Br1 | 2399.5 | 2480.9 | 2483.4 | 2454.6 |
| Sr1 | 2983.3 | 3016.2 | 3039.2 | 3012.9 |

| Site | Atoms | Isotropic shielding (ppm) | Span (ppm) | Skew |
| --- | --- | --- | --- | --- |
| Cl1 | 4 | 759.3 ± 0.3 | 44.0 ± 0.3 | -0.32 |
| Br1 | 4 | 2453.9 ± 0.7 | 84.4 ± 0.5 | -0.94 |
| Sr1 | 4 | 3012.8 ± 0.1 | 55.8 ± 0.1 | -0.18 |

### BaBrCl, a competing phase

Within 0.02 Å its space group is Pnma, and its cell of 12 atoms has these vectors in Å, which fix x, y and z: a₁ = (0.0000, -4.8006, 0.0000); a₂ = (-8.1355, 0.0000, 0.0000); a₃ = (0.0000, 0.0000, -9.4867). Each atom's number in VASP's tables for this cell (a supercell has its own), its site and its fractional coordinates are:

```
  1 Cl1   0.25000 0.85644 0.06712
  2 Cl1   0.75000 0.14356 0.93288
  3 Cl1   0.25000 0.35644 0.43288
  4 Cl1   0.75000 0.64356 0.56712
  5 Br1   0.25000 0.97039 0.67221
  6 Br1   0.75000 0.02961 0.32779
  7 Br1   0.25000 0.47039 0.82779
  8 Br1   0.75000 0.52961 0.17221
  9 Ba1   0.25000 0.73615 0.37782
 10 Ba1   0.75000 0.26385 0.62218
 11 Ba1   0.25000 0.23615 0.12218
 12 Ba1   0.75000 0.76385 0.87782
```

| Site | Atoms in the cell | Neighbours (within 1.2 times either atom's nearest, as they are or scaled by covalent radii, with no atom but hydrogen between; a cation among anions lists only those) |
| --- | --- | --- |
| Cl1 | 4 | 4 Ba at 3.09–3.13 Å; 2 Cl at 3.58 Å; 6 Br at 3.72–3.88 Å |
| Br1 | 4 | 5 Ba at 3.38–3.52 Å; 6 Cl at 3.72–3.88 Å |
| Ba1 | 4 | 4 Cl at 3.09–3.13 Å; 5 Br at 3.38–3.52 Å |

The main mesh makes the crystal repeat after at least 28.5 Å, with 72 k-points. On it r²SCAN-L's least direct gap is 4.98 eV. VASP's susceptibility, in 10⁻⁶ cm³ per mole of cells, and its tensors, in ppm, are:

```
Approximate magnetic susceptibility, vGv (10^-6 cm^3/mole)
     1       -226.926846          0.000000          0.000000
     2          0.000000       -229.305866          0.000000
     3          0.000000          0.000000       -228.860621

CSA tensor (J. Mason, Solid State Nucl. Magn. Reson. 2, 285 (1993))
  for chemical shielding  (including the isotropic core contribution)
  BDIR labels direction of applied magnetic field (i.e. B0)
  For BDIR==1, B0 along x-axis, etc.
  Induced field listed along cartesian directions for each BDIR
 ------------------------------------------------------------------------------------------
                 EXCLUDING G=0 CONTRIBUTION              INCLUDING G=0 CONTRIBUTION
 ------------------------------------------------------------------------------------------
  ion  BDIR            X           Y           Z                X           Y           Z
          (   iso_shield        span        skew ) (   iso_shield        span        skew )
 ------------------------------------------------------------------------------------------
    1     1     665.7703     -0.0000     23.0763         677.8672     -0.0000     23.0763
          2       0.0000    697.5634      0.0000           0.0000    709.7403      0.0000
          3      24.3876      0.0000    742.4763          24.3876      0.0000    754.6575
          (     701.9366     90.2033      0.1454 ) (     714.0883     90.2749      0.1445 )
    2     1     665.7703      0.0000     23.0763         677.8672      0.0000     23.0763
          2       0.0000    697.5634     -0.0000           0.0000    709.7403     -0.0000
          3      24.3876      0.0000    742.4763          24.3876      0.0000    754.6575
          (     701.9366     90.2033      0.1454 ) (     714.0883     90.2749      0.1445 )
    3     1     665.7703      0.0000    -23.0763         677.8672      0.0000    -23.0763
          2       0.0000    697.5634      0.0000           0.0000    709.7403      0.0000
          3     -24.3876      0.0000    742.4763         -24.3876      0.0000    754.6575
          (     701.9366     90.2033      0.1454 ) (     714.0883     90.2749      0.1445 )
    4     1     665.7703      0.0000    -23.0763         677.8672      0.0000    -23.0763
          2      -0.0000    697.5634      0.0000          -0.0000    709.7403      0.0000
          3     -24.3876      0.0000    742.4763         -24.3876      0.0000    754.6575
          (     701.9366     90.2033      0.1454 ) (     714.0883     90.2749      0.1445 )
    5     1    2458.4585      0.0000    -11.6075        2470.5554      0.0000    -11.6075
          2       0.0000   2458.5781     -0.0000           0.0000   2470.7551     -0.0000
          3     -21.0694     -0.0000   2287.9810         -21.0694     -0.0000   2300.1622
          (    2401.6726    173.5810     -0.9835 ) (    2413.8242    173.4982     -0.9844 )
    6     1    2458.4585      0.0000    -11.6075        2470.5554      0.0000    -11.6075
          2       0.0000   2458.5781     -0.0000           0.0000   2470.7551     -0.0000
          3     -21.0694     -0.0000   2287.9810         -21.0694     -0.0000   2300.1622
          (    2401.6726    173.5810     -0.9835 ) (    2413.8242    173.4982     -0.9844 )
    7     1    2458.4585     -0.0000     11.6075        2470.5554     -0.0000     11.6075
          2       0.0000   2458.5781     -0.0000           0.0000   2470.7551     -0.0000
          3      21.0694      0.0000   2287.9810          21.0694      0.0000   2300.1622
          (    2401.6726    173.5810     -0.9835 ) (    2413.8242    173.4982     -0.9844 )
    8     1    2458.4585      0.0000     11.6075        2470.5554      0.0000     11.6075
          2       0.0000   2458.5781     -0.0000           0.0000   2470.7551     -0.0000
          3      21.0694      0.0000   2287.9810          21.0694      0.0000   2300.1622
          (    2401.6726    173.5810     -0.9835 ) (    2413.8242    173.4982     -0.9844 )
    9     1    5147.8960      0.0000    -39.6733        5159.9928      0.0000    -39.6733
          2       0.0000   5167.7492      0.0000           0.0000   5179.9262      0.0000
          3     -46.3786      0.0000   5200.2924         -46.3786      0.0000   5212.4736
          (    5171.9792    100.7488      0.1260 ) (    5184.1309    100.7926      0.1251 )
   10     1    5147.8960      0.0000    -39.6733        5159.9928      0.0000    -39.6733
          2       0.0000   5167.7492      0.0000           0.0000   5179.9262      0.0000
          3     -46.3786      0.0000   5200.2924         -46.3786      0.0000   5212.4736
          (    5171.9792    100.7488      0.1260 ) (    5184.1309    100.7926      0.1251 )
   11     1    5147.8960      0.0000     39.6733        5159.9928      0.0000     39.6733
          2      -0.0000   5167.7492      0.0000          -0.0000   5179.9262      0.0000
          3      46.3786      0.0000   5200.2924          46.3786      0.0000   5212.4736
          (    5171.9792    100.7488      0.1260 ) (    5184.1309    100.7926      0.1251 )
   12     1    5147.8960      0.0000     39.6733        5159.9928      0.0000     39.6733
          2       0.0000   5167.7492      0.0000           0.0000   5179.9262      0.0000
          3      46.3786      0.0000   5200.2924          46.3786      0.0000   5212.4736
          (    5171.9792    100.7488      0.1260 ) (    5184.1309    100.7926      0.1251 )
```

The susceptibility's mean is -228.4. For a cell of 370.5 Å³ that is -1.023×10⁻⁶ by volume, so the sample's own field adds −(8π/3) × (-1.023) = 8.57 ppm. Atom 1's tensor without that term has the diagonal 665.77, 697.56, 742.48, whose mean is 701.94. With the term, and averaged over like atoms, Cl1 has 710.51 ppm. Like atoms differ by at most 0.00 ppm before they are averaged.

| Site | σ₁₁ | σ₂₂ | σ₃₃ | Isotropic |
| --- | --- | --- | --- | --- |
| Cl1 | 667.5 | 706.2 | 757.8 | 710.5 |
| Br1 | 2295.0 | 2467.2 | 2468.5 | 2410.2 |
| Ba1 | 5132.3 | 5176.4 | 5233.0 | 5180.6 |

The coarser mesh makes the crystal repeat after at least 19 Å, with 30 k-points. On it r²SCAN-L's least direct gap is 5.16 eV. VASP's susceptibility, in 10⁻⁶ cm³ per mole of cells, and its tensors, in ppm, are:

```
Approximate magnetic susceptibility, vGv (10^-6 cm^3/mole)
     1       -226.832860          0.000000          0.000000
     2          0.000000       -228.643125          0.000000
     3          0.000000          0.000000       -228.823052

CSA tensor (J. Mason, Solid State Nucl. Magn. Reson. 2, 285 (1993))
  for chemical shielding  (including the isotropic core contribution)
  BDIR labels direction of applied magnetic field (i.e. B0)
  For BDIR==1, B0 along x-axis, etc.
  Induced field listed along cartesian directions for each BDIR
 ------------------------------------------------------------------------------------------
                 EXCLUDING G=0 CONTRIBUTION              INCLUDING G=0 CONTRIBUTION
 ------------------------------------------------------------------------------------------
  ion  BDIR            X           Y           Z                X           Y           Z
          (   iso_shield        span        skew ) (   iso_shield        span        skew )
 ------------------------------------------------------------------------------------------
    1     1     666.4696      0.0000     23.6396         678.5715      0.0000     23.6396
          2      -0.0000    698.3695      0.0000          -0.0000    710.5261      0.0000
          3      24.2907      0.0000    742.5236          24.2907      0.0000    754.7126
          (     702.4542     89.8973      0.1363 ) (     714.6034     89.9710      0.1360 )
    2     1     666.4696     -0.0000     23.6396         678.5715     -0.0000     23.6396
          2      -0.0000    698.3695      0.0000          -0.0000    710.5261      0.0000
          3      24.2907      0.0000    742.5236          24.2907      0.0000    754.7126
          (     702.4542     89.8973      0.1363 ) (     714.6034     89.9710      0.1360 )
    3     1     666.4696     -0.0000    -23.6396         678.5715     -0.0000    -23.6396
          2       0.0000    698.3695      0.0000           0.0000    710.5261      0.0000
          3     -24.2907      0.0000    742.5236         -24.2907      0.0000    754.7126
          (     702.4542     89.8973      0.1363 ) (     714.6034     89.9710      0.1360 )
    4     1     666.4696     -0.0000    -23.6396         678.5715     -0.0000    -23.6396
          2       0.0000    698.3695      0.0000           0.0000    710.5261      0.0000
          3     -24.2907      0.0000    742.5236         -24.2907      0.0000    754.7126
          (     702.4542     89.8973      0.1363 ) (     714.6034     89.9710      0.1360 )
    5     1    2461.5717      0.0000    -11.9577        2473.6737      0.0000    -11.9577
          2       0.0000   2460.4636     -0.0000           0.0000   2472.6202     -0.0000
          3     -20.9689     -0.0000   2288.2395         -20.9689     -0.0000   2300.4285
          (    2403.4249    176.4319     -0.9699 ) (    2415.5742    176.3464     -0.9705 )
    6     1    2461.5717      0.0000    -11.9577        2473.6737      0.0000    -11.9577
          2       0.0000   2460.4636      0.0000           0.0000   2472.6202      0.0000
          3     -20.9689     -0.0000   2288.2395         -20.9689     -0.0000   2300.4285
          (    2403.4249    176.4319     -0.9699 ) (    2415.5742    176.3464     -0.9705 )
    7     1    2461.5717      0.0000     11.9577        2473.6737      0.0000     11.9577
          2      -0.0000   2460.4636      0.0000          -0.0000   2472.6202      0.0000
          3      20.9689     -0.0000   2288.2395          20.9689     -0.0000   2300.4285
          (    2403.4249    176.4319     -0.9699 ) (    2415.5742    176.3464     -0.9705 )
    8     1    2461.5717      0.0000     11.9577        2473.6737      0.0000     11.9577
          2      -0.0000   2460.4636     -0.0000          -0.0000   2472.6202     -0.0000
          3      20.9689     -0.0000   2288.2395          20.9689     -0.0000   2300.4285
          (    2403.4249    176.4319     -0.9699 ) (    2415.5742    176.3464     -0.9705 )
    9     1    5149.7094      0.0000    -40.0042        5161.8114      0.0000    -40.0042
          2       0.0000   5169.1513      0.0000           0.0000   5181.3079      0.0000
          3     -46.2439     -0.0000   5200.0876         -46.2439     -0.0000   5212.2766
          (    5172.9828     99.8834      0.1151 ) (    5185.1320     99.9274      0.1148 )
   10     1    5149.7094      0.0000    -40.0042        5161.8114      0.0000    -40.0042
          2       0.0000   5169.1513      0.0000           0.0000   5181.3079      0.0000
          3     -46.2439     -0.0000   5200.0876         -46.2439     -0.0000   5212.2766
          (    5172.9828     99.8834      0.1151 ) (    5185.1320     99.9274      0.1148 )
   11     1    5149.7094     -0.0000     40.0042        5161.8114     -0.0000     40.0042
          2      -0.0000   5169.1513      0.0000          -0.0000   5181.3079      0.0000
          3      46.2439      0.0000   5200.0876          46.2439      0.0000   5212.2766
          (    5172.9828     99.8834      0.1151 ) (    5185.1320     99.9274      0.1148 )
   12     1    5149.7094     -0.0000     40.0042        5161.8114     -0.0000     40.0042
          2      -0.0000   5169.1513      0.0000          -0.0000   5181.3079      0.0000
          3      46.2439      0.0000   5200.0876          46.2439      0.0000   5212.2766
          (    5172.9828     99.8834      0.1151 ) (    5185.1320     99.9274      0.1148 )
```

The susceptibility's mean is -228.1. For a cell of 370.5 Å³ that is -1.022×10⁻⁶ by volume, so the sample's own field adds −(8π/3) × (-1.022) = 8.56 ppm. Atom 1's tensor without that term has the diagonal 666.47, 698.37, 742.52, whose mean is 702.45. With the term, and averaged over like atoms, Cl1 has 711.02 ppm. Like atoms differ by at most 0.00 ppm before they are averaged.

| Site | σ₁₁ | σ₂₂ | σ₃₃ | Isotropic |
| --- | --- | --- | --- | --- |
| Cl1 | 668.1 | 707.0 | 758.0 | 711.0 |
| Br1 | 2295.3 | 2469.0 | 2471.6 | 2412.0 |
| Ba1 | 5133.5 | 5177.7 | 5233.4 | 5181.5 |

| Site | Atoms | Isotropic shielding (ppm) | Span (ppm) | Skew |
| --- | --- | --- | --- | --- |
| Cl1 | 4 | 710.5 ± 0.5 | 90.3 ± 0.3 | +0.14 |
| Br1 | 4 | 2410.2 ± 1.7 | 173.5 ± 2.8 | -0.98 |
| Ba1 | 4 | 5180.6 ± 1.0 | 100.8 ± 0.9 | +0.12 |

### Shifts

Cl's mean shielding in SrBrCl is 759.3 ppm, so Cl1 has a shift of 759.3 − (743.3) = +16.0 ppm. The others follow in the same way.

| Element | Reference | Its mean shielding (ppm) |
| --- | --- | --- |
| Cl | SrBrCl | 759.3 |
| Br | SrBrCl | 2453.9 |
| Sr | SrBrCl | 3012.8 |
| Ba | BaBrCl | 5180.6 |

| Phase | Site | Reference | Shift (ppm) |
| --- | --- | --- | --- |
| F1-22 | Cl1 | SrBrCl | +16.0 ± 22.9 |
| F1-22 | Cl2 | SrBrCl | +7.2 ± 23.2 |
| F1-22 | Cl3 | SrBrCl | +9.7 ± 22.2 |
| F1-22 | Cl4 | SrBrCl | +39.3 ± 23.2 |
| F1-22 | Cl5 | SrBrCl | +9.6 ± 29.8 |
| F1-22 | Cl6 | SrBrCl | +6.8 ± 25.7 |
| F1-22 | Cl7 | SrBrCl | +10.9 ± 23.7 |
| F1-22 | Cl8 | SrBrCl | +10.7 ± 29.9 |
| F1-22 | Cl9 | SrBrCl | +5.5 ± 24.0 |
| F1-22 | Cl10 | SrBrCl | -1.8 ± 21.5 |
| F1-22 | Cl11 | SrBrCl | +28.7 ± 32.8 |
| F1-22 | Cl12 | SrBrCl | +25.9 ± 29.6 |
| BaBrCl | Cl1 | SrBrCl | +48.8 ± 0.3 |
| F1-22 | Br1 | SrBrCl | +24.6 ± 21.0 |
| F1-22 | Br2 | SrBrCl | +58.4 ± 20.2 |
| F1-22 | Br3 | SrBrCl | +30.5 ± 21.1 |
| F1-22 | Br4 | SrBrCl | -9.2 ± 20.6 |
| F1-22 | Br5 | SrBrCl | +38.6 ± 24.6 |
| F1-22 | Br6 | SrBrCl | +23.8 ± 25.3 |
| F1-22 | Br7 | SrBrCl | -3.1 ± 25.2 |
| F1-22 | Br8 | SrBrCl | +4.8 ± 26.1 |
| F1-22 | Br9 | SrBrCl | -13.2 ± 25.0 |
| F1-22 | Br10 | SrBrCl | +18.4 ± 22.1 |
| F1-22 | Br11 | SrBrCl | +18.4 ± 23.9 |
| F1-22 | Br12 | SrBrCl | +17.0 ± 26.2 |
| BaBrCl | Br1 | SrBrCl | +43.7 ± 1.1 |
| F1-22 | Sr1 | SrBrCl | -8.7 ± 7.2 |
| F1-22 | Sr2 | SrBrCl | -13.1 ± 10.6 |
| F1-22 | Sr3 | SrBrCl | -14.3 ± 9.5 |
| F1-22 | Sr4 | SrBrCl | -22.9 ± 7.0 |
| F1-22 | Sr5 | SrBrCl | -8.0 ± 7.6 |
| F1-22 | Sr6 | SrBrCl | -20.4 ± 10.3 |
| F1-22 | Sr7 | SrBrCl | -10.9 ± 8.3 |
| F1-22 | Sr8 | SrBrCl | -15.6 ± 10.9 |
| F1-22 | Ba1 | BaBrCl | +60.8 ± 19.2 |
| F1-22 | Ba2 | BaBrCl | +48.3 ± 20.9 |
| F1-22 | Ba3 | BaBrCl | +48.4 ± 16.8 |
| F1-22 | Ba4 | BaBrCl | +47.4 ± 17.6 |

### Pictures

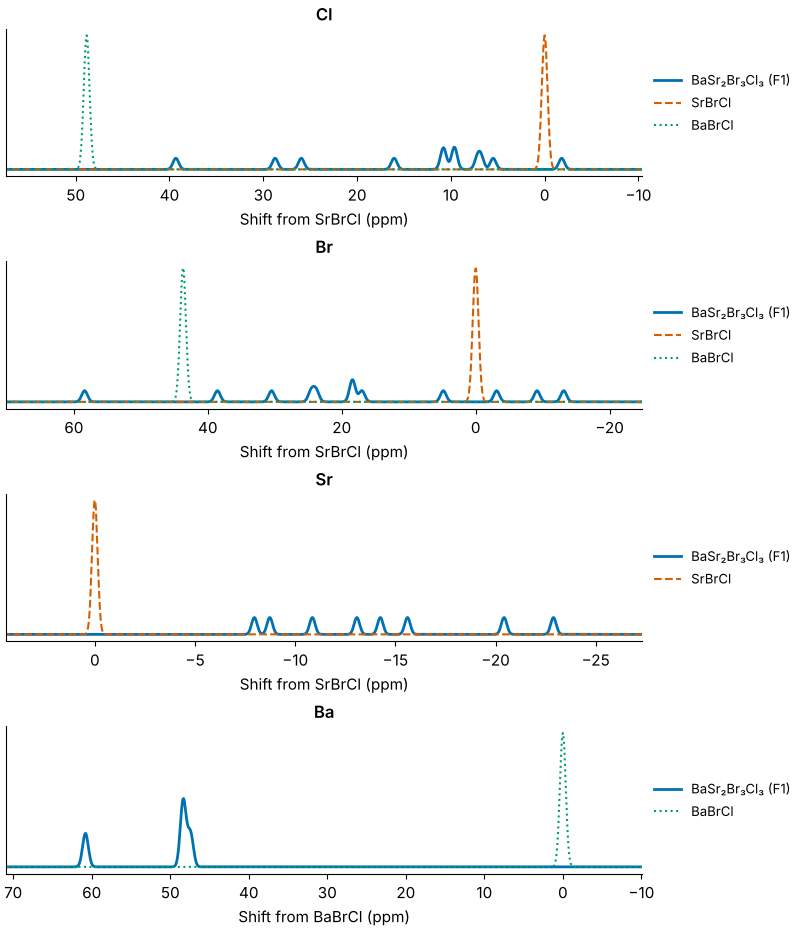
The isotropic NMR lines of BaSr2Br3Cl3 (F1) and of its competing phases, as fast spinning would leave them, in r²SCAN-L. Areas follow the numbers of atoms. The widths are only for drawing, and quadrupolar shifts and broadening are left out.

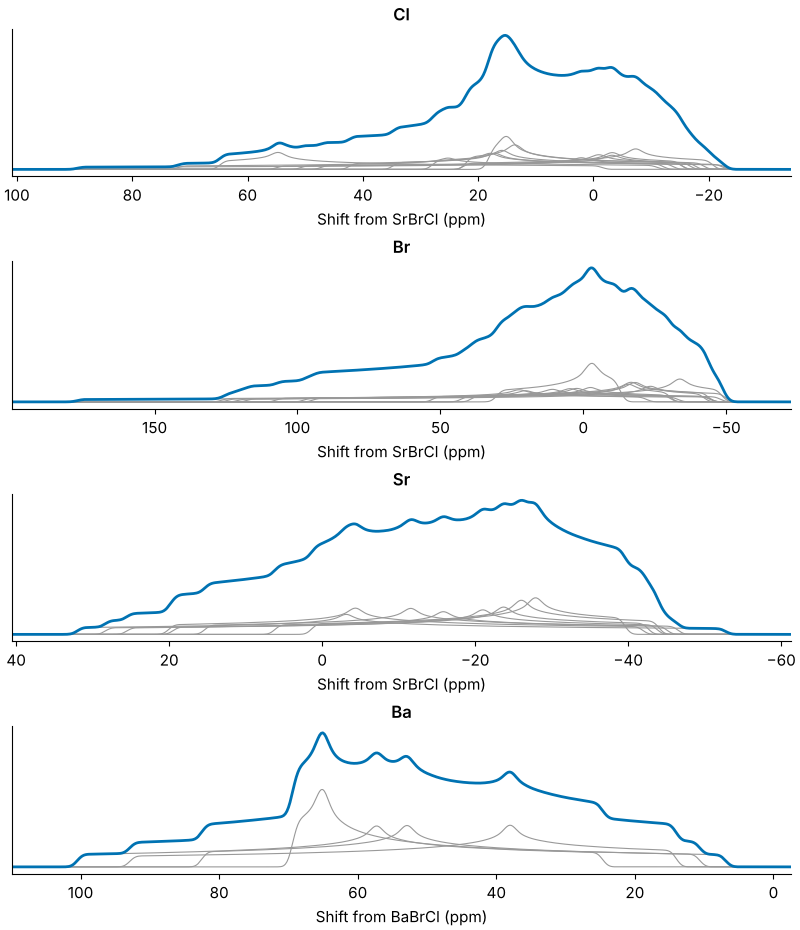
The lines of a powder of BaSr2Br3Cl3 (F1-22) at rest, from the shieldings' anisotropy alone. Thick lines are the sums, and thin ones single sites. Quadrupolar and dipolar broadening are left out.

### Wall times

Each is the whole time from the start to the converged result. Like runs can differ several times over from one machine to another.

```
VASP, r²SCAN-L, NMR shieldings, BaSr2Br3Cl3 (F1-22), 36 atoms, 600 eV, 8 k-points: 73.1 min on 60 virtual CPU cores (Intel(R) Xeon(R) Processor)
VASP, r²SCAN-L, NMR shieldings, BaSr2Br3Cl3 (F1-22), 36 atoms, 600 eV, 4 k-points: 24.9 min on 60 virtual CPU cores (Intel(R) Xeon(R) Processor)
VASP, r²SCAN-L, NMR shieldings, SrBrCl, 12 atoms, 600 eV, 72 k-points: 8.9 min on 16 virtual CPU cores (AMD EPYC)
VASP, r²SCAN-L, NMR shieldings, SrBrCl, 12 atoms, 600 eV, 45 k-points: 10.9 min on 16 virtual CPU cores (AMD EPYC)
VASP, r²SCAN-L, NMR shieldings, BaBrCl, 12 atoms, 600 eV, 72 k-points: 13.2 min on 16 virtual CPU cores (AMD EPYC)
VASP, r²SCAN-L, NMR shieldings, BaBrCl, 12 atoms, 600 eV, 30 k-points: 6.4 min on 16 virtual CPU cores (AMD EPYC)
```

## Core-level photoemission of BaSr2Br3Cl3, polymorph F1

A core electron's binding energy is the cost of taking it out, and has two parts. The first is the depth of its level in the ground state, which follows the electrostatic potential at the atom. The second is the energy that the other electrons gain as they screen the hole. The second's change between crystals can outweigh the first's, so both are calculated. What the hole adds to the depth is E(hole) − E(ground) + the level in that supercell + the images' correction, or in a metal less the Fermi level in place of that correction. Softer PAW files move the zero of all levels, so a supercell's level differs from that in the crystal's own cell.

The depths come from the crystal's own cell, in r²SCAN at a cutoff of 500 eV, on the structure that r²SCAN+rVV10 relaxed. They are repeated in LAK, a meta-GGA of another design, for an error bar. A level includes exchange and correlation, and feels the potential over its own shell, so its shifts differ from shell to shell, and from those of the electrostatic potential at the core. The holes are made one at a time in supercells, in the same functional at 450 eV with the atoms held, and with softer PAW files for the atoms that only screen. They are made on sites that are picked to differ in depth and in neighbours, and each other site takes the screening of the one that is most like it in both.

Every energy with a hole holds a constant of that atom's PAW file, so the sums below aren't binding energies, and only their differences between crystals or sites have meaning. Each crystal's energies are counted from its own valence top, or from its Fermi level if it has no gap. A spectrometer counts from the Fermi level, whose place in a gap depends on the sample, so a measurement would shift all of one insulator's lines together, and their spacings are the safer test. Spin–orbit partners, multiplets and satellites aren't calculated.

Ordering of polymorph F1: F1-22, P1, 36 atoms, standing for orderings with 92% of the polymorph's weight at 300 K.

For reference, SrBrCl and BaBrCl are relaxed in the same way and put through the same calculation. They made up the lowest mixture of competing phases at 0 K in the learned potential of the structure search. DFT may favour another mixture, so a sample that split could hold other phases, with other spectra.

### BaSr2Br3Cl3, polymorph F1, ordering F1-22

Within 0.02 Å its space group is P1, and its cell of 36 atoms has these vectors in Å, which fix x, y and z: a₁ = (9.1978, 0.0018, -0.0125); a₂ = (-2.2979, 10.0700, 0.0122); a₃ = (-2.1603, -4.8265, 11.0283). Each atom's number in VASP's tables for this cell (a supercell has its own), its site and its fractional coordinates are:

(This output is printed above, under “NMR shieldings of BaSr2Br3Cl3, polymorph F1”.)

(This table is printed above, under “NMR shieldings of BaSr2Br3Cl3, polymorph F1”.)

The ground state in r²SCAN, on a 3×3×2 mesh, where the highest filled level is at 1.2850 and the lowest empty one at 6.3855 eV. Its core levels, by atom, are:

```
       N       E                     dE             d eps       ncg     rms          rms(c)
DAV:   8    -0.597947584801E+03   -0.16497E-05   -0.19870E-05  3030   0.179E-02
   1 F= -.59794758E+03 E0= -.59794758E+03  d E =-.511183E-13

the core state eigenenergies are
   1-  1s  -2774.7733  2s   -252.8567  2p   -191.7417
   2-  1s  -2774.7836  2s   -252.8697  2p   -191.7544
   3-  1s  -2774.8333  2s   -252.9243  2p   -191.8085
   4-  1s  -2774.8099  2s   -252.9077  2p   -191.7914
   5-  1s  -2774.7106  2s   -252.7927  2p   -191.6777
   6-  1s  -2774.7583  2s   -252.8430  2p   -191.7278
   7-  1s  -2774.7926  2s   -252.8805  2p   -191.7650
   8-  1s  -2774.7826  2s   -252.8700  2p   -191.7545
   9-  1s  -2774.7766  2s   -252.8615  2p   -191.7463
  10-  1s  -2774.7354  2s   -252.8181  2p   -191.7031
  11-  1s  -2774.7855  2s   -252.8805  2p   -191.7644
  12-  1s  -2774.7903  2s   -252.8772  2p   -191.7619
  13-  1s -13384.3262  2s  -1749.8417  2p  -1546.8491  3s   -239.9770  3p   -174.6262
       3d    -66.0436
  14-  1s -13384.3230  2s  -1749.8417  2p  -1546.8487  3s   -239.9826  3p   -174.6320
       3d    -66.0499
  15-  1s -13384.3378  2s  -1749.8550  2p  -1546.8621  3s   -239.9931  3p   -174.6424
       3d    -66.0600
  16-  1s -13384.3553  2s  -1749.8700  2p  -1546.8774  3s   -240.0038  3p   -174.6530
       3d    -66.0702
  17-  1s -13384.2462  2s  -1749.7615  2p  -1546.7689  3s   -239.8965  3p   -174.5457
       3d    -65.9631
  18-  1s -13384.2076  2s  -1749.7224  2p  -1546.7299  3s   -239.8565  3p   -174.5057
       3d    -65.9230
  19-  1s -13384.2711  2s  -1749.7854  2p  -1546.7930  3s   -239.9187  3p   -174.5678
       3d    -65.9850
  20-  1s -13384.3170  2s  -1749.8326  2p  -1546.8399  3s   -239.9678  3p   -174.6170
       3d    -66.0344
  21-  1s -13384.2919  2s  -1749.8057  2p  -1546.8133  3s   -239.9381  3p   -174.5872
       3d    -66.0043
  22-  1s -13384.2848  2s  -1749.8000  2p  -1546.8074  3s   -239.9346  3p   -174.5838
       3d    -66.0011
  23-  1s -13384.3082  2s  -1749.8249  2p  -1546.8321  3s   -239.9622  3p   -174.6115
       3d    -66.0290
  24-  1s -13384.2864  2s  -1749.8009  2p  -1546.8084  3s   -239.9345  3p   -174.5837
       3d    -66.0009
  25-  1s -16011.8169  2s  -2178.6751  2p  -1939.8762  3s   -338.0900  3p   -259.7405
       3d   -129.9973
  26-  1s -16011.8010  2s  -2178.6593  2p  -1939.8604  3s   -338.0741  3p   -259.7246
       3d   -129.9814
  27-  1s -16011.8354  2s  -2178.6933  2p  -1939.8945  3s   -338.1070  3p   -259.7574
       3d   -130.0143
  28-  1s -16011.8480  2s  -2178.7050  2p  -1939.9063  3s   -338.1166  3p   -259.7670
       3d   -130.0238
  29-  1s -16011.8575  2s  -2178.7160  2p  -1939.9171  3s   -338.1312  3p   -259.7817
       3d   -130.0385
  30-  1s -16011.8203  2s  -2178.6778  2p  -1939.8790  3s   -338.0905  3p   -259.7409
       3d   -129.9977
  31-  1s -16011.8017  2s  -2178.6603  2p  -1939.8613  3s   -338.0758  3p   -259.7263
       3d   -129.9831
  32-  1s -16011.8114  2s  -2178.6695  2p  -1939.8706  3s   -338.0836  3p   -259.7340
       3d   -129.9909
  33-  1s -37376.9475  2s  -5929.3576  2p  -5322.8102  3s  -1256.6030  3p  -1060.9857
       3d   -777.2544  4s   -244.7098  4p   -181.0007  4d    -87.9710
  34-  1s -37376.9972  2s  -5929.4070  2p  -5322.8597  3s  -1256.6516  3p  -1061.0343
       3d   -777.3032  4s   -244.7570  4p   -181.0477  4d    -88.0176
  35-  1s -37377.0016  2s  -5929.4112  2p  -5322.8639  3s  -1256.6553  3p  -1061.0381
       3d   -777.3069  4s   -244.7599  4p   -181.0506  4d    -88.0203
  36-  1s -37376.9993  2s  -5929.4089  2p  -5322.8616  3s  -1256.6530  3p  -1061.0357
       3d   -777.3046  4s   -244.7575  4p   -181.0482  4d    -88.0179
```

The ground state in LAK, on a 3×3×2 mesh, where the highest filled level is at 1.3176 and the lowest empty one at 6.5517 eV. Its core levels, by atom, are:

```
       N       E                     dE             d eps       ncg     rms          rms(c)
DAV:  15     0.383867017698E+03    0.14340E-05   -0.62500E-06  2490   0.154E-02
   1 F= 0.38386702E+03 E0= 0.38386702E+03  d E =-.646129E-22

the core state eigenenergies are
   1-  1s  -2779.5440  2s   -255.4667  2p   -194.2029
   2-  1s  -2779.5490  2s   -255.4743  2p   -194.2102
   3-  1s  -2779.5963  2s   -255.5271  2p   -194.2626
   4-  1s  -2779.5730  2s   -255.5116  2p   -194.2466
   5-  1s  -2779.4760  2s   -255.3975  2p   -194.1337
   6-  1s  -2779.5215  2s   -255.4463  2p   -194.1823
   7-  1s  -2779.5583  2s   -255.4858  2p   -194.2216
   8-  1s  -2779.5461  2s   -255.4738  2p   -194.2095
   9-  1s  -2779.5403  2s   -255.4654  2p   -194.2014
  10-  1s  -2779.4970  2s   -255.4193  2p   -194.1555
  11-  1s  -2779.5454  2s   -255.4813  2p   -194.2164
  12-  1s  -2779.5606  2s   -255.4871  2p   -194.2229
  13-  1s -13399.3318  2s  -1757.5897  2p  -1555.4350  3s   -243.6850  3p   -178.0502
       3d    -68.7689
  14-  1s -13399.3219  2s  -1757.5834  2p  -1555.4283  3s   -243.6850  3p   -178.0503
       3d    -68.7696
  15-  1s -13399.3411  2s  -1757.6009  2p  -1555.4460  3s   -243.6995  3p   -178.0647
       3d    -68.7838
  16-  1s -13399.3655  2s  -1757.6224  2p  -1555.4679  3s   -243.7160  3p   -178.0811
       3d    -68.7997
  17-  1s -13399.2468  2s  -1757.5047  2p  -1555.3501  3s   -243.6003  3p   -177.9654
       3d    -68.6842
  18-  1s -13399.2107  2s  -1757.4680  2p  -1555.3134  3s   -243.5623  3p   -177.9275
       3d    -68.6461
  19-  1s -13399.2764  2s  -1757.5333  2p  -1555.3788  3s   -243.6270  3p   -177.9921
       3d    -68.7107
  20-  1s -13399.3225  2s  -1757.5806  2p  -1555.4260  3s   -243.6763  3p   -178.0415
       3d    -68.7603
  21-  1s -13399.3026  2s  -1757.5587  2p  -1555.4043  3s   -243.6510  3p   -178.0160
       3d    -68.7345
  22-  1s -13399.2910  2s  -1757.5487  2p  -1555.3941  3s   -243.6437  3p   -178.0089
       3d    -68.7276
  23-  1s -13399.3121  2s  -1757.5714  2p  -1555.4166  3s   -243.6691  3p   -178.0343
       3d    -68.7533
  24-  1s -13399.2903  2s  -1757.5475  2p  -1555.3929  3s   -243.6414  3p   -178.0065
       3d    -68.7251
  25-  1s -16028.1433  2s  -2187.1344  2p  -1949.2453  3s   -341.9460  3p   -263.3831
       3d   -133.1522
  26-  1s -16028.1263  2s  -2187.1175  2p  -1949.2283  3s   -341.9291  3p   -263.3662
       3d   -133.1353
  27-  1s -16028.1575  2s  -2187.1483  2p  -1949.2592  3s   -341.9587  3p   -263.3958
       3d   -133.1649
  28-  1s -16028.1683  2s  -2187.1583  2p  -1949.2693  3s   -341.9670  3p   -263.4041
       3d   -133.1732
  29-  1s -16028.1839  2s  -2187.1752  2p  -1949.2860  3s   -341.9870  3p   -263.4241
       3d   -133.1932
  30-  1s -16028.1415  2s  -2187.1319  2p  -1949.2429  3s   -341.9415  3p   -263.3786
       3d   -133.1478
  31-  1s -16028.1303  2s  -2187.1216  2p  -1949.2324  3s   -341.9336  3p   -263.3708
       3d   -133.1399
  32-  1s -16028.1362  2s  -2187.1271  2p  -1949.2380  3s   -341.9379  3p   -263.3750
       3d   -133.1442
  33-  1s -37403.0574  2s  -5944.3440  2p  -5339.0034  3s  -1262.5783  3p  -1067.1904
       3d   -784.3707  4s   -247.9049  4p   -184.0868  4d    -90.5942
  34-  1s -37403.1102  2s  -5944.3963  2p  -5339.0558  3s  -1262.6294  3p  -1067.2415
       3d   -784.4220  4s   -247.9541  4p   -184.1358  4d    -90.6428
  35-  1s -37403.1133  2s  -5944.3991  2p  -5339.0587  3s  -1262.6318  3p  -1067.2439
       3d   -784.4244  4s   -247.9556  4p   -184.1372  4d    -90.6441
  36-  1s -37403.1117  2s  -5944.3976  2p  -5339.0572  3s  -1262.6305  3p  -1067.2426
       3d   -784.4231  4s   -247.9546  4p   -184.1362  4d    -90.6431
```

A level's depth is the highest filled level less its own energy:

| Site | Shell | Depth in r²SCAN (eV) | Depth in LAK (eV) |
| --- | --- | --- | --- |
| Cl1 | 2p | 193.027 | 195.520 |
| Cl2 | 2p | 193.039 | 195.528 |
| Cl3 | 2p | 193.094 | 195.580 |
| Cl4 | 2p | 193.076 | 195.564 |
| Cl5 | 2p | 192.963 | 195.451 |
| Cl6 | 2p | 193.013 | 195.500 |
| Cl7 | 2p | 193.050 | 195.539 |
| Cl8 | 2p | 193.040 | 195.527 |
| Cl9 | 2p | 193.031 | 195.519 |
| Cl10 | 2p | 192.988 | 195.473 |
| Cl11 | 2p | 193.049 | 195.534 |
| Cl12 | 2p | 193.047 | 195.541 |
| Br1 | 3d | 67.329 | 70.087 |
| Br2 | 3d | 67.335 | 70.087 |
| Br3 | 3d | 67.345 | 70.101 |
| Br4 | 3d | 67.355 | 70.117 |
| Br5 | 3d | 67.248 | 70.002 |
| Br6 | 3d | 67.208 | 69.964 |
| Br7 | 3d | 67.270 | 70.028 |
| Br8 | 3d | 67.319 | 70.078 |
| Br9 | 3d | 67.289 | 70.052 |
| Br10 | 3d | 67.286 | 70.045 |
| Br11 | 3d | 67.314 | 70.071 |
| Br12 | 3d | 67.286 | 70.043 |
| Sr1 | 3d | 131.282 | 134.470 |
| Sr2 | 3d | 131.266 | 134.453 |
| Sr3 | 3d | 131.299 | 134.482 |
| Sr4 | 3d | 131.309 | 134.491 |
| Sr5 | 3d | 131.323 | 134.511 |
| Sr6 | 3d | 131.283 | 134.465 |
| Sr7 | 3d | 131.268 | 134.458 |
| Sr8 | 3d | 131.276 | 134.462 |
| Ba1 | 3d | 778.539 | 785.688 |
| Ba2 | 3d | 778.588 | 785.740 |
| Ba3 | 3d | 778.592 | 785.742 |
| Ba4 | 3d | 778.590 | 785.741 |

Its holes are made in a supercell of 72 atoms, in which a hole's images lie at least 12.2 Å away. The electron leaves the cell, whose charge a uniform background cancels.

The charge's images are screened by the electrons' permittivity, which r²SCAN gives, for independent particles and at zero frequency, as:

```
  frequency dependent      REAL DIELECTRIC FUNCTION (independent particle, no local field effects) density-density
     E(ev)        X           Y           Z
  ------------------------------------------------
    0.000000    3.531099    3.526167    3.539330
```

Only the diagonal is shown and used.

With it, Ewald's sum for a point charge in this supercell gives 0.458 eV, which the images have taken off the hole's energy and is added back.

A hole in Cl1's 2p shell, on a 2×2×2 mesh. The settings with the hole are below, and then the last cycles without it and with it.

```
ENCUT = 450
LREAL = Auto
NBANDS = 299
ISMEAR = 0
SIGMA = 0.03
METAGGA = R2SCAN
ICORELEVEL = 2
CLNT = 1
CLN = 2
CLL = 1
CLZ = 1
NELECT = 576.0

       N       E                     dE             d eps       ncg     rms          rms(c)
DAV:   6    -0.110882242807E+04   -0.14765E-03   -0.15263E-03  4890   0.710E-02    0.519E-02
DAV:   7    -0.110882246898E+04   -0.40915E-04   -0.92350E-05  2760   0.201E-02
   1 F= -.11088225E+04 E0= -.11088225E+04  d E =-.407819E-23
the core state eigenenergies are
   1-  1s  -2775.4915  2s   -253.5788  2p   -192.4634

       N       E                     dE             d eps       ncg     rms          rms(c)
DAV:  13    -0.119672400487E+04    0.21612E-03   -0.19154E-03  5085   0.800E-02    0.216E-01
DAV:  14    -0.119672400464E+04    0.23047E-06   -0.37884E-04  4155   0.305E-02
   1 F= -.11967240E+04 E0= -.11967240E+04  d E =-.201890E-15
```

VASP's list of core levels for the supercell without the hole has it at -192.4634 eV. So the hole adds (-1196.724) − (-1108.822) + (-192.463) + 0.458 = -279.907 eV to the level's depth.

A hole in Cl3's 2p shell, on a 2×2×2 mesh. The settings with the hole are below, and then the last cycles without it and with it.

```
ENCUT = 450
LREAL = Auto
NBANDS = 299
ISMEAR = 0
SIGMA = 0.03
METAGGA = R2SCAN
ICORELEVEL = 2
CLNT = 1
CLN = 2
CLL = 1
CLZ = 1
NELECT = 576.0

       N       E                     dE             d eps       ncg     rms          rms(c)
DAV:   6    -0.110882243820E+04   -0.14685E-03   -0.15662E-03  4935   0.720E-02    0.522E-02
DAV:   7    -0.110882247968E+04   -0.41477E-04   -0.97413E-05  2760   0.206E-02
   1 F= -.11088225E+04 E0= -.11088225E+04  d E =-.480734E-23
the core state eigenenergies are
   1-  1s  -2775.5559  2s   -253.6497  2p   -192.5337

       N       E                     dE             d eps       ncg     rms          rms(c)
DAV:  13    -0.119663386485E+04    0.34971E-04   -0.19784E-03  5145   0.758E-02    0.213E-01
DAV:  14    -0.119663383226E+04    0.32591E-04   -0.28855E-04  3960   0.266E-02
   1 F= -.11966338E+04 E0= -.11966338E+04  d E =-.409099E-19
```

VASP's list of core levels for the supercell without the hole has it at -192.5337 eV. So the hole adds (-1196.634) − (-1108.822) + (-192.534) + 0.458 = -279.887 eV to the level's depth.

A hole in Cl4's 2p shell, on a 2×2×2 mesh. The settings with the hole are below, and then the last cycles without it and with it.

```
ENCUT = 450
LREAL = Auto
NBANDS = 299
ISMEAR = 0
SIGMA = 0.03
METAGGA = R2SCAN
ICORELEVEL = 2
CLNT = 1
CLN = 2
CLL = 1
CLZ = 1
NELECT = 576.0

       N       E                     dE             d eps       ncg     rms          rms(c)
DAV:   6    -0.110882213328E+04   -0.14557E-03   -0.14926E-03  4890   0.701E-02    0.514E-02
DAV:   7    -0.110882217390E+04   -0.40615E-04   -0.90843E-05  2760   0.199E-02
   1 F= -.11088222E+04 E0= -.11088222E+04  d E =-.233558E-23
the core state eigenenergies are
   1-  1s  -2775.5231  2s   -253.6255  2p   -192.5088

       N       E                     dE             d eps       ncg     rms          rms(c)
DAV:  14    -0.119667665448E+04    0.29195E-05   -0.76517E-04  4635   0.404E-02    0.135E-01
DAV:  15    -0.119667661299E+04    0.41493E-04   -0.37278E-05  2760   0.196E-02
   1 F= -.11966766E+04 E0= -.11966766E+04  d E =-.399928E-14
```

VASP's list of core levels for the supercell without the hole has it at -192.5088 eV. So the hole adds (-1196.677) − (-1108.822) + (-192.509) + 0.458 = -279.905 eV to the level's depth.

A hole in Cl5's 2p shell, on a 2×2×2 mesh. The settings with the hole are below, and then the last cycles without it and with it.

```
ENCUT = 450
LREAL = Auto
NBANDS = 299
ISMEAR = 0
SIGMA = 0.03
METAGGA = R2SCAN
ICORELEVEL = 2
CLNT = 1
CLN = 2
CLL = 1
CLZ = 1
NELECT = 576.0

       N       E                     dE             d eps       ncg     rms          rms(c)
DAV:   6    -0.110882274790E+04   -0.14934E-03   -0.15303E-03  4875   0.712E-02    0.522E-02
DAV:   7    -0.110882278946E+04   -0.41559E-04   -0.93249E-05  2760   0.202E-02
   1 F= -.11088228E+04 E0= -.11088228E+04  d E =-.223353E-23
the core state eigenenergies are
   1-  1s  -2775.4314  2s   -253.5166  2p   -192.4014

       N       E                     dE             d eps       ncg     rms          rms(c)
DAV:  15    -0.119678397471E+04    0.11213E-03   -0.65017E-04  4560   0.439E-02    0.628E-02
DAV:  16    -0.119678398689E+04   -0.12181E-04   -0.20055E-04  3585   0.233E-02
   1 F= -.11967840E+04 E0= -.11967840E+04  d E =-.354431E-18
```

VASP's list of core levels for the supercell without the hole has it at -192.4014 eV. So the hole adds (-1196.784) − (-1108.823) + (-192.401) + 0.458 = -279.905 eV to the level's depth.

A hole in Cl10's 2p shell, on a 2×2×2 mesh. The settings with the hole are below, and then the last cycles without it and with it.

```
ENCUT = 450
LREAL = Auto
NBANDS = 299
ISMEAR = 0
SIGMA = 0.03
METAGGA = R2SCAN
ICORELEVEL = 2
CLNT = 1
CLN = 2
CLL = 1
CLZ = 1
NELECT = 576.0

       N       E                     dE             d eps       ncg     rms          rms(c)
DAV:   6    -0.110882274582E+04   -0.14324E-03   -0.15671E-03  4920   0.719E-02    0.524E-02
DAV:   7    -0.110882278773E+04   -0.41905E-04   -0.99782E-05  2760   0.208E-02
   1 F= -.11088228E+04 E0= -.11088228E+04  d E =-.550977E-23
the core state eigenenergies are
   1-  1s  -2775.4611  2s   -253.5461  2p   -192.4309

       N       E                     dE             d eps       ncg     rms          rms(c)
DAV:  15    -0.119674457744E+04    0.77109E-04   -0.10144E-03  4470   0.537E-02    0.477E-02
DAV:  16    -0.119674458780E+04   -0.10364E-04   -0.13987E-04  2850   0.211E-02
   1 F= -.11967446E+04 E0= -.11967446E+04  d E =-.194539E-19
```

VASP's list of core levels for the supercell without the hole has it at -192.4309 eV. So the hole adds (-1196.745) − (-1108.823) + (-192.431) + 0.458 = -279.895 eV to the level's depth.

A hole in Br2's 3d shell, on a 2×2×2 mesh. The settings with the hole are below, and then the last cycles without it and with it.

```
ENCUT = 450
LREAL = Auto
NBANDS = 299
ISMEAR = 0
SIGMA = 0.03
METAGGA = R2SCAN
ICORELEVEL = 2
CLNT = 2
CLN = 3
CLL = 2
CLZ = 1
NELECT = 576.0

       N       E                     dE             d eps       ncg     rms          rms(c)
DAV:   6    -0.110882706686E+04   -0.14247E-03   -0.16020E-03  4935   0.729E-02    0.532E-02
DAV:   7    -0.110882710920E+04   -0.42340E-04   -0.10486E-04  2805   0.212E-02
   1 F= -.11088271E+04 E0= -.11088271E+04  d E =-.301030E-23
the core state eigenenergies are
  25-  1s -13385.0538  2s  -1750.5725  2p  -1547.5794  3s   -240.7134  3p   -175.3628
       3d    -66.7807

       N       E                     dE             d eps       ncg     rms          rms(c)
DAV:  13    -0.117623382484E+04   -0.67381E-04   -0.12318E-03  4725   0.527E-02    0.102E-01
DAV:  14    -0.117623380685E+04    0.17989E-04   -0.12291E-04  3030   0.227E-02
   1 F= -.11762338E+04 E0= -.11762338E+04  d E =-.559095E-25
```

VASP's list of core levels for the supercell without the hole has it at -66.7807 eV. So the hole adds (-1176.234) − (-1108.827) + (-66.781) + 0.458 = -133.729 eV to the level's depth.

A hole in Br4's 3d shell, on a 2×2×2 mesh. The settings with the hole are below, and then the last cycles without it and with it.

```
ENCUT = 450
LREAL = Auto
NBANDS = 299
ISMEAR = 0
SIGMA = 0.03
METAGGA = R2SCAN
ICORELEVEL = 2
CLNT = 2
CLN = 3
CLL = 2
CLZ = 1
NELECT = 576.0

       N       E                     dE             d eps       ncg     rms          rms(c)
DAV:   6    -0.110882718648E+04   -0.14265E-03   -0.15896E-03  4935   0.726E-02    0.532E-02
DAV:   7    -0.110882722885E+04   -0.42378E-04   -0.10282E-04  2760   0.210E-02
   1 F= -.11088272E+04 E0= -.11088272E+04  d E =-.450788E-23
the core state eigenenergies are
  25-  1s -13385.0882  2s  -1750.6027  2p  -1547.6102  3s   -240.7360  3p   -175.3852
       3d    -66.8024

       N       E                     dE             d eps       ncg     rms          rms(c)
DAV:  15    -0.117620385113E+04    0.93475E-04   -0.90564E-05  3000   0.257E-02    0.993E-02
DAV:  16    -0.117620381452E+04    0.36611E-04   -0.61788E-04  4800   0.455E-02
   1 F= -.11762038E+04 E0= -.11762038E+04  d E =-.340457E-18
```

VASP's list of core levels for the supercell without the hole has it at -66.8024 eV. So the hole adds (-1176.204) − (-1108.827) + (-66.802) + 0.458 = -133.721 eV to the level's depth.

A hole in Br6's 3d shell, on a 2×2×2 mesh. The settings with the hole are below, and then the last cycles without it and with it.

```
ENCUT = 450
LREAL = Auto
NBANDS = 299
ISMEAR = 0
SIGMA = 0.03
METAGGA = R2SCAN
ICORELEVEL = 2
CLNT = 2
CLN = 3
CLL = 2
CLZ = 1
NELECT = 576.0

       N       E                     dE             d eps       ncg     rms          rms(c)
DAV:   6    -0.110882645350E+04   -0.14225E-03   -0.15953E-03  4920   0.728E-02    0.533E-02
DAV:   7    -0.110882649594E+04   -0.42440E-04   -0.10378E-04  2760   0.211E-02
   1 F= -.11088265E+04 E0= -.11088265E+04  d E =-.285927E-23
the core state eigenenergies are
  25-  1s -13384.9402  2s  -1750.4547  2p  -1547.4622  3s   -240.5884  3p   -175.2375
       3d    -66.6548

       N       E                     dE             d eps       ncg     rms          rms(c)
DAV:  13    -0.117636462757E+04    0.18322E-03   -0.55496E-04  4905   0.434E-02    0.173E-01
DAV:  14    -0.117636461108E+04    0.16490E-04   -0.13475E-04  3375   0.185E-02
   1 F= -.11763646E+04 E0= -.11763646E+04  d E =-.949828E-26
```

VASP's list of core levels for the supercell without the hole has it at -66.6548 eV. So the hole adds (-1176.365) − (-1108.826) + (-66.655) + 0.458 = -133.735 eV to the level's depth.

A hole in Br9's 3d shell, on a 2×2×2 mesh. The settings with the hole are below, and then the last cycles without it and with it.

```
ENCUT = 450
LREAL = Auto
NBANDS = 299
ISMEAR = 0
SIGMA = 0.03
METAGGA = R2SCAN
ICORELEVEL = 2
CLNT = 2
CLN = 3
CLL = 2
CLZ = 1
NELECT = 576.0

       N       E                     dE             d eps       ncg     rms          rms(c)
DAV:   6    -0.110882678465E+04   -0.14457E-03   -0.15748E-03  4920   0.723E-02    0.530E-02
DAV:   7    -0.110882682697E+04   -0.42314E-04   -0.10061E-04  2760   0.209E-02
   1 F= -.11088268E+04 E0= -.11088268E+04  d E =-.280371E-23
the core state eigenenergies are
  25-  1s -13385.0262  2s  -1750.5399  2p  -1547.5475  3s   -240.6719  3p   -175.3211
       3d    -66.7382

       N       E                     dE             d eps       ncg     rms          rms(c)
DAV:  15    -0.117627081964E+04    0.13652E-03   -0.23188E-04  3780   0.377E-02    0.945E-02
DAV:  16    -0.117627080998E+04    0.96602E-05   -0.24457E-04  3930   0.248E-02
   1 F= -.11762708E+04 E0= -.11762708E+04  d E =-.153346E-26
```

VASP's list of core levels for the supercell without the hole has it at -66.7382 eV. So the hole adds (-1176.271) − (-1108.827) + (-66.738) + 0.458 = -133.724 eV to the level's depth.

A hole in Br12's 3d shell, on a 2×2×2 mesh. The settings with the hole are below, and then the last cycles without it and with it.

```
ENCUT = 450
LREAL = Auto
NBANDS = 299
ISMEAR = 0
SIGMA = 0.03
METAGGA = R2SCAN
ICORELEVEL = 2
CLNT = 2
CLN = 3
CLL = 2
CLZ = 1
NELECT = 576.0

       N       E                     dE             d eps       ncg     rms          rms(c)
DAV:   6    -0.110882696927E+04   -0.14040E-03   -0.15872E-03  4920   0.725E-02    0.533E-02
DAV:   7    -0.110882701126E+04   -0.41996E-04   -0.10410E-04  2760   0.211E-02
   1 F= -.11088270E+04 E0= -.11088270E+04  d E =-.328275E-23
the core state eigenenergies are
  25-  1s -13385.0190  2s  -1750.5335  2p  -1547.5410  3s   -240.6670  3p   -175.3162
       3d    -66.7334

       N       E                     dE             d eps       ncg     rms          rms(c)
DAV:  13    -0.117628289673E+04    0.11945E-03   -0.46891E-04  4725   0.391E-02    0.184E-01
DAV:  14    -0.117628283671E+04    0.60015E-04   -0.23494E-04  3795   0.235E-02
   1 F= -.11762828E+04 E0= -.11762828E+04  d E =-.273025E-27
```

VASP's list of core levels for the supercell without the hole has it at -66.7334 eV. So the hole adds (-1176.283) − (-1108.827) + (-66.733) + 0.458 = -133.731 eV to the level's depth.

A hole in Sr1's 3d shell, on a 2×2×2 mesh. The settings with the hole are below, and then the last cycles without it and with it.

```
ENCUT = 450
LREAL = Auto
NBANDS = 299
ISMEAR = 0
SIGMA = 0.03
METAGGA = R2SCAN
ICORELEVEL = 2
CLNT = 3
CLN = 3
CLL = 2
CLZ = 1
NELECT = 576.0

       N       E                     dE             d eps       ncg     rms          rms(c)
DAV:   6    -0.111354095188E+04   -0.59686E-04   -0.13733E-03  4875   0.660E-02    0.677E-02
DAV:   7    -0.111354098877E+04   -0.36888E-04   -0.11050E-04  2760   0.216E-02
   1 F= -.11135410E+04 E0= -.11135410E+04  d E =-.234023E-23
the core state eigenenergies are
  49-  1s -16012.5308  2s  -2179.3873  2p  -1940.5887  3s   -338.7993  3p   -260.4497
       3d   -130.7064

       N       E                     dE             d eps       ncg     rms          rms(c)
DAV:  11    -0.123699658330E+04    0.51985E-03   -0.32225E-03  5835   0.109E-01    0.214E-01
DAV:  12    -0.123699663009E+04   -0.46781E-04   -0.68672E-04  4545   0.389E-02
   1 F= -.12369966E+04 E0= -.12369966E+04  d E =-.343758E-28
```

VASP's list of core levels for the supercell without the hole has it at -130.7064 eV. So the hole adds (-1236.997) − (-1113.541) + (-130.706) + 0.458 = -253.704 eV to the level's depth.

The hole in Ba2 gave nothing, since the electrons didn't settle.

| Site | Depth (eV) | Hole taken from | What it adds (eV) | Sum (eV) |
| --- | --- | --- | --- | --- |
| Cl1 | 193.027 | Cl1 | -279.907 | -86.880 |
| Cl2 | 193.039 | Cl3 | -279.887 | -86.848 |
| Cl3 | 193.094 | Cl3 | -279.887 | -86.794 |
| Cl4 | 193.076 | Cl4 | -279.905 | -86.829 |
| Cl5 | 192.963 | Cl5 | -279.905 | -86.942 |
| Cl6 | 193.013 | Cl5 | -279.905 | -86.892 |
| Cl7 | 193.050 | Cl3 | -279.887 | -86.837 |
| Cl8 | 193.040 | Cl3 | -279.887 | -86.848 |
| Cl9 | 193.031 | Cl3 | -279.887 | -86.856 |
| Cl10 | 192.988 | Cl10 | -279.895 | -86.907 |
| Cl11 | 193.049 | Cl1 | -279.907 | -86.858 |
| Cl12 | 193.047 | Cl1 | -279.907 | -86.860 |
| Br1 | 67.329 | Br12 | -133.731 | -66.403 |
| Br2 | 67.335 | Br2 | -133.729 | -66.395 |
| Br3 | 67.345 | Br2 | -133.729 | -66.384 |
| Br4 | 67.355 | Br4 | -133.721 | -66.366 |
| Br5 | 67.248 | Br12 | -133.731 | -66.483 |
| Br6 | 67.208 | Br6 | -133.735 | -66.527 |
| Br7 | 67.270 | Br6 | -133.735 | -66.465 |
| Br8 | 67.319 | Br12 | -133.731 | -66.412 |
| Br9 | 67.289 | Br9 | -133.724 | -66.435 |
| Br10 | 67.286 | Br4 | -133.721 | -66.435 |
| Br11 | 67.314 | Br12 | -133.731 | -66.417 |
| Br12 | 67.286 | Br12 | -133.731 | -66.445 |
| Sr1 | 131.282 | Sr1 | -253.704 | -122.422 |
| Sr2 | 131.266 | Sr1 | -253.704 | -122.438 |
| Sr3 | 131.299 | Sr1 | -253.704 | -122.405 |
| Sr4 | 131.309 | Sr1 | -253.704 | -122.395 |
| Sr5 | 131.323 | Sr1 | -253.704 | -122.381 |
| Sr6 | 131.283 | Sr1 | -253.704 | -122.421 |
| Sr7 | 131.268 | Sr1 | -253.704 | -122.436 |
| Sr8 | 131.276 | Sr1 | -253.704 | -122.428 |

### SrBrCl, a competing phase

Within 0.02 Å its space group is Pnma, and its cell of 12 atoms has these vectors in Å, which fix x, y and z: a₁ = (0.0000, -4.5579, 0.0000); a₂ = (-7.8391, 0.0000, 0.0000); a₃ = (0.0000, 0.0000, -9.0970). Each atom's number in VASP's tables for this cell (a supercell has its own), its site and its fractional coordinates are:

(This output is printed above, under “NMR shieldings of BaSr2Br3Cl3, polymorph F1”.)

(This table is printed above, under “NMR shieldings of BaSr2Br3Cl3, polymorph F1”.)

The ground state in r²SCAN, on a 5×3×3 mesh, where the highest filled level is at 1.2691 and the lowest empty one at 6.4911 eV. Its core levels, by atom, are:

```
       N       E                     dE             d eps       ncg     rms          rms(c)
DAV:   8    -0.188308750494E+03    0.34122E-06   -0.76753E-07  1144   0.438E-03
   1 F= -.18830875E+03 E0= -.18830875E+03  d E =-.392941E-24

the core state eigenenergies are
   1-  1s  -2774.8051  2s   -252.8974  2p   -191.7816
   2-  1s  -2774.8051  2s   -252.8974  2p   -191.7816
   3-  1s  -2774.8051  2s   -252.8974  2p   -191.7816
   4-  1s  -2774.8051  2s   -252.8974  2p   -191.7816
   5-  1s -13384.3287  2s  -1749.8460  2p  -1546.8531  3s   -239.9848  3p   -174.6341
       3d    -66.0518
   6-  1s -13384.3287  2s  -1749.8460  2p  -1546.8531  3s   -239.9848  3p   -174.6341
       3d    -66.0518
   7-  1s -13384.3287  2s  -1749.8460  2p  -1546.8531  3s   -239.9848  3p   -174.6341
       3d    -66.0518
   8-  1s -13384.3287  2s  -1749.8460  2p  -1546.8531  3s   -239.9848  3p   -174.6341
       3d    -66.0518
   9-  1s -16011.7322  2s  -2178.5921  2p  -1939.7929  3s   -338.0116  3p   -259.6622
       3d   -129.9189
  10-  1s -16011.7322  2s  -2178.5921  2p  -1939.7929  3s   -338.0116  3p   -259.6622
       3d   -129.9189
  11-  1s -16011.7322  2s  -2178.5921  2p  -1939.7929  3s   -338.0116  3p   -259.6622
       3d   -129.9189
  12-  1s -16011.7322  2s  -2178.5921  2p  -1939.7929  3s   -338.0116  3p   -259.6622
       3d   -129.9189
```

The ground state in LAK, on a 5×3×3 mesh, where the highest filled level is at 1.2974 and the lowest empty one at 6.6637 eV. Its core levels, by atom, are:

```
       N       E                     dE             d eps       ncg     rms          rms(c)
DAV:  20     0.100958716261E+03    0.10100E-06   -0.33709E-06  1008   0.938E-03
   1 F= 0.10095872E+03 E0= 0.10095872E+03  d E =-.322993E-11

the core state eigenenergies are
   1-  1s  -2779.5684  2s   -255.5003  2p   -194.2357
   2-  1s  -2779.5684  2s   -255.5003  2p   -194.2357
   3-  1s  -2779.5684  2s   -255.5003  2p   -194.2357
   4-  1s  -2779.5684  2s   -255.5003  2p   -194.2357
   5-  1s -13399.3360  2s  -1757.5958  2p  -1555.4409  3s   -243.6949  3p   -178.0601
       3d    -68.7791
   6-  1s -13399.3360  2s  -1757.5958  2p  -1555.4409  3s   -243.6949  3p   -178.0601
       3d    -68.7791
   7-  1s -13399.3360  2s  -1757.5958  2p  -1555.4409  3s   -243.6949  3p   -178.0601
       3d    -68.7791
   8-  1s -13399.3360  2s  -1757.5958  2p  -1555.4409  3s   -243.6949  3p   -178.0601
       3d    -68.7791
   9-  1s -16028.0764  2s  -2187.0685  2p  -1949.1791  3s   -341.8834  3p   -263.3205
       3d   -133.0896
  10-  1s -16028.0764  2s  -2187.0685  2p  -1949.1791  3s   -341.8834  3p   -263.3205
       3d   -133.0896
  11-  1s -16028.0764  2s  -2187.0685  2p  -1949.1791  3s   -341.8834  3p   -263.3205
       3d   -133.0896
  12-  1s -16028.0764  2s  -2187.0685  2p  -1949.1791  3s   -341.8834  3p   -263.3205
       3d   -133.0896
```

A level's depth is the highest filled level less its own energy:

| Site | Shell | Depth in r²SCAN (eV) | Depth in LAK (eV) |
| --- | --- | --- | --- |
| Cl1 | 2p | 193.051 | 195.533 |
| Br1 | 3d | 67.321 | 70.076 |
| Sr1 | 3d | 131.188 | 134.387 |

Its holes are made in a supercell of 48 atoms, in which a hole's images lie at least 12.0 Å away. The electron leaves the cell, whose charge a uniform background cancels.

The charge's images are screened by the electrons' permittivity, which r²SCAN gives, for independent particles and at zero frequency, as:

```
  frequency dependent      REAL DIELECTRIC FUNCTION (independent particle, no local field effects) density-density
     E(ev)        X           Y           Z          XY          YZ          ZX
  --------------------------------------------------------------------------------------------------------------
    0.000000    3.524118    3.549201    3.519380   -0.000000    0.000000    0.000000
```

With it, Ewald's sum for a point charge in this supercell gives 0.540 eV, which the images have taken off the hole's energy and is added back.

A hole in Cl1's 2p shell, on a 2×2×2 mesh. The settings with the hole are below, and then the last cycles without it and with it.

```
ENCUT = 450
LREAL = Auto
NBANDS = 200
ISMEAR = 0
SIGMA = 0.03
METAGGA = R2SCAN
ICORELEVEL = 2
CLNT = 1
CLN = 2
CLL = 1
CLZ = 1
NELECT = 384.0

       N       E                     dE             d eps       ncg     rms          rms(c)
DAV:   6    -0.677592218600E+03   -0.10248E-03   -0.69452E-04  2685   0.569E-02    0.359E-02
DAV:   7    -0.677592236680E+03   -0.18080E-04   -0.34049E-05  1770   0.166E-02
   1 F= -.67759224E+03 E0= -.67759224E+03  d E =-.276267E-17
the core state eigenenergies are
   1-  1s  -2775.3545  2s   -253.4485  2p   -192.3325

       N       E                     dE             d eps       ncg     rms          rms(c)
DAV:  13    -0.765684376782E+03    0.25919E-03   -0.10118E-03  2655   0.542E-02    0.177E-01
DAV:  14    -0.765684349357E+03    0.27425E-04   -0.13929E-04  2460   0.211E-02
   1 F= -.76568435E+03 E0= -.76568435E+03  d E =-.233891E-29
```

VASP's list of core levels for the supercell without the hole has it at -192.3325 eV. So the hole adds (-765.684) − (-677.592) + (-192.333) + 0.540 = -279.885 eV to the level's depth.

A hole in Br1's 3d shell, on a 2×2×2 mesh. The settings with the hole are below, and then the last cycles without it and with it.

```
ENCUT = 450
LREAL = Auto
NBANDS = 200
ISMEAR = 0
SIGMA = 0.03
METAGGA = R2SCAN
ICORELEVEL = 2
CLNT = 2
CLN = 3
CLL = 2
CLZ = 1
NELECT = 384.0

       N       E                     dE             d eps       ncg     rms          rms(c)
DAV:   6    -0.677596395076E+03   -0.10008E-03   -0.70087E-04  2640   0.571E-02    0.358E-02
DAV:   7    -0.677596413876E+03   -0.18800E-04   -0.34796E-05  1800   0.165E-02
   1 F= -.67759641E+03 E0= -.67759641E+03  d E =-.258773E-17
the core state eigenenergies are
  17-  1s -13384.8827  2s  -1750.3996  2p  -1547.4068  3s   -240.5378  3p   -175.1871
       3d    -66.6047

       N       E                     dE             d eps       ncg     rms          rms(c)
DAV:  13    -0.745257137677E+03    0.83812E-04   -0.26790E-04  2475   0.295E-02    0.110E-01
DAV:  14    -0.745257123343E+03    0.14334E-04   -0.15633E-04  2235   0.247E-02
   1 F= -.74525712E+03 E0= -.74525712E+03  d E =-.900319E-13
```

VASP's list of core levels for the supercell without the hole has it at -66.6047 eV. So the hole adds (-745.257) − (-677.596) + (-66.605) + 0.540 = -133.726 eV to the level's depth.

A hole in Sr1's 3d shell, on a 2×2×2 mesh. The settings with the hole are below, and then the last cycles without it and with it.

```
ENCUT = 450
LREAL = Auto
NBANDS = 200
ISMEAR = 0
SIGMA = 0.03
METAGGA = R2SCAN
ICORELEVEL = 2
CLNT = 3
CLN = 3
CLL = 2
CLZ = 1
NELECT = 384.0

       N       E                     dE             d eps       ncg     rms          rms(c)
DAV:   6    -0.682311239742E+03   -0.49444E-04   -0.49214E-04  2595   0.487E-02    0.522E-02
DAV:   7    -0.682311257429E+03   -0.17687E-04   -0.44243E-05  1710   0.178E-02
   1 F= -.68231126E+03 E0= -.68231126E+03  d E =-.316326E-15
the core state eigenenergies are
  33-  1s -16012.2503  2s  -2179.1086  2p  -1940.3096  3s   -338.5254  3p   -260.1759
       3d   -130.4326

       N       E                     dE             d eps       ncg     rms          rms(c)
DAV:  11    -0.806131964127E+03   -0.44589E-04   -0.90733E-04  2670   0.544E-02    0.149E-01
DAV:  12    -0.806131941211E+03    0.22916E-04   -0.35228E-05  1620   0.127E-02
   1 F= -.80613194E+03 E0= -.80613194E+03  d E =-.188178E-39
```

VASP's list of core levels for the supercell without the hole has it at -130.4326 eV. So the hole adds (-806.132) − (-682.311) + (-130.433) + 0.540 = -253.714 eV to the level's depth.

| Site | Depth (eV) | Hole taken from | What it adds (eV) | Sum (eV) |
| --- | --- | --- | --- | --- |
| Cl1 | 193.051 | Cl1 | -279.885 | -86.834 |
| Br1 | 67.321 | Br1 | -133.726 | -66.405 |
| Sr1 | 131.188 | Sr1 | -253.714 | -122.526 |

### BaBrCl, a competing phase

Within 0.02 Å its space group is Pnma, and its cell of 12 atoms has these vectors in Å, which fix x, y and z: a₁ = (0.0000, -4.8006, 0.0000); a₂ = (-8.1355, 0.0000, 0.0000); a₃ = (0.0000, 0.0000, -9.4867). Each atom's number in VASP's tables for this cell (a supercell has its own), its site and its fractional coordinates are:

(This output is printed above, under “NMR shieldings of BaSr2Br3Cl3, polymorph F1”.)

(This table is printed above, under “NMR shieldings of BaSr2Br3Cl3, polymorph F1”.)

The ground state in r²SCAN, on a 5×3×3 mesh, where the highest filled level is at 1.2680 and the lowest empty one at 6.2289 eV. Its core levels, by atom, are:

```
       N       E                     dE             d eps       ncg     rms          rms(c)
DAV:   8    -0.221541327173E+03    0.10679E-06   -0.78899E-06  1456   0.125E-02
   1 F= -.22154133E+03 E0= -.22154133E+03  d E =-.584662E-29

the core state eigenenergies are
   1-  1s  -2774.6794  2s   -252.7609  2p   -191.6460
   2-  1s  -2774.6794  2s   -252.7609  2p   -191.6460
   3-  1s  -2774.6794  2s   -252.7609  2p   -191.6460
   4-  1s  -2774.6794  2s   -252.7609  2p   -191.6460
   5-  1s -13384.2371  2s  -1749.7498  2p  -1546.7576  3s   -239.8794  3p   -174.5285
       3d    -65.9454
   6-  1s -13384.2371  2s  -1749.7498  2p  -1546.7576  3s   -239.8794  3p   -174.5285
       3d    -65.9454
   7-  1s -13384.2371  2s  -1749.7498  2p  -1546.7576  3s   -239.8794  3p   -174.5285
       3d    -65.9454
   8-  1s -13384.2371  2s  -1749.7498  2p  -1546.7576  3s   -239.8794  3p   -174.5285
       3d    -65.9454
   9-  1s -37377.1219  2s  -5929.5293  2p  -5322.9825  3s  -1256.7681  3p  -1061.1508
       3d   -777.4204  4s   -244.8627  4p   -181.1524  4d    -88.1200
  10-  1s -37377.1219  2s  -5929.5293  2p  -5322.9825  3s  -1256.7681  3p  -1061.1508
       3d   -777.4204  4s   -244.8627  4p   -181.1524  4d    -88.1200
  11-  1s -37377.1219  2s  -5929.5293  2p  -5322.9825  3s  -1256.7681  3p  -1061.1508
       3d   -777.4204  4s   -244.8627  4p   -181.1524  4d    -88.1200
  12-  1s -37377.1219  2s  -5929.5293  2p  -5322.9825  3s  -1256.7681  3p  -1061.1508
       3d   -777.4204  4s   -244.8627  4p   -181.1524  4d    -88.1200
```

The ground state in LAK, on a 5×3×3 mesh, where the highest filled level is at 1.3082 and the lowest empty one at 6.3842 eV. Its core levels, by atom, are:

```
       N       E                     dE             d eps       ncg     rms          rms(c)
DAV:  10     0.181703601539E+03    0.33053E-06   -0.18382E-06  1152   0.106E-02
   1 F= 0.18170360E+03 E0= 0.18170360E+03  d E =-.120504E-24

the core state eigenenergies are
   1-  1s  -2779.4400  2s   -255.3623  2p   -194.0985
   2-  1s  -2779.4400  2s   -255.3623  2p   -194.0985
   3-  1s  -2779.4400  2s   -255.3623  2p   -194.0985
   4-  1s  -2779.4400  2s   -255.3623  2p   -194.0985
   5-  1s -13399.2396  2s  -1757.4945  2p  -1555.3403  3s   -243.5840  3p   -177.9490
       3d    -68.6674
   6-  1s -13399.2396  2s  -1757.4945  2p  -1555.3403  3s   -243.5840  3p   -177.9490
       3d    -68.6674
   7-  1s -13399.2396  2s  -1757.4945  2p  -1555.3403  3s   -243.5840  3p   -177.9490
       3d    -68.6674
   8-  1s -13399.2396  2s  -1757.4945  2p  -1555.3403  3s   -243.5840  3p   -177.9490
       3d    -68.6674
   9-  1s -37403.2309  2s  -5944.5138  2p  -5339.1739  3s  -1262.7402  3p  -1067.3523
       3d   -784.5336  4s   -248.0528  4p   -184.2334  4d    -90.7382
  10-  1s -37403.2309  2s  -5944.5138  2p  -5339.1739  3s  -1262.7402  3p  -1067.3523
       3d   -784.5336  4s   -248.0528  4p   -184.2334  4d    -90.7382
  11-  1s -37403.2309  2s  -5944.5138  2p  -5339.1739  3s  -1262.7402  3p  -1067.3523
       3d   -784.5336  4s   -248.0528  4p   -184.2334  4d    -90.7382
  12-  1s -37403.2309  2s  -5944.5138  2p  -5339.1739  3s  -1262.7402  3p  -1067.3523
       3d   -784.5336  4s   -248.0528  4p   -184.2334  4d    -90.7382
```

A level's depth is the highest filled level less its own energy:

| Site | Shell | Depth in r²SCAN (eV) | Depth in LAK (eV) |
| --- | --- | --- | --- |
| Cl1 | 2p | 192.914 | 195.407 |
| Br1 | 3d | 67.213 | 69.976 |
| Ba1 | 3d | 778.688 | 785.842 |

Its holes are made in a supercell of 48 atoms, in which a hole's images lie at least 12.5 Å away. The electron leaves the cell, whose charge a uniform background cancels.

The charge's images are screened by the electrons' permittivity, which r²SCAN gives, for independent particles and at zero frequency, as:

```
  frequency dependent      REAL DIELECTRIC FUNCTION (independent particle, no local field effects) density-density
     E(ev)        X           Y           Z          XY          YZ          ZX
  --------------------------------------------------------------------------------------------------------------
    0.000000    3.512530    3.540968    3.521574   -0.000000    0.000000    0.000000
```

With it, Ewald's sum for a point charge in this supercell gives 0.517 eV, which the images have taken off the hole's energy and is added back.

A hole in Cl1's 2p shell, on a 2×2×2 mesh. The settings with the hole are below, and then the last cycles without it and with it.

```
ENCUT = 450
LREAL = Auto
NBANDS = 200
ISMEAR = 0
SIGMA = 0.03
METAGGA = R2SCAN
ICORELEVEL = 2
CLNT = 1
CLN = 2
CLL = 1
CLZ = 1
NELECT = 384.0

       N       E                     dE             d eps       ncg     rms          rms(c)
DAV:   6    -0.863407706181E+03   -0.22363E-03   -0.95334E-04  2925   0.606E-02    0.347E-02
DAV:   7    -0.863407707142E+03   -0.96062E-06   -0.62716E-05  1710   0.174E-02
   1 F= -.86340771E+03 E0= -.86340771E+03  d E =-.581170E-26
the core state eigenenergies are
   1-  1s  -2775.7108  2s   -253.7977  2p   -192.6823

       N       E                     dE             d eps       ncg     rms          rms(c)
DAV:  14    -0.951166677285E+03    0.94295E-04   -0.59730E-04  2760   0.447E-02    0.547E-02
DAV:  15    -0.951166686675E+03   -0.93901E-05   -0.16841E-04  2310   0.228E-02
   1 F= -.95116669E+03 E0= -.95116669E+03  d E =-.128763E-23
```

VASP's list of core levels for the supercell without the hole has it at -192.6823 eV. So the hole adds (-951.167) − (-863.408) + (-192.682) + 0.517 = -279.924 eV to the level's depth.

A hole in Br1's 3d shell, on a 2×2×2 mesh. The settings with the hole are below, and then the last cycles without it and with it.

```
ENCUT = 450
LREAL = Auto
NBANDS = 200
ISMEAR = 0
SIGMA = 0.03
METAGGA = R2SCAN
ICORELEVEL = 2
CLNT = 2
CLN = 3
CLL = 2
CLZ = 1
NELECT = 384.0

       N       E                     dE             d eps       ncg     rms          rms(c)
DAV:   6    -0.863411837432E+03   -0.22452E-03   -0.96107E-04  2910   0.608E-02    0.343E-02
DAV:   7    -0.863411838116E+03   -0.68393E-06   -0.64369E-05  1710   0.177E-02
   1 F= -.86341184E+03 E0= -.86341184E+03  d E =-.365459E-26
the core state eigenenergies are
  17-  1s -13385.2877  2s  -1750.8006  2p  -1547.8084  3s   -240.9306  3p   -175.5797
       3d    -66.9966

       N       E                     dE             d eps       ncg     rms          rms(c)
DAV:  12    -0.930667015997E+03    0.89572E-04   -0.24577E-04  1920   0.219E-02    0.689E-02
DAV:  13    -0.930667011622E+03    0.43749E-05   -0.10126E-04  2070   0.233E-02
   1 F= -.93066701E+03 E0= -.93066701E+03  d E =-.164636E-28
```

VASP's list of core levels for the supercell without the hole has it at -66.9966 eV. So the hole adds (-930.667) − (-863.412) + (-66.997) + 0.517 = -133.734 eV to the level's depth.

A hole in Ba1's 3d shell, on a 2×2×2 mesh. The settings with the hole are below, and then the last cycles without it and with it.

```
ENCUT = 450
LREAL = Auto
NBANDS = 200
ISMEAR = 0
SIGMA = 0.03
METAGGA = R2SCAN
ICORELEVEL = 2
CLNT = 3
CLN = 3
CLL = 2
CLZ = 1
NELECT = 384.0

       N       E                     dE             d eps       ncg     rms          rms(c)
DAV:   6    -0.864821571436E+03   -0.13619E-03   -0.25670E-03  3210   0.100E-01    0.438E-02
DAV:   7    -0.864821577146E+03   -0.57091E-05   -0.13936E-04  2205   0.353E-02
   1 F= -.86482158E+03 E0= -.86482158E+03  d E =-.129617E-23
the core state eigenenergies are
  33-  1s -37378.1012  2s  -5930.5086  2p  -5323.9618  3s  -1257.7474  3p  -1062.1302
       3d   -778.3997  4s   -245.8422  4p   -182.1318  4d    -89.0994

       N       E                     dE             d eps       ncg     rms          rms(c)
DAV:  42    -0.894143273369E+03    0.14923E-03   -0.11817E-04  1800   0.452E-02    0.148E-01
DAV:  43    -0.894143255009E+03    0.18360E-04   -0.76387E-05  1830   0.247E-02
   1 F= -.89414326E+03 E0= -.89414326E+03  d E =-.416148E-13
```

VASP's list of core levels for the supercell without the hole has it at -778.3997 eV. So the hole adds (-894.143) − (-864.822) + (-778.400) + 0.517 = -807.204 eV to the level's depth.

| Site | Depth (eV) | Hole taken from | What it adds (eV) | Sum (eV) |
| --- | --- | --- | --- | --- |
| Cl1 | 192.914 | Cl1 | -279.924 | -87.010 |
| Br1 | 67.213 | Br1 | -133.734 | -66.521 |
| Ba1 | 778.688 | Ba1 | -807.204 | -28.516 |

### Shifts

The mean of Cl's sums in SrBrCl, weighted by atoms, is -86.834 eV. So Cl1's line lies at -86.880 − (-86.834) = -0.05 eV from it. The column without the hole is the same difference of the depths alone, and the error bar is how much that changes in LAK.

| Element | Reference | Mean of its sums (eV) |
| --- | --- | --- |
| Cl | SrBrCl | -86.834 |
| Br | SrBrCl | -66.405 |
| Sr | SrBrCl | -122.526 |

| Line | Phase | Site | Atoms | Reference | Shift (eV) | That shell's level, without the hole (eV) | Own hole |
| --- | --- | --- | --- | --- | --- | --- | --- |
| Cl 2p | F1-22 | Cl1 | 1 | SrBrCl | -0.05 ± 0.01 | -0.02 | yes |
| Cl 2p | F1-22 | Cl2 | 1 | SrBrCl | -0.01 ± 0.01 | -0.01 | no |
| Cl 2p | F1-22 | Cl3 | 1 | SrBrCl | +0.04 ± <0.01 | +0.04 | yes |
| Cl 2p | F1-22 | Cl4 | 1 | SrBrCl | +0.01 ± 0.01 | +0.03 | yes |
| Cl 2p | F1-22 | Cl5 | 1 | SrBrCl | -0.11 ± 0.01 | -0.09 | yes |
| Cl 2p | F1-22 | Cl6 | 1 | SrBrCl | -0.06 ± <0.01 | -0.04 | no |
| Cl 2p | F1-22 | Cl7 | 1 | SrBrCl | +0.00 ± 0.01 | +0.00 | no |
| Cl 2p | F1-22 | Cl8 | 1 | SrBrCl | -0.01 ± 0.01 | -0.01 | no |
| Cl 2p | F1-22 | Cl9 | 1 | SrBrCl | -0.02 ± 0.01 | -0.02 | no |
| Cl 2p | F1-22 | Cl10 | 1 | SrBrCl | -0.07 ± <0.01 | -0.06 | yes |
| Cl 2p | F1-22 | Cl11 | 1 | SrBrCl | -0.02 ± <0.01 | +0.00 | no |
| Cl 2p | F1-22 | Cl12 | 1 | SrBrCl | -0.03 ± 0.01 | +0.00 | no |
| Cl 2p | BaBrCl | Cl1 | 4 | SrBrCl | -0.18 ± 0.01 | -0.14 | yes |
| Br 3d | F1-22 | Br1 | 1 | SrBrCl | +0.00 ± <0.01 | +0.01 | no |
| Br 3d | F1-22 | Br2 | 1 | SrBrCl | +0.01 ± <0.01 | +0.01 | yes |
| Br 3d | F1-22 | Br3 | 1 | SrBrCl | +0.02 ± <0.01 | +0.02 | no |
| Br 3d | F1-22 | Br4 | 1 | SrBrCl | +0.04 ± 0.01 | +0.03 | yes |
| Br 3d | F1-22 | Br5 | 1 | SrBrCl | -0.08 ± <0.01 | -0.07 | no |
| Br 3d | F1-22 | Br6 | 1 | SrBrCl | -0.12 ± <0.01 | -0.11 | yes |
| Br 3d | F1-22 | Br7 | 1 | SrBrCl | -0.06 ± <0.01 | -0.05 | no |
| Br 3d | F1-22 | Br8 | 1 | SrBrCl | -0.01 ± <0.01 | +0.00 | no |
| Br 3d | F1-22 | Br9 | 1 | SrBrCl | -0.03 ± 0.01 | -0.03 | yes |
| Br 3d | F1-22 | Br10 | 1 | SrBrCl | -0.03 ± <0.01 | -0.03 | no |
| Br 3d | F1-22 | Br11 | 1 | SrBrCl | -0.01 ± <0.01 | -0.01 | no |
| Br 3d | F1-22 | Br12 | 1 | SrBrCl | -0.04 ± <0.01 | -0.03 | yes |
| Br 3d | BaBrCl | Br1 | 4 | SrBrCl | -0.12 ± 0.01 | -0.11 | yes |
| Sr 3d | F1-22 | Sr1 | 1 | SrBrCl | +0.10 ± 0.01 | +0.09 | yes |
| Sr 3d | F1-22 | Sr2 | 1 | SrBrCl | +0.09 ± 0.01 | +0.08 | no |
| Sr 3d | F1-22 | Sr3 | 1 | SrBrCl | +0.12 ± 0.02 | +0.11 | no |
| Sr 3d | F1-22 | Sr4 | 1 | SrBrCl | +0.13 ± 0.02 | +0.12 | no |
| Sr 3d | F1-22 | Sr5 | 1 | SrBrCl | +0.15 ± 0.01 | +0.14 | no |
| Sr 3d | F1-22 | Sr6 | 1 | SrBrCl | +0.10 ± 0.02 | +0.09 | no |
| Sr 3d | F1-22 | Sr7 | 1 | SrBrCl | +0.09 ± 0.01 | +0.08 | no |
| Sr 3d | F1-22 | Sr8 | 1 | SrBrCl | +0.10 ± 0.01 | +0.09 | no |

The spacing of two elements' lines needs no valence top, and no correction for images while both holes stay compact, so its change from a competing phase is the surer mark. Its error bar is how much the same change, taken from the depths alone, differs in LAK.

| Lines | Phase | Competing phase | Difference of the mean sums (eV) | The same in the competing phase (eV) | Change (eV) |
| --- | --- | --- | --- | --- | --- |
| Br 3d − Cl 2p | F1-22 | SrBrCl | 20.432 | 20.429 | +0.00 ± <0.01 |
| Br 3d − Cl 2p | F1-22 | BaBrCl | 20.432 | 20.489 | -0.06 ± <0.01 |
| Sr 3d − Cl 2p | F1-22 | SrBrCl | -35.553 | -35.691 | +0.14 ± 0.02 |
| Sr 3d − Br 3d | F1-22 | SrBrCl | -55.985 | -56.121 | +0.14 ± 0.02 |

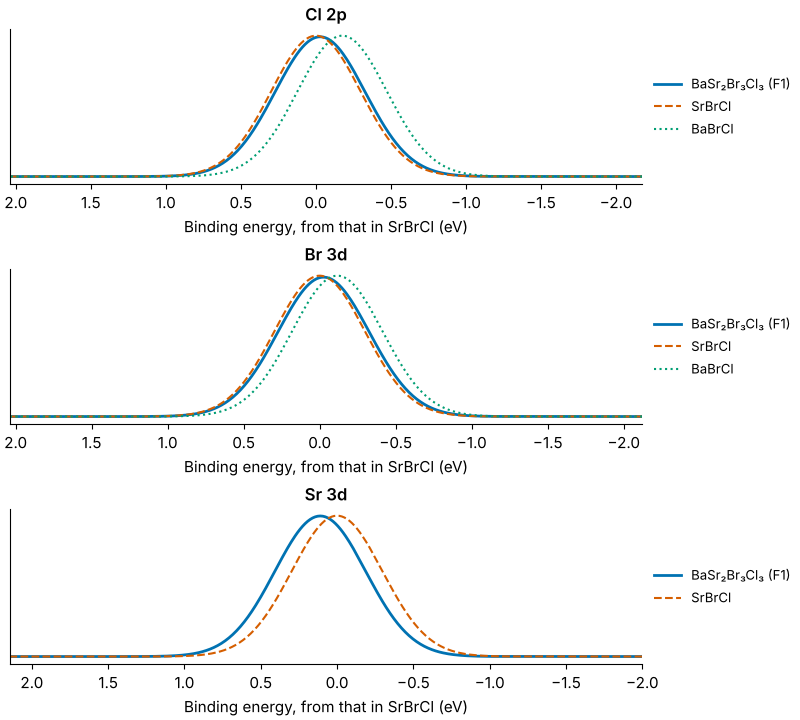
The core-level photoemission lines of BaSr2Br3Cl3 (F1) and of its competing phases, with a core hole, in r²SCAN. Each crystal's energies are counted from its own valence top, or Fermi level if it has no gap, so unless both are metals, an offset between two crystals' lines includes the difference between those zeros. Each panel's zero is the mean line of the phase that its axis names. Lines are drawn 0.7 eV wide, without spin–orbit partners or satellites.

### Wall times

Each is the whole time from the start to the converged result. Like runs can differ several times over from one machine to another.

```
VASP, r²SCAN, core levels, BaSr2Br3Cl3 (F1-22), 36 atoms, 500 eV, 3×3×2 k-points: 2.7 min on 60 virtual CPU cores (Intel(R) Xeon(R) Processor)
VASP, LAK, core levels, BaSr2Br3Cl3 (F1-22), 36 atoms, 500 eV, 3×3×2 k-points: 4.5 min on 60 virtual CPU cores (Intel(R) Xeon(R) Processor)
VASP, r²SCAN, permittivity, BaSr2Br3Cl3 (F1-22), 36 atoms, 450 eV, 3×3×2 k-points: 14.4 min on 60 virtual CPU cores (Intel(R) Xeon(R) Processor)
VASP, r²SCAN, ground state and a hole in Cl1's 2p, BaSr2Br3Cl3 (F1-22), 72 atoms, 450 eV, 2×2×2 k-points: 13.3 min on 60 virtual CPU cores (Intel(R) Xeon(R) Processor)
VASP, r²SCAN, ground state and a hole in Cl3's 2p, BaSr2Br3Cl3 (F1-22), 72 atoms, 450 eV, 2×2×2 k-points: 8.0 min on 60 virtual CPU cores (Intel(R) Xeon(R) Processor)
VASP, r²SCAN, ground state and a hole in Cl4's 2p, BaSr2Br3Cl3 (F1-22), 72 atoms, 450 eV, 2×2×2 k-points: 8.8 min on 60 virtual CPU cores (Intel(R) Xeon(R) Processor)
VASP, r²SCAN, ground state and a hole in Cl5's 2p, BaSr2Br3Cl3 (F1-22), 72 atoms, 450 eV, 2×2×2 k-points: 11.4 min on 60 virtual CPU cores (Intel(R) Xeon(R) Processor)
VASP, r²SCAN, ground state and a hole in Cl10's 2p, BaSr2Br3Cl3 (F1-22), 72 atoms, 450 eV, 2×2×2 k-points: 17.4 min on 60 virtual CPU cores (Intel(R) Xeon(R) Processor)
VASP, r²SCAN, ground state and a hole in Br2's 3d, BaSr2Br3Cl3 (F1-22), 72 atoms, 450 eV, 2×2×2 k-points: 8.4 min on 60 virtual CPU cores (Intel(R) Xeon(R) Processor)
VASP, r²SCAN, ground state and a hole in Br4's 3d, BaSr2Br3Cl3 (F1-22), 72 atoms, 450 eV, 2×2×2 k-points: 9.0 min on 60 virtual CPU cores (Intel(R) Xeon(R) Processor)
VASP, r²SCAN, ground state and a hole in Br6's 3d, BaSr2Br3Cl3 (F1-22), 72 atoms, 450 eV, 2×2×2 k-points: 10.3 min on 60 virtual CPU cores (Intel(R) Xeon(R) Processor)
VASP, r²SCAN, ground state and a hole in Br9's 3d, BaSr2Br3Cl3 (F1-22), 72 atoms, 450 eV, 2×2×2 k-points: 6.9 min on 60 virtual CPU cores (AMD EPYC)
VASP, r²SCAN, ground state and a hole in Br12's 3d, BaSr2Br3Cl3 (F1-22), 72 atoms, 450 eV, 2×2×2 k-points: 8.5 min on 60 virtual CPU cores (Intel(R) Xeon(R) Processor)
VASP, r²SCAN, ground state and a hole in Sr1's 3d, BaSr2Br3Cl3 (F1-22), 72 atoms, 450 eV, 2×2×2 k-points: 11.6 min on 60 virtual CPU cores (Intel(R) Xeon(R) Processor)
VASP, r²SCAN, core levels, SrBrCl, 12 atoms, 500 eV, 5×3×3 k-points: 1.0 min on 16 virtual CPU cores (AMD EPYC)
VASP, LAK, core levels, SrBrCl, 12 atoms, 500 eV, 5×3×3 k-points: 2.0 min on 16 virtual CPU cores (Intel(R) Xeon(R) Processor)
VASP, r²SCAN, permittivity, SrBrCl, 12 atoms, 450 eV, 5×3×3 k-points: 2.1 min on 16 virtual CPU cores (AMD EPYC)
VASP, r²SCAN, ground state and a hole in Cl1's 2p, SrBrCl, 48 atoms, 450 eV, 2×2×2 k-points: 14.8 min on 60 virtual CPU cores (AMD EPYC)
VASP, r²SCAN, ground state and a hole in Br1's 3d, SrBrCl, 48 atoms, 450 eV, 2×2×2 k-points: 6.4 min on 60 virtual CPU cores (AMD EPYC)
VASP, r²SCAN, ground state and a hole in Sr1's 3d, SrBrCl, 48 atoms, 450 eV, 2×2×2 k-points: 3.9 min on 60 virtual CPU cores (Intel(R) Xeon(R) Processor)
VASP, r²SCAN, core levels, BaBrCl, 12 atoms, 500 eV, 5×3×3 k-points: 1.0 min on 16 virtual CPU cores (Intel(R) Xeon(R) Processor @ 2.80GHz)
VASP, LAK, core levels, BaBrCl, 12 atoms, 500 eV, 5×3×3 k-points: 0.97 min on 16 virtual CPU cores (AMD EPYC)
VASP, r²SCAN, permittivity, BaBrCl, 12 atoms, 450 eV, 5×3×3 k-points: 3.0 min on 16 virtual CPU cores (Intel(R) Xeon(R) Processor @ 2.80GHz)
VASP, r²SCAN, ground state and a hole in Cl1's 2p, BaBrCl, 48 atoms, 450 eV, 2×2×2 k-points: 9.1 min on 60 virtual CPU cores (AMD EPYC)
VASP, r²SCAN, ground state and a hole in Br1's 3d, BaBrCl, 48 atoms, 450 eV, 2×2×2 k-points: 4.5 min on 60 virtual CPU cores (Intel(R) Xeon(R) Processor)
VASP, r²SCAN, ground state and a hole in Ba1's 3d, BaBrCl, 48 atoms, 450 eV, 2×2×2 k-points: 29.1 min on 60 virtual CPU cores (AMD EPYC)
```

## Valence photoemission of BaSr2Br3Cl3, polymorph F1

An X-ray ejects a valence electron from close to a nucleus, where its orbital is much as in the free atom. So the spectrum is the density of filled states, with each element's s, p, d and f parts weighted by that atomic shell's cross-section: I(E) = Σ (σ/s) × D(E), with s the share that is explained below. The weights fall at different rates as the photons harden, so two photon energies tell the orbitals apart.

The states are from r²SCAN, at a cutoff of 500 eV, on the structure that r²SCAN+rVV10 relaxed, and are repeated in LAK, a meta-GGA of another design, for an error bar. Their energies are Kohn–Sham levels, which put localised bands at too small a binding energy. Spin–orbit splitting, satellites, lifetimes and the angle of emission are left out. Spectra are broadened to 0.6 eV at half height.

A cross-section is for a whole electron, while D(E) counts only the part of each state that lies inside the atoms' spheres. So each cross-section is divided by the share of the free atom's orbital that lies inside the same sphere. That is rough where the share is small, as for a cation's empty outer shells.

Nothing bound by more than 34 eV is shown. That limit cuts through these bands, whose peaks may be missing or too low: Sr s in F1-22, Sr s in SrBrCl.

Ordering of polymorph F1: F1-22, P1, 36 atoms, standing for orderings with 92% of the polymorph's weight at 300 K.

For reference, SrBrCl and BaBrCl are relaxed in the same way and put through the same calculation. They made up the lowest mixture of competing phases at 0 K in the learned potential of the structure search. DFT may favour another mixture, so a sample that split could hold other phases, with other spectra.

The cross-sections are calculated for free atoms in their ground configurations, in the Hartree–Fock–Slater model, without relativity. For each electron of a shell l they are σ = (4π²αω/3)[l R(l − 1)² + (l + 1) R(l + 1)²]/(2l + 1), with R the radial dipole integral to the continuum. Each orbital is given the cross-section of the element's outermost shell of that kind. Where the filled s or p shell beneath is in the valence too, states within 6 eV of that deep band's peak are given the deep shell's cross-section instead. A d or f part with no such shell in the valence is mostly the neighbours' tails, and gets no weight.

| Shell | Level in the free atom (eV) | Barns per electron at 1.5 keV | Barns per electron at 6 keV | Radius set for the sphere (Å) | Share inside it |
| --- | --- | --- | --- | --- | --- |
| Cl 3s | -24.7 | 1230 | 44.4 | 1.1 | 0.851 |
| Cl 3p | -12.3 | 378 | 3.89 | 1.1 | 0.719 |
| Br 4s | -23.4 | 1240 | 75.1 | 1.2 | 0.854 |
| Br 4p | -11.2 | 868 | 23.5 | 1.2 | 0.684 |
| Sr 5s | -5.0 | 171 | 10.7 | 1.45 | 0.14 |
| Sr 5p | -2.9 | 72.1 | 2.2 | 1.45 | 0.0359 |
| Sr 4p | -27.7 | 1700 | 52.2 | 1.45 | 0.968 |
| Sr 4d | -4.0 | 280 | 2.1 | 1.45 | 0.616 |
| Ba 6s | -4.5 | 146 | 10.2 | 1.45 | 0.0748 |
| Ba 5s | -36.0 | 1490 | 103 | 1.45 | 0.961 |
| Ba 6p | -2.7 | 70.7 | 3.51 | 1.45 | 0.0259 |
| Ba 5p | -22.9 | 1370 | 68.1 | 1.45 | 0.907 |
| Ba 5d | -4.9 | 552 | 9.43 | 1.45 | 0.538 |

### BaSr2Br3Cl3, polymorph F1, ordering F1-22

In r²SCAN, on a 3×3×3 mesh, the highest filled level is at 1.5279 eV. The settings and the last cycles are below, and then, as a sample of VASP's projections, those of the highest filled band at the first k-point. The atoms are 12 Cl, 12 Br, 8 Sr, 4 Ba, in that order.

```
ENCUT = 500
ISMEAR = 0
SIGMA = 0.03
METAGGA = R2SCAN
LORBIT = 1
RWIGS = 1.1 1.2 1.45 1.45

       N       E                     dE             d eps       ncg     rms          rms(c)
DAV:   6    -0.597992426828E+03    0.43508E-04   -0.30536E-04  5871   0.526E-02    0.774E-02
DAV:   7    -0.597992420151E+03    0.66772E-05   -0.98030E-05  4224   0.344E-02
   1 F= -.59799242E+03 E0= -.59799242E+03  d E =-.856720E-14

band   144 # energy    1.52789783 # occ.  2.00000000
ion      s     py     pz     px    dxy    dyz    dz2    dxz  x2-y2  fy3x2   fxyz   fyz2    fz3   fxz2   fzx2    fx3    tot
    1  0.000  0.005  0.004  0.001  0.000  0.000  0.000  0.000  0.000  0.000  0.000  0.000  0.000  0.000  0.000  0.000  0.011
    2  0.000  0.016  0.001  0.000  0.000  0.000  0.000  0.000  0.000  0.000  0.000  0.000  0.000  0.000  0.000  0.000  0.017
    3  0.000  0.012  0.001  0.000  0.000  0.000  0.000  0.000  0.000  0.000  0.000  0.000  0.000  0.000  0.000  0.000  0.013
    4  0.000  0.009  0.006  0.000  0.000  0.000  0.000  0.000  0.000  0.000  0.000  0.000  0.000  0.000  0.000  0.000  0.014
    5  0.000  0.012  0.000  0.000  0.000  0.000  0.000  0.000  0.000  0.000  0.000  0.000  0.000  0.000  0.000  0.000  0.012
    6  0.000  0.009  0.003  0.001  0.000  0.000  0.000  0.000  0.000  0.000  0.000  0.000  0.000  0.000  0.000  0.000  0.013
    7  0.000  0.008  0.002  0.000  0.000  0.000  0.000  0.000  0.000  0.000  0.000  0.000  0.000  0.000  0.000  0.000  0.011
    8  0.000  0.011  0.000  0.000  0.000  0.000  0.000  0.000  0.000  0.000  0.000  0.000  0.000  0.000  0.000  0.000  0.011
    9  0.000  0.008  0.002  0.000  0.000  0.000  0.000  0.000  0.000  0.000  0.000  0.000  0.000  0.000  0.000  0.000  0.010
   10  0.000  0.008  0.003  0.000  0.000  0.000  0.000  0.000  0.000  0.000  0.000  0.000  0.000  0.000  0.000  0.000  0.011
   11  0.000  0.014  0.004  0.001  0.000  0.000  0.000  0.000  0.000  0.000  0.000  0.000  0.000  0.000  0.000  0.000  0.018
   12  0.000  0.006  0.001  0.000  0.000  0.000  0.000  0.000  0.000  0.000  0.000  0.000  0.000  0.000  0.000  0.000  0.007
   13  0.000  0.018  0.005  0.000  0.000  0.000  0.000  0.000  0.000  0.000  0.000  0.000  0.000  0.000  0.000  0.000  0.023
   14  0.000  0.022  0.008  0.000  0.000  0.000  0.000  0.000  0.000  0.000  0.000  0.000  0.000  0.000  0.000  0.000  0.030
   15  0.000  0.033  0.007  0.001  0.000  0.000  0.000  0.000  0.000  0.000  0.000  0.000  0.000  0.000  0.000  0.000  0.040
   16  0.000  0.018  0.005  0.000  0.000  0.000  0.000  0.000  0.000  0.000  0.000  0.000  0.000  0.000  0.000  0.000  0.024
   17  0.000  0.049  0.010  0.001  0.000  0.000  0.000  0.000  0.000  0.000  0.000  0.000  0.000  0.000  0.000  0.000  0.060
   18  0.000  0.045  0.012  0.000  0.000  0.000  0.000  0.000  0.000  0.000  0.000  0.000  0.000  0.000  0.000  0.000  0.057
   19  0.000  0.046  0.013  0.000  0.000  0.000  0.000  0.000  0.000  0.000  0.000  0.000  0.000  0.000  0.000  0.000  0.060
   20  0.000  0.038  0.003  0.000  0.000  0.000  0.000  0.000  0.000  0.000  0.000  0.000  0.000  0.000  0.000  0.000  0.041
   21  0.000  0.023  0.003  0.000  0.000  0.000  0.000  0.000  0.000  0.000  0.000  0.000  0.000  0.000  0.000  0.000  0.027
   22  0.000  0.034  0.006  0.001  0.000  0.000  0.000  0.000  0.000  0.000  0.000  0.000  0.000  0.000  0.000  0.000  0.040
   23  0.000  0.025  0.006  0.000  0.000  0.000  0.000  0.000  0.000  0.000  0.000  0.000  0.000  0.000  0.000  0.000  0.032
   24  0.000  0.040  0.011  0.001  0.000  0.000  0.000  0.000  0.000  0.000  0.000  0.000  0.000  0.000  0.000  0.000  0.052
   25  0.000  0.000  0.000  0.000  0.000  0.000  0.000  0.000  0.000  0.000  0.000  0.000  0.000  0.000  0.000  0.000  0.001
   26  0.000  0.001  0.000  0.000  0.000  0.000  0.000  0.000  0.000  0.000  0.000  0.000  0.000  0.000  0.000  0.000  0.001
   27  0.000  0.001  0.000  0.000  0.000  0.000  0.000  0.000  0.000  0.000  0.000  0.000  0.000  0.000  0.000  0.000  0.001
   28  0.000  0.001  0.000  0.000  0.000  0.000  0.000  0.000  0.000  0.000  0.000  0.000  0.000  0.000  0.000  0.000  0.001
   29  0.000  0.000  0.000  0.000  0.000  0.000  0.000  0.000  0.000  0.000  0.000  0.000  0.000  0.000  0.000  0.000  0.001
   30  0.000  0.001  0.000  0.000  0.000  0.000  0.000  0.000  0.000  0.000  0.000  0.000  0.000  0.000  0.000  0.000  0.001
   31  0.000  0.000  0.000  0.000  0.000  0.000  0.000  0.000  0.000  0.000  0.000  0.000  0.000  0.000  0.000  0.000  0.001
   32  0.000  0.000  0.000  0.000  0.000  0.000  0.000  0.000  0.000  0.000  0.000  0.000  0.000  0.000  0.000  0.000  0.001
   33  0.000  0.001  0.000  0.000  0.000  0.000  0.000  0.000  0.000  0.000  0.000  0.000  0.000  0.000  0.000  0.000  0.002
   34  0.000  0.001  0.001  0.000  0.000  0.000  0.000  0.000  0.000  0.000  0.000  0.000  0.000  0.000  0.000  0.000  0.002
   35  0.000  0.001  0.001  0.000  0.000  0.000  0.000  0.000  0.000  0.000  0.000  0.000  0.000  0.000  0.000  0.000  0.002
   36  0.000  0.001  0.000  0.000  0.000  0.000  0.000  0.000  0.000  0.000  0.000  0.000  0.000  0.000  0.000  0.000  0.002
tot    0.000  0.519  0.119  0.009  0.001  0.000  0.000  0.000  0.000  0.000  0.000  0.000  0.000  0.000  0.000  0.000  0.649
```

In LAK, on a 3×3×3 mesh, the highest filled level is at 1.5603 eV. The settings and the last cycles are below, and then, as a sample of VASP's projections, those of the highest filled band at the first k-point. The atoms are 12 Cl, 12 Br, 8 Sr, 4 Ba, in that order.

```
ENCUT = 500
ISMEAR = 0
SIGMA = 0.03
METAGGA = LAK
LORBIT = 1
RWIGS = 1.1 1.2 1.45 1.45

       N       E                     dE             d eps       ncg     rms          rms(c)
DAV:  26     0.383939541748E+03    0.87028E-04   -0.25792E-04  5133   0.497E-02    0.154E-01
DAV:  27     0.383939565380E+03    0.23632E-04   -0.36651E-05  3108   0.295E-02
   1 F= 0.38393957E+03 E0= 0.38393957E+03  d E =-.392473E-19

band   144 # energy    1.56032606 # occ.  2.00000000
ion      s     py     pz     px    dxy    dyz    dz2    dxz  x2-y2  fy3x2   fxyz   fyz2    fz3   fxz2   fzx2    fx3    tot
    1  0.000  0.005  0.004  0.001  0.000  0.000  0.000  0.000  0.000  0.000  0.000  0.000  0.000  0.000  0.000  0.000  0.010
    2  0.000  0.016  0.001  0.000  0.000  0.000  0.000  0.000  0.000  0.000  0.000  0.000  0.000  0.000  0.000  0.000  0.017
    3  0.000  0.012  0.001  0.000  0.000  0.000  0.000  0.000  0.000  0.000  0.000  0.000  0.000  0.000  0.000  0.000  0.013
    4  0.000  0.009  0.006  0.000  0.000  0.000  0.000  0.000  0.000  0.000  0.000  0.000  0.000  0.000  0.000  0.000  0.014
    5  0.000  0.011  0.000  0.000  0.000  0.000  0.000  0.000  0.000  0.000  0.000  0.000  0.000  0.000  0.000  0.000  0.012
    6  0.000  0.009  0.003  0.001  0.000  0.000  0.000  0.000  0.000  0.000  0.000  0.000  0.000  0.000  0.000  0.000  0.013
    7  0.000  0.008  0.002  0.000  0.000  0.000  0.000  0.000  0.000  0.000  0.000  0.000  0.000  0.000  0.000  0.000  0.010
    8  0.000  0.010  0.000  0.000  0.000  0.000  0.000  0.000  0.000  0.000  0.000  0.000  0.000  0.000  0.000  0.000  0.011
    9  0.000  0.008  0.002  0.000  0.000  0.000  0.000  0.000  0.000  0.000  0.000  0.000  0.000  0.000  0.000  0.000  0.010
   10  0.000  0.007  0.003  0.000  0.000  0.000  0.000  0.000  0.000  0.000  0.000  0.000  0.000  0.000  0.000  0.000  0.011
   11  0.000  0.013  0.004  0.001  0.000  0.000  0.000  0.000  0.000  0.000  0.000  0.000  0.000  0.000  0.000  0.000  0.018
   12  0.000  0.006  0.001  0.000  0.000  0.000  0.000  0.000  0.000  0.000  0.000  0.000  0.000  0.000  0.000  0.000  0.007
   13  0.000  0.018  0.005  0.000  0.000  0.000  0.000  0.000  0.000  0.000  0.000  0.000  0.000  0.000  0.000  0.000  0.023
   14  0.000  0.021  0.008  0.000  0.000  0.000  0.000  0.000  0.000  0.000  0.000  0.000  0.000  0.000  0.000  0.000  0.030
   15  0.000  0.033  0.007  0.001  0.000  0.000  0.000  0.000  0.000  0.000  0.000  0.000  0.000  0.000  0.000  0.000  0.041
   16  0.000  0.018  0.005  0.000  0.000  0.000  0.000  0.000  0.000  0.000  0.000  0.000  0.000  0.000  0.000  0.000  0.024
   17  0.000  0.049  0.010  0.001  0.000  0.000  0.000  0.000  0.000  0.000  0.000  0.000  0.000  0.000  0.000  0.000  0.061
   18  0.000  0.046  0.012  0.000  0.000  0.000  0.000  0.000  0.000  0.000  0.000  0.000  0.000  0.000  0.000  0.000  0.058
   19  0.000  0.046  0.013  0.000  0.000  0.000  0.000  0.000  0.000  0.000  0.000  0.000  0.000  0.000  0.000  0.000  0.059
   20  0.000  0.038  0.003  0.000  0.000  0.000  0.000  0.000  0.000  0.000  0.000  0.000  0.000  0.000  0.000  0.000  0.041
   21  0.000  0.023  0.003  0.000  0.000  0.000  0.000  0.000  0.000  0.000  0.000  0.000  0.000  0.000  0.000  0.000  0.026
   22  0.000  0.033  0.006  0.001  0.000  0.000  0.000  0.000  0.000  0.000  0.000  0.000  0.000  0.000  0.000  0.000  0.040
   23  0.000  0.025  0.006  0.000  0.000  0.000  0.000  0.000  0.000  0.000  0.000  0.000  0.000  0.000  0.000  0.000  0.031
   24  0.000  0.040  0.011  0.001  0.000  0.000  0.000  0.000  0.000  0.000  0.000  0.000  0.000  0.000  0.000  0.000  0.052
   25  0.000  0.000  0.000  0.000  0.000  0.000  0.000  0.000  0.000  0.000  0.000  0.000  0.000  0.000  0.000  0.000  0.001
   26  0.000  0.001  0.000  0.000  0.000  0.000  0.000  0.000  0.000  0.000  0.000  0.000  0.000  0.000  0.000  0.000  0.001
   27  0.000  0.001  0.000  0.000  0.000  0.000  0.000  0.000  0.000  0.000  0.000  0.000  0.000  0.000  0.000  0.000  0.001
   28  0.000  0.001  0.000  0.000  0.000  0.000  0.000  0.000  0.000  0.000  0.000  0.000  0.000  0.000  0.000  0.000  0.001
   29  0.000  0.000  0.000  0.000  0.000  0.000  0.000  0.000  0.000  0.000  0.000  0.000  0.000  0.000  0.000  0.000  0.001
   30  0.000  0.001  0.000  0.000  0.000  0.000  0.000  0.000  0.000  0.000  0.000  0.000  0.000  0.000  0.000  0.000  0.001
   31  0.000  0.000  0.000  0.000  0.000  0.000  0.000  0.000  0.000  0.000  0.000  0.000  0.000  0.000  0.000  0.000  0.001
   32  0.000  0.000  0.000  0.000  0.000  0.000  0.000  0.000  0.000  0.000  0.000  0.000  0.000  0.000  0.000  0.000  0.001
   33  0.000  0.001  0.000  0.000  0.000  0.000  0.000  0.000  0.000  0.000  0.000  0.000  0.000  0.000  0.000  0.000  0.002
   34  0.000  0.001  0.001  0.000  0.000  0.000  0.000  0.000  0.000  0.000  0.000  0.000  0.000  0.000  0.000  0.000  0.002
   35  0.000  0.001  0.001  0.000  0.000  0.000  0.000  0.000  0.000  0.000  0.000  0.000  0.000  0.000  0.000  0.000  0.002
   36  0.000  0.001  0.000  0.000  0.000  0.000  0.000  0.000  0.000  0.000  0.000  0.000  0.000  0.000  0.000  0.000  0.002
tot    0.000  0.515  0.120  0.010  0.001  0.000  0.000  0.000  0.000  0.000  0.000  0.000  0.000  0.000  0.000  0.000  0.646
```

The filled states of r²SCAN, per eV and atom, summed from VASP's projections with a Gaussian of standard deviation 0.15 eV, and the two spectra in barns per eV and atom, are below. Rows with next to no filled states are left out.

| Binding energy (eV) | Cl s | Cl p | Br s | Br p | Sr s | Sr p | Sr d | Ba s | Ba p | Ba d | At 1.5 keV | At 6 keV |
| --- | --- | --- | --- | --- | --- | --- | --- | --- | --- | --- | --- | --- |
| -0.2 | 0.000 | 0.004 | 0.000 | 0.013 | 0.000 | 0.000 | 0.000 | 0.000 | 0.000 | 0.000 | 103 | 2.6 |
| 0.0 | 0.000 | 0.048 | 0.000 | 0.131 | 0.000 | 0.001 | 0.001 | 0.000 | 0.001 | 0.000 | 324 | 8.11 |
| 0.2 | 0.000 | 0.185 | 0.000 | 0.457 | 0.000 | 0.003 | 0.005 | 0.000 | 0.004 | 0.002 | 672 | 16.7 |
| 0.4 | 0.000 | 0.329 | 0.000 | 0.720 | 0.000 | 0.004 | 0.011 | 0.000 | 0.006 | 0.005 | 997 | 24.7 |
| 0.6 | 0.001 | 0.395 | 0.000 | 0.797 | 0.000 | 0.004 | 0.016 | 0.000 | 0.007 | 0.007 | 1150 | 28.4 |
| 0.8 | 0.001 | 0.367 | 0.000 | 0.751 | 0.001 | 0.005 | 0.016 | 0.001 | 0.007 | 0.008 | 1110 | 27.4 |
| 1.0 | 0.002 | 0.279 | 0.001 | 0.599 | 0.001 | 0.005 | 0.012 | 0.001 | 0.006 | 0.006 | 928 | 22.9 |
| 1.2 | 0.002 | 0.218 | 0.001 | 0.393 | 0.001 | 0.004 | 0.009 | 0.001 | 0.005 | 0.004 | 718 | 17.4 |
| 1.4 | 0.002 | 0.313 | 0.001 | 0.232 | 0.001 | 0.004 | 0.008 | 0.001 | 0.006 | 0.004 | 590 | 13.5 |
| 1.6 | 0.002 | 0.485 | 0.002 | 0.213 | 0.001 | 0.007 | 0.011 | 0.001 | 0.009 | 0.005 | 561 | 12 |
| 1.8 | 0.001 | 0.493 | 0.002 | 0.187 | 0.001 | 0.008 | 0.011 | 0.001 | 0.010 | 0.005 | 566 | 11.7 |
| 2.0 | 0.001 | 0.553 | 0.002 | 0.155 | 0.002 | 0.011 | 0.012 | 0.001 | 0.012 | 0.006 | 579 | 11.7 |
| 2.2 | 0.001 | 0.617 | 0.002 | 0.173 | 0.003 | 0.014 | 0.014 | 0.002 | 0.012 | 0.006 | 588 | 11.9 |
| 2.4 | 0.001 | 0.538 | 0.002 | 0.172 | 0.005 | 0.012 | 0.012 | 0.002 | 0.009 | 0.005 | 558 | 11.4 |
| 2.6 | 0.001 | 0.476 | 0.002 | 0.168 | 0.009 | 0.008 | 0.010 | 0.003 | 0.005 | 0.005 | 467 | 9.66 |
| 2.8 | 0.001 | 0.298 | 0.001 | 0.110 | 0.008 | 0.004 | 0.006 | 0.001 | 0.002 | 0.003 | 314 | 6.53 |
| 3.0 | 0.000 | 0.079 | 0.000 | 0.030 | 0.002 | 0.001 | 0.002 | 0.000 | 0.000 | 0.001 | 150 | 3.13 |
| 3.2 | 0.000 | 0.006 | 0.000 | 0.002 | 0.000 | 0.000 | 0.000 | 0.000 | 0.000 | 0.000 | 46.4 | 0.97 |
| 10.2 | 0.000 | 0.000 | 0.000 | 0.000 | 0.000 | 0.000 | 0.000 | 0.000 | 0.003 | 0.000 | 95.1 | 4.67 |
| 10.4 | 0.004 | 0.000 | 0.002 | 0.000 | 0.000 | 0.000 | 0.000 | 0.000 | 0.077 | 0.000 | 379 | 18.7 |
| 10.6 | 0.022 | 0.003 | 0.014 | 0.001 | 0.000 | 0.000 | 0.000 | 0.000 | 0.548 | 0.000 | 888 | 43.8 |
| 10.8 | 0.030 | 0.006 | 0.026 | 0.003 | 0.000 | 0.001 | 0.000 | 0.000 | 1.164 | 0.000 | 1220 | 60 |
| 11.0 | 0.012 | 0.004 | 0.013 | 0.002 | 0.000 | 0.000 | 0.000 | 0.000 | 0.707 | 0.000 | 971 | 47.9 |
| 11.2 | 0.001 | 0.001 | 0.002 | 0.000 | 0.000 | 0.000 | 0.000 | 0.000 | 0.105 | 0.000 | 447 | 22.1 |
| 11.4 | 0.000 | 0.000 | 0.000 | 0.000 | 0.000 | 0.000 | 0.000 | 0.000 | 0.003 | 0.000 | 117 | 5.8 |
| 12.6 | 0.000 | 0.000 | 0.001 | 0.000 | 0.000 | 0.000 | 0.000 | 0.000 | 0.000 | 0.000 | 80.6 | 4.73 |
| 12.8 | 0.002 | 0.000 | 0.058 | 0.000 | 0.000 | 0.001 | 0.000 | 0.000 | 0.000 | 0.000 | 341 | 19.9 |
| 13.0 | 0.019 | 0.000 | 0.524 | 0.000 | 0.000 | 0.012 | 0.000 | 0.000 | 0.005 | 0.000 | 824 | 47.8 |
| 13.2 | 0.058 | 0.000 | 1.075 | 0.000 | 0.000 | 0.025 | 0.000 | 0.000 | 0.013 | 0.000 | 1190 | 67.4 |
| 13.4 | 0.128 | 0.000 | 0.569 | 0.000 | 0.000 | 0.024 | 0.000 | 0.000 | 0.012 | 0.000 | 1190 | 62 |
| 13.6 | 0.480 | 0.000 | 0.094 | 0.000 | 0.000 | 0.060 | 0.001 | 0.000 | 0.011 | 0.000 | 1120 | 48.8 |
| 13.8 | 0.761 | 0.000 | 0.032 | 0.000 | 0.001 | 0.087 | 0.001 | 0.001 | 0.020 | 0.000 | 1070 | 41.4 |
| 14.0 | 0.539 | 0.000 | 0.030 | 0.000 | 0.001 | 0.054 | 0.000 | 0.001 | 0.021 | 0.000 | 858 | 31.9 |
| 14.2 | 0.234 | 0.000 | 0.016 | 0.000 | 0.001 | 0.019 | 0.000 | 0.000 | 0.012 | 0.000 | 491 | 18.3 |
| 14.4 | 0.038 | 0.000 | 0.003 | 0.000 | 0.000 | 0.003 | 0.000 | 0.000 | 0.002 | 0.000 | 190 | 7.13 |
| 14.6 | 0.001 | 0.000 | 0.000 | 0.000 | 0.000 | 0.000 | 0.000 | 0.000 | 0.000 | 0.000 | 47.1 | 1.77 |
| 15.2 | 0.000 | 0.000 | 0.000 | 0.000 | 0.000 | 0.001 | 0.000 | 0.000 | 0.000 | 0.000 | 132 | 4.05 |
| 15.4 | 0.000 | 0.000 | 0.000 | 0.000 | 0.000 | 0.052 | 0.000 | 0.000 | 0.000 | 0.000 | 665 | 20.5 |
| 15.6 | 0.006 | 0.001 | 0.003 | 0.000 | 0.000 | 0.799 | 0.000 | 0.000 | 0.000 | 0.000 | 1880 | 58 |
| 15.8 | 0.044 | 0.002 | 0.013 | 0.000 | 0.000 | 2.525 | 0.000 | 0.000 | 0.000 | 0.000 | 3010 | 93.1 |
| 16.0 | 0.072 | 0.001 | 0.013 | 0.000 | 0.000 | 1.963 | 0.000 | 0.000 | 0.000 | 0.000 | 2770 | 85.5 |
| 16.2 | 0.027 | 0.000 | 0.003 | 0.000 | 0.000 | 0.440 | 0.000 | 0.000 | 0.000 | 0.000 | 1470 | 45.5 |
| 16.4 | 0.002 | 0.000 | 0.000 | 0.000 | 0.000 | 0.026 | 0.000 | 0.000 | 0.000 | 0.000 | 453 | 14.1 |
| 25.6 | 0.000 | 0.000 | 0.000 | 0.000 | 0.000 | 0.000 | 0.000 | 0.003 | 0.000 | 0.000 | 75.3 | 5.23 |
| 25.8 | 0.000 | 0.000 | 0.000 | 0.000 | 0.000 | 0.000 | 0.000 | 0.080 | 0.000 | 0.000 | 252 | 17.5 |
| 26.0 | 0.000 | 0.000 | 0.000 | 0.000 | 0.000 | 0.000 | 0.000 | 0.439 | 0.000 | 0.000 | 458 | 31.8 |
| 26.2 | 0.000 | 0.000 | 0.000 | 0.000 | 0.000 | 0.000 | 0.000 | 0.419 | 0.000 | 0.000 | 450 | 31.3 |
| 26.4 | 0.000 | 0.000 | 0.000 | 0.000 | 0.000 | 0.000 | 0.000 | 0.069 | 0.000 | 0.000 | 240 | 16.7 |
| 26.6 | 0.000 | 0.000 | 0.000 | 0.000 | 0.000 | 0.000 | 0.000 | 0.002 | 0.000 | 0.000 | 69.2 | 4.81 |
| 34.0 | 0.000 | 0.000 | 0.000 | 0.000 | 0.023 | 0.000 | 0.000 | 0.000 | 0.000 | 0.000 | 11.3 | 0.705 |

The peaks at 1.5 keV are below. A peak's place in LAK is the energy that has the same share of the electrons above it.

| Phase | Binding energy (eV) | In LAK (eV) | Height (b/eV per atom) | Made of |
| --- | --- | --- | --- | --- |
| F1-22 | 0.7 ± <0.1 | 0.7 | 1150 | Br p 80%, Cl p 16% |
| F1-22 | 10.8 ± <0.1 | 10.8 | 1220 | Ba p 95% |
| F1-22 | 13.3 ± <0.1 | 13.3 | 1230 | Br s 77%, Cl s 17% |
| F1-22 | 15.9 ± 0.1 | 16.0 | 3090 | Sr p 97% |
| F1-22 | 26.1 ± <0.1 | 26.1 | 490 | Ba s 100% |

### SrBrCl, a competing phase

In r²SCAN, on a 6×4×3 mesh, the highest filled level is at 1.5241 eV. The settings and the last cycles are below, and then, as a sample of VASP's projections, those of the highest filled band at the first k-point. The atoms are 4 Cl, 4 Br, 4 Sr, in that order.

```
ENCUT = 500
ISMEAR = 0
SIGMA = 0.03
METAGGA = R2SCAN
LORBIT = 1
RWIGS = 1.1 1.2 1.45

       N       E                     dE             d eps       ncg     rms          rms(c)
DAV:   5    -0.188323837266E+03   -0.59835E-04   -0.63788E-04  3581   0.111E-01    0.168E-01
DAV:   6    -0.188323832071E+03    0.51945E-05   -0.62547E-05  3168   0.387E-02
   1 F= -.18832383E+03 E0= -.18832383E+03  d E =-.262182E-16

band    48 # energy    1.52405157 # occ.  2.00000000
ion      s     py     pz     px    dxy    dyz    dz2    dxz  x2-y2  fy3x2   fxyz   fyz2    fz3   fxz2   fzx2    fx3    tot
    1  0.000  0.000  0.037  0.000  0.000  0.000  0.000  0.000  0.000  0.000  0.000  0.000  0.000  0.000  0.000  0.000  0.037
    2  0.000  0.000  0.037  0.000  0.000  0.000  0.000  0.000  0.000  0.000  0.000  0.000  0.000  0.000  0.000  0.000  0.037
    3  0.000  0.000  0.037  0.000  0.000  0.000  0.000  0.000  0.000  0.000  0.000  0.000  0.000  0.000  0.000  0.000  0.037
    4  0.000  0.000  0.037  0.000  0.000  0.000  0.000  0.000  0.000  0.000  0.000  0.000  0.000  0.000  0.000  0.000  0.037
    5  0.000  0.000  0.122  0.000  0.000  0.000  0.000  0.000  0.000  0.000  0.000  0.000  0.000  0.000  0.000  0.000  0.122
    6  0.000  0.000  0.122  0.000  0.000  0.000  0.000  0.000  0.000  0.000  0.000  0.000  0.000  0.000  0.000  0.000  0.122
    7  0.000  0.000  0.122  0.000  0.000  0.000  0.000  0.000  0.000  0.000  0.000  0.000  0.000  0.000  0.000  0.000  0.122
    8  0.000  0.000  0.122  0.000  0.000  0.000  0.000  0.000  0.000  0.000  0.000  0.000  0.000  0.000  0.000  0.000  0.122
    9  0.000  0.000  0.002  0.000  0.000  0.000  0.000  0.000  0.000  0.000  0.000  0.000  0.000  0.000  0.000  0.000  0.003
   10  0.000  0.000  0.002  0.000  0.000  0.000  0.000  0.000  0.000  0.000  0.000  0.000  0.000  0.000  0.000  0.000  0.003
   11  0.000  0.000  0.002  0.000  0.000  0.000  0.000  0.000  0.000  0.000  0.000  0.000  0.000  0.000  0.000  0.000  0.003
   12  0.000  0.000  0.002  0.000  0.000  0.000  0.000  0.000  0.000  0.000  0.000  0.000  0.000  0.000  0.000  0.000  0.003
tot    0.000  0.000  0.646  0.002  0.000  0.000  0.000  0.001  0.000  0.000  0.000  0.000  0.000  0.000  0.000  0.000  0.649
```

In LAK, on a 6×4×3 mesh, the highest filled level is at 1.5513 eV. The settings and the last cycles are below, and then, as a sample of VASP's projections, those of the highest filled band at the first k-point. The atoms are 4 Cl, 4 Br, 4 Sr, in that order.

```
ENCUT = 500
ISMEAR = 0
SIGMA = 0.03
METAGGA = LAK
LORBIT = 1
RWIGS = 1.1 1.2 1.45

       N       E                     dE             d eps       ncg     rms          rms(c)
DAV:  16     0.100982425904E+03    0.26383E-05   -0.13798E-04  3104   0.492E-02    0.142E-01
DAV:  17     0.100982425840E+03   -0.64371E-07   -0.22455E-05  2112   0.305E-02
   1 F= 0.10098243E+03 E0= 0.10098243E+03  d E =-.332932E-21

band    48 # energy    1.55131896 # occ.  2.00000000
ion      s     py     pz     px    dxy    dyz    dz2    dxz  x2-y2  fy3x2   fxyz   fyz2    fz3   fxz2   fzx2    fx3    tot
    1  0.000  0.000  0.036  0.000  0.000  0.000  0.000  0.000  0.000  0.000  0.000  0.000  0.000  0.000  0.000  0.000  0.036
    2  0.000  0.000  0.036  0.000  0.000  0.000  0.000  0.000  0.000  0.000  0.000  0.000  0.000  0.000  0.000  0.000  0.036
    3  0.000  0.000  0.036  0.000  0.000  0.000  0.000  0.000  0.000  0.000  0.000  0.000  0.000  0.000  0.000  0.000  0.036
    4  0.000  0.000  0.036  0.000  0.000  0.000  0.000  0.000  0.000  0.000  0.000  0.000  0.000  0.000  0.000  0.000  0.036
    5  0.000  0.000  0.122  0.000  0.000  0.000  0.000  0.000  0.000  0.000  0.000  0.000  0.000  0.000  0.000  0.000  0.123
    6  0.000  0.000  0.122  0.000  0.000  0.000  0.000  0.000  0.000  0.000  0.000  0.000  0.000  0.000  0.000  0.000  0.123
    7  0.000  0.000  0.122  0.000  0.000  0.000  0.000  0.000  0.000  0.000  0.000  0.000  0.000  0.000  0.000  0.000  0.123
    8  0.000  0.000  0.122  0.000  0.000  0.000  0.000  0.000  0.000  0.000  0.000  0.000  0.000  0.000  0.000  0.000  0.123
    9  0.000  0.000  0.002  0.000  0.000  0.000  0.000  0.000  0.000  0.000  0.000  0.000  0.000  0.000  0.000  0.000  0.003
   10  0.000  0.000  0.002  0.000  0.000  0.000  0.000  0.000  0.000  0.000  0.000  0.000  0.000  0.000  0.000  0.000  0.003
   11  0.000  0.000  0.002  0.000  0.000  0.000  0.000  0.000  0.000  0.000  0.000  0.000  0.000  0.000  0.000  0.000  0.003
   12  0.000  0.000  0.002  0.000  0.000  0.000  0.000  0.000  0.000  0.000  0.000  0.000  0.000  0.000  0.000  0.000  0.003
tot    0.000  0.000  0.642  0.002  0.000  0.000  0.000  0.001  0.000  0.000  0.000  0.000  0.000  0.000  0.000  0.000  0.647
```

The filled states of r²SCAN, per eV and atom, summed from VASP's projections with a Gaussian of standard deviation 0.15 eV, and the two spectra in barns per eV and atom, are below. Rows with next to no filled states are left out.

| Binding energy (eV) | Cl s | Cl p | Br s | Br p | Sr s | Sr p | Sr d | At 1.5 keV | At 6 keV |
| --- | --- | --- | --- | --- | --- | --- | --- | --- | --- |
| -0.2 | 0.000 | 0.005 | 0.000 | 0.014 | 0.000 | 0.000 | 0.000 | 110 | 2.72 |
| 0.0 | 0.000 | 0.054 | 0.000 | 0.143 | 0.000 | 0.002 | 0.002 | 339 | 8.34 |
| 0.2 | 0.000 | 0.207 | 0.000 | 0.487 | 0.000 | 0.005 | 0.009 | 684 | 16.7 |
| 0.4 | 0.001 | 0.346 | 0.000 | 0.706 | 0.001 | 0.007 | 0.019 | 976 | 23.6 |
| 0.6 | 0.001 | 0.403 | 0.000 | 0.751 | 0.001 | 0.007 | 0.026 | 1090 | 26.3 |
| 0.8 | 0.001 | 0.350 | 0.000 | 0.675 | 0.001 | 0.007 | 0.025 | 1030 | 24.9 |
| 1.0 | 0.002 | 0.280 | 0.001 | 0.567 | 0.002 | 0.008 | 0.020 | 874 | 21.1 |
| 1.2 | 0.002 | 0.218 | 0.001 | 0.414 | 0.002 | 0.007 | 0.015 | 686 | 16.3 |
| 1.4 | 0.002 | 0.245 | 0.001 | 0.225 | 0.002 | 0.006 | 0.012 | 552 | 12.4 |
| 1.6 | 0.002 | 0.431 | 0.002 | 0.208 | 0.002 | 0.010 | 0.016 | 512 | 10.7 |
| 1.8 | 0.002 | 0.436 | 0.002 | 0.206 | 0.002 | 0.012 | 0.016 | 508 | 10.1 |
| 2.0 | 0.001 | 0.432 | 0.002 | 0.148 | 0.002 | 0.014 | 0.015 | 505 | 9.73 |
| 2.2 | 0.001 | 0.564 | 0.002 | 0.146 | 0.004 | 0.019 | 0.019 | 525 | 9.94 |
| 2.4 | 0.001 | 0.550 | 0.002 | 0.172 | 0.006 | 0.020 | 0.018 | 540 | 10.4 |
| 2.6 | 0.001 | 0.489 | 0.002 | 0.175 | 0.009 | 0.015 | 0.016 | 513 | 10.2 |
| 2.8 | 0.001 | 0.436 | 0.002 | 0.172 | 0.013 | 0.010 | 0.013 | 419 | 8.49 |
| 3.0 | 0.001 | 0.215 | 0.001 | 0.088 | 0.008 | 0.004 | 0.007 | 260 | 5.34 |
| 3.2 | 0.000 | 0.038 | 0.000 | 0.015 | 0.001 | 0.001 | 0.001 | 109 | 2.25 |
| 3.4 | 0.000 | 0.002 | 0.000 | 0.001 | 0.000 | 0.000 | 0.000 | 28.5 | 0.59 |
| 12.6 | 0.000 | 0.000 | 0.001 | 0.000 | 0.000 | 0.000 | 0.000 | 92.5 | 5.38 |
| 12.8 | 0.002 | 0.000 | 0.061 | 0.000 | 0.000 | 0.002 | 0.000 | 395 | 22.9 |
| 13.0 | 0.021 | 0.000 | 0.621 | 0.000 | 0.000 | 0.026 | 0.001 | 944 | 54.1 |
| 13.2 | 0.060 | 0.000 | 1.198 | 0.000 | 0.000 | 0.053 | 0.001 | 1350 | 74.1 |
| 13.4 | 0.251 | 0.000 | 0.443 | 0.000 | 0.000 | 0.059 | 0.001 | 1400 | 67.7 |
| 13.6 | 0.817 | 0.000 | 0.046 | 0.000 | 0.001 | 0.138 | 0.002 | 1320 | 53.8 |
| 13.8 | 0.749 | 0.000 | 0.024 | 0.000 | 0.001 | 0.122 | 0.002 | 1080 | 40.2 |
| 14.0 | 0.274 | 0.000 | 0.021 | 0.000 | 0.001 | 0.043 | 0.000 | 643 | 23.4 |
| 14.2 | 0.065 | 0.000 | 0.010 | 0.000 | 0.000 | 0.009 | 0.000 | 262 | 9.63 |
| 14.4 | 0.009 | 0.000 | 0.002 | 0.000 | 0.000 | 0.001 | 0.000 | 74.3 | 2.79 |
| 14.6 | 0.000 | 0.000 | 0.000 | 0.000 | 0.000 | 0.000 | 0.000 | 14.9 | 0.569 |
| 15.2 | 0.000 | 0.000 | 0.000 | 0.000 | 0.000 | 0.007 | 0.000 | 404 | 12.4 |
| 15.4 | 0.001 | 0.000 | 0.001 | 0.000 | 0.000 | 0.292 | 0.000 | 1580 | 48.7 |
| 15.6 | 0.010 | 0.003 | 0.009 | 0.001 | 0.000 | 2.269 | 0.000 | 3500 | 108 |
| 15.8 | 0.063 | 0.004 | 0.024 | 0.001 | 0.000 | 3.689 | 0.000 | 4490 | 139 |
| 16.0 | 0.110 | 0.002 | 0.020 | 0.001 | 0.000 | 1.934 | 0.000 | 3450 | 107 |
| 16.2 | 0.045 | 0.000 | 0.005 | 0.000 | 0.000 | 0.459 | 0.000 | 1640 | 50.9 |
| 16.4 | 0.004 | 0.000 | 0.000 | 0.000 | 0.000 | 0.033 | 0.000 | 486 | 15.2 |
| 16.6 | 0.000 | 0.000 | 0.000 | 0.000 | 0.000 | 0.001 | 0.000 | 88.7 | 2.77 |
| 33.8 | 0.000 | 0.000 | 0.000 | 0.000 | 0.003 | 0.000 | 0.000 | 36.5 | 2.28 |
| 34.0 | 0.000 | 0.000 | 0.000 | 0.000 | 0.131 | 0.000 | 0.000 | 67.4 | 4.21 |

The peaks at 1.5 keV are below. A peak's place in LAK is the energy that has the same share of the electrons above it.

| Phase | Binding energy (eV) | In LAK (eV) | Height (b/eV per atom) | Made of |
| --- | --- | --- | --- | --- |
| SrBrCl | 0.6 ± <0.1 | 0.6 | 1090 | Br p 80%, Cl p 17% |
| SrBrCl | 13.3 ± <0.1 | 13.3 | 1410 | Br s 68%, Cl s 24% |
| SrBrCl | 15.8 ± 0.1 | 15.9 | 4490 | Sr p 98% |

### BaBrCl, a competing phase

In r²SCAN, on a 6×4×3 mesh, the highest filled level is at 1.4893 eV. The settings and the last cycles are below, and then, as a sample of VASP's projections, those of the highest filled band at the first k-point. The atoms are 4 Cl, 4 Br, 4 Ba, in that order.

```
ENCUT = 500
ISMEAR = 0
SIGMA = 0.03
METAGGA = R2SCAN
LORBIT = 1
RWIGS = 1.1 1.2 1.45

       N       E                     dE             d eps       ncg     rms          rms(c)
DAV:   6    -0.221557469106E+03   -0.53892E-04   -0.34561E-04  4056   0.704E-02    0.281E-02
DAV:   7    -0.221557477694E+03   -0.85883E-05   -0.98490E-06  2179   0.219E-02
   1 F= -.22155748E+03 E0= -.22155748E+03  d E =-.324999E-27

band    48 # energy    1.48930711 # occ.  2.00000000
ion      s     py     pz     px    dxy    dyz    dz2    dxz  x2-y2  fy3x2   fxyz   fyz2    fz3   fxz2   fzx2    fx3    tot
    1  0.000  0.000  0.038  0.000  0.000  0.000  0.000  0.000  0.000  0.000  0.000  0.000  0.000  0.000  0.000  0.000  0.038
    2  0.000  0.000  0.038  0.000  0.000  0.000  0.000  0.000  0.000  0.000  0.000  0.000  0.000  0.000  0.000  0.000  0.038
    3  0.000  0.000  0.038  0.000  0.000  0.000  0.000  0.000  0.000  0.000  0.000  0.000  0.000  0.000  0.000  0.000  0.038
    4  0.000  0.000  0.038  0.000  0.000  0.000  0.000  0.000  0.000  0.000  0.000  0.000  0.000  0.000  0.000  0.000  0.038
    5  0.000  0.000  0.119  0.001  0.000  0.000  0.000  0.000  0.000  0.000  0.000  0.000  0.000  0.000  0.000  0.000  0.119
    6  0.000  0.000  0.119  0.001  0.000  0.000  0.000  0.000  0.000  0.000  0.000  0.000  0.000  0.000  0.000  0.000  0.119
    7  0.000  0.000  0.119  0.001  0.000  0.000  0.000  0.000  0.000  0.000  0.000  0.000  0.000  0.000  0.000  0.000  0.119
    8  0.000  0.000  0.119  0.001  0.000  0.000  0.000  0.000  0.000  0.000  0.000  0.000  0.000  0.000  0.000  0.000  0.119
    9  0.000  0.000  0.004  0.000  0.000  0.000  0.000  0.000  0.000  0.000  0.000  0.000  0.000  0.000  0.000  0.000  0.004
   10  0.000  0.000  0.004  0.000  0.000  0.000  0.000  0.000  0.000  0.000  0.000  0.000  0.000  0.000  0.000  0.000  0.004
   11  0.000  0.000  0.004  0.000  0.000  0.000  0.000  0.000  0.000  0.000  0.000  0.000  0.000  0.000  0.000  0.000  0.004
   12  0.000  0.000  0.004  0.000  0.000  0.000  0.000  0.000  0.000  0.000  0.000  0.000  0.000  0.000  0.000  0.000  0.004
tot    0.000  0.000  0.642  0.003  0.000  0.000  0.000  0.001  0.000  0.000  0.000  0.000  0.000  0.000  0.000  0.000  0.647
```

In LAK, on a 6×4×3 mesh, the highest filled level is at 1.5319 eV. The settings and the last cycles are below, and then, as a sample of VASP's projections, those of the highest filled band at the first k-point. The atoms are 4 Cl, 4 Br, 4 Ba, in that order.

```
ENCUT = 500
ISMEAR = 0
SIGMA = 0.03
METAGGA = LAK
LORBIT = 1
RWIGS = 1.1 1.2 1.45

       N       E                     dE             d eps       ncg     rms          rms(c)
DAV:   7     0.181729041535E+03   -0.23654E-04   -0.51029E-04  3461   0.103E-01    0.765E-02
DAV:   8     0.181729039864E+03   -0.16713E-05   -0.23662E-05  2264   0.464E-02
   1 F= 0.18172904E+03 E0= 0.18172904E+03  d E =-.316181E-20

band    48 # energy    1.53194989 # occ.  2.00000000
ion      s     py     pz     px    dxy    dyz    dz2    dxz  x2-y2  fy3x2   fxyz   fyz2    fz3   fxz2   fzx2    fx3    tot
    1  0.000  0.000  0.037  0.000  0.000  0.000  0.000  0.000  0.000  0.000  0.000  0.000  0.000  0.000  0.000  0.000  0.037
    2  0.000  0.000  0.037  0.000  0.000  0.000  0.000  0.000  0.000  0.000  0.000  0.000  0.000  0.000  0.000  0.000  0.037
    3  0.000  0.000  0.037  0.000  0.000  0.000  0.000  0.000  0.000  0.000  0.000  0.000  0.000  0.000  0.000  0.000  0.037
    4  0.000  0.000  0.037  0.000  0.000  0.000  0.000  0.000  0.000  0.000  0.000  0.000  0.000  0.000  0.000  0.000  0.037
    5  0.000  0.000  0.119  0.001  0.000  0.000  0.000  0.000  0.000  0.000  0.000  0.000  0.000  0.000  0.000  0.000  0.120
    6  0.000  0.000  0.119  0.001  0.000  0.000  0.000  0.000  0.000  0.000  0.000  0.000  0.000  0.000  0.000  0.000  0.120
    7  0.000  0.000  0.119  0.001  0.000  0.000  0.000  0.000  0.000  0.000  0.000  0.000  0.000  0.000  0.000  0.000  0.120
    8  0.000  0.000  0.119  0.001  0.000  0.000  0.000  0.000  0.000  0.000  0.000  0.000  0.000  0.000  0.000  0.000  0.120
    9  0.000  0.000  0.004  0.000  0.000  0.000  0.000  0.000  0.000  0.000  0.000  0.000  0.000  0.000  0.000  0.000  0.004
   10  0.000  0.000  0.004  0.000  0.000  0.000  0.000  0.000  0.000  0.000  0.000  0.000  0.000  0.000  0.000  0.000  0.004
   11  0.000  0.000  0.004  0.000  0.000  0.000  0.000  0.000  0.000  0.000  0.000  0.000  0.000  0.000  0.000  0.000  0.004
   12  0.000  0.000  0.004  0.000  0.000  0.000  0.000  0.000  0.000  0.000  0.000  0.000  0.000  0.000  0.000  0.000  0.004
tot    0.000  0.000  0.639  0.004  0.000  0.000  0.000  0.001  0.000  0.000  0.000  0.000  0.000  0.000  0.000  0.000  0.644
```

The filled states of r²SCAN, per eV and atom, summed from VASP's projections with a Gaussian of standard deviation 0.15 eV, and the two spectra in barns per eV and atom, are below. Rows with next to no filled states are left out.

| Binding energy (eV) | Cl s | Cl p | Br s | Br p | Ba s | Ba p | Ba d | Ba f | At 1.5 keV | At 6 keV |
| --- | --- | --- | --- | --- | --- | --- | --- | --- | --- | --- |
| -0.2 | 0.000 | 0.004 | 0.000 | 0.011 | 0.000 | 0.000 | 0.000 | 0.000 | 100 | 2.59 |
| 0.0 | 0.000 | 0.044 | 0.000 | 0.121 | 0.000 | 0.003 | 0.001 | 0.000 | 328 | 8.42 |
| 0.2 | 0.000 | 0.177 | 0.000 | 0.450 | 0.000 | 0.010 | 0.005 | 0.002 | 717 | 18.3 |
| 0.4 | 0.000 | 0.340 | 0.000 | 0.796 | 0.001 | 0.016 | 0.014 | 0.004 | 1120 | 28.6 |
| 0.6 | 0.001 | 0.434 | 0.000 | 0.966 | 0.001 | 0.020 | 0.022 | 0.005 | 1340 | 34 |
| 0.8 | 0.001 | 0.379 | 0.000 | 0.882 | 0.002 | 0.020 | 0.022 | 0.004 | 1260 | 32.1 |
| 1.0 | 0.002 | 0.261 | 0.001 | 0.591 | 0.002 | 0.015 | 0.015 | 0.003 | 1000 | 25.3 |
| 1.2 | 0.001 | 0.324 | 0.001 | 0.311 | 0.002 | 0.016 | 0.012 | 0.002 | 778 | 18.9 |
| 1.4 | 0.001 | 0.567 | 0.001 | 0.239 | 0.002 | 0.025 | 0.016 | 0.003 | 705 | 16.1 |
| 1.6 | 0.001 | 0.637 | 0.001 | 0.206 | 0.002 | 0.032 | 0.019 | 0.002 | 717 | 16 |
| 1.8 | 0.001 | 0.729 | 0.001 | 0.188 | 0.003 | 0.042 | 0.023 | 0.002 | 727 | 16.1 |
| 2.0 | 0.001 | 0.686 | 0.001 | 0.179 | 0.005 | 0.037 | 0.022 | 0.002 | 687 | 15.3 |
| 2.2 | 0.001 | 0.563 | 0.001 | 0.172 | 0.009 | 0.023 | 0.017 | 0.001 | 574 | 12.8 |
| 2.4 | 0.001 | 0.382 | 0.001 | 0.131 | 0.008 | 0.011 | 0.012 | 0.001 | 394 | 8.76 |
| 2.6 | 0.000 | 0.118 | 0.000 | 0.042 | 0.003 | 0.003 | 0.004 | 0.000 | 198 | 4.39 |
| 2.8 | 0.000 | 0.012 | 0.000 | 0.004 | 0.000 | 0.000 | 0.000 | 0.000 | 66 | 1.45 |
| 3.0 | 0.000 | 0.000 | 0.000 | 0.000 | 0.000 | 0.000 | 0.000 | 0.000 | 13.7 | 0.3 |
| 10.0 | 0.000 | 0.000 | 0.000 | 0.000 | 0.000 | 0.001 | 0.000 | 0.000 | 70.5 | 3.43 |
| 10.2 | 0.004 | 0.000 | 0.001 | 0.000 | 0.000 | 0.042 | 0.000 | 0.000 | 339 | 16.6 |
| 10.4 | 0.036 | 0.001 | 0.010 | 0.000 | 0.000 | 0.408 | 0.000 | 0.000 | 1040 | 51 |
| 10.6 | 0.080 | 0.003 | 0.036 | 0.002 | 0.000 | 1.273 | 0.000 | 0.000 | 2170 | 107 |
| 10.8 | 0.053 | 0.010 | 0.051 | 0.004 | 0.000 | 2.432 | 0.000 | 0.000 | 3160 | 156 |
| 11.0 | 0.015 | 0.015 | 0.033 | 0.005 | 0.000 | 2.791 | 0.000 | 0.000 | 3060 | 151 |
| 11.2 | 0.002 | 0.005 | 0.007 | 0.002 | 0.000 | 0.889 | 0.000 | 0.000 | 1830 | 90.6 |
| 11.4 | 0.000 | 0.000 | 0.000 | 0.000 | 0.000 | 0.060 | 0.000 | 0.000 | 642 | 31.7 |
| 11.6 | 0.000 | 0.000 | 0.000 | 0.000 | 0.000 | 0.001 | 0.000 | 0.000 | 128 | 6.32 |
| 12.6 | 0.000 | 0.000 | 0.001 | 0.000 | 0.000 | 0.000 | 0.000 | 0.000 | 84.7 | 4.99 |
| 12.8 | 0.003 | 0.000 | 0.060 | 0.000 | 0.000 | 0.001 | 0.000 | 0.000 | 357 | 21 |
| 13.0 | 0.030 | 0.000 | 0.554 | 0.000 | 0.000 | 0.016 | 0.000 | 0.000 | 839 | 49.2 |
| 13.2 | 0.068 | 0.000 | 1.100 | 0.000 | 0.001 | 0.041 | 0.001 | 0.000 | 1120 | 65.2 |
| 13.4 | 0.040 | 0.000 | 0.494 | 0.000 | 0.000 | 0.023 | 0.000 | 0.000 | 931 | 52 |
| 13.6 | 0.131 | 0.000 | 0.058 | 0.000 | 0.000 | 0.010 | 0.000 | 0.000 | 747 | 35.3 |
| 13.8 | 0.601 | 0.000 | 0.036 | 0.000 | 0.001 | 0.041 | 0.001 | 0.000 | 910 | 36.3 |
| 14.0 | 0.898 | 0.000 | 0.039 | 0.000 | 0.002 | 0.071 | 0.001 | 0.000 | 1020 | 38.9 |
| 14.2 | 0.460 | 0.000 | 0.014 | 0.000 | 0.001 | 0.041 | 0.000 | 0.000 | 732 | 27.8 |
| 14.4 | 0.067 | 0.000 | 0.002 | 0.000 | 0.000 | 0.006 | 0.000 | 0.000 | 316 | 12 |
| 14.6 | 0.002 | 0.000 | 0.000 | 0.000 | 0.000 | 0.000 | 0.000 | 0.000 | 80.2 | 3.04 |
| 25.6 | 0.000 | 0.000 | 0.000 | 0.000 | 0.002 | 0.000 | 0.000 | 0.000 | 141 | 9.82 |
| 25.8 | 0.000 | 0.000 | 0.000 | 0.000 | 0.103 | 0.000 | 0.000 | 0.000 | 569 | 39.5 |
| 26.0 | 0.000 | 0.000 | 0.000 | 0.000 | 0.968 | 0.000 | 0.000 | 0.000 | 1240 | 85.8 |
| 26.2 | 0.000 | 0.000 | 0.000 | 0.000 | 1.535 | 0.000 | 0.000 | 0.000 | 1450 | 101 |
| 26.4 | 0.000 | 0.000 | 0.000 | 0.000 | 0.412 | 0.000 | 0.000 | 0.000 | 919 | 63.8 |
| 26.6 | 0.000 | 0.000 | 0.000 | 0.000 | 0.019 | 0.000 | 0.000 | 0.000 | 315 | 21.9 |

The peaks at 1.5 keV are below. A peak's place in LAK is the energy that has the same share of the electrons above it.

| Phase | Binding energy (eV) | In LAK (eV) | Height (b/eV per atom) | Made of |
| --- | --- | --- | --- | --- |
| BaBrCl | 0.6 ± <0.1 | 0.6 | 1340 | Br p 80%, Cl p 15% |
| BaBrCl | 10.9 ± <0.1 | 10.9 | 3290 | Ba p 97% |
| BaBrCl | 13.2 ± <0.1 | 13.2 | 1120 | Br s 89% |
| BaBrCl | 14.0 ± 0.2 | 14.2 | 1020 | Cl s 88% |
| BaBrCl | 26.2 ± <0.1 | 26.2 | 1450 | Ba s 100% |

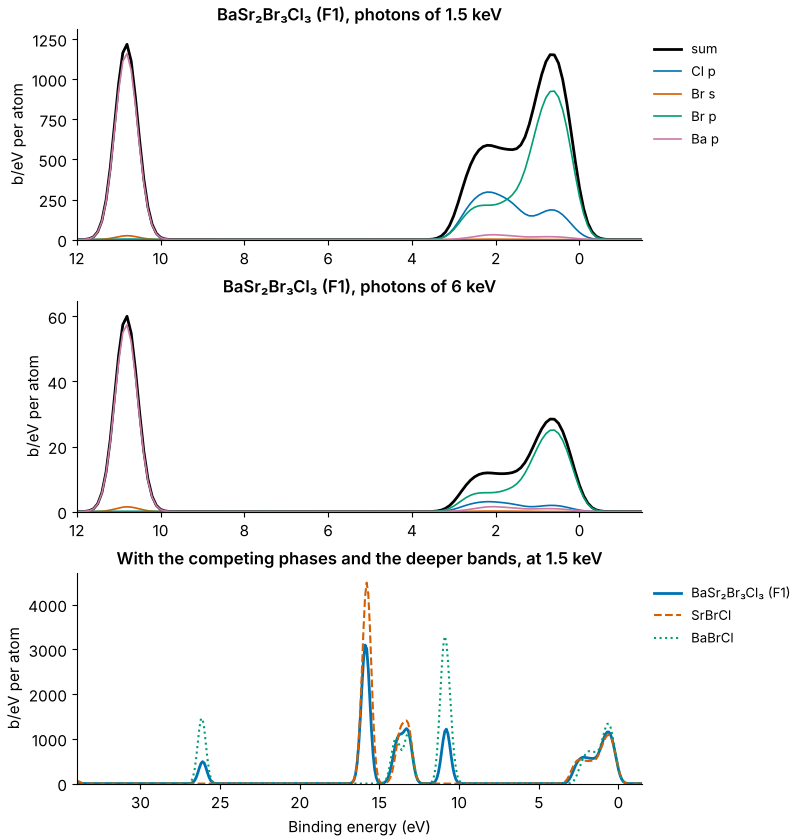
The valence photoemission of BaSr2Br3Cl3 (F1) in r²SCAN without spin–orbit coupling, by orbital at two photon energies, and beside its competing phases. Each crystal's energies are counted from its own valence top, or Fermi level if it has no gap, and lines are drawn 0.6 eV wide. The first two panels are scaled to the upper band, so a deeper peak may run off them.

### Wall times

Each is the whole time from the start to the converged result. Like runs can differ several times over from one machine to another.

```
VASP, r²SCAN, valence states, BaSr2Br3Cl3 (F1-22), 36 atoms, 500 eV, 3×3×3 k-points: 3.6 min on 60 virtual CPU cores (Intel(R) Xeon(R) Processor)
VASP, LAK, valence states, BaSr2Br3Cl3 (F1-22), 36 atoms, 500 eV, 3×3×3 k-points: 7.9 min on 60 virtual CPU cores (Intel(R) Xeon(R) Processor)
VASP, r²SCAN, valence states, SrBrCl, 12 atoms, 500 eV, 6×4×3 k-points: 1.5 min on 16 virtual CPU cores (AMD EPYC)
VASP, LAK, valence states, SrBrCl, 12 atoms, 500 eV, 6×4×3 k-points: 2.5 min on 16 virtual CPU cores (AMD EPYC)
VASP, r²SCAN, valence states, BaBrCl, 12 atoms, 500 eV, 6×4×3 k-points: 1.3 min on 16 virtual CPU cores (AMD EPYC)
VASP, LAK, valence states, BaBrCl, 12 atoms, 500 eV, 6×4×3 k-points: 2.5 min on 16 virtual CPU cores (Intel(R) Xeon(R) Processor)
```

## X-ray absorption at the K edges of BaSr2Br3Cl3, polymorph F1

At a K edge an X-ray lifts a 1s electron into the empty states that have p character at the same atom. The edge's place follows the atom's charge, and its shape the neighbours' arrangement, so it is a fingerprint of the site that needs no long-range order. An electron-loss spectrum at small angles has the same shape.

The hole pulls those states down, so it is put in. For each absorbing site a supercell is converged in r²SCAN at a cutoff of 450 eV, with the atoms held and one electron taken from that atom's 1s shell. With that density held, many more bands are found on a mesh at least as fine, and VASP sums the dipole transitions into the imaginary permittivity ε₂. It prints that multiplied by the factor CH_AMPLIFICATION, and the cross-section is σ = ωε₂V/c, with V the supercell's volume.

A transition's energy is the cost of making the hole, plus the empty level's own energy, which in a metal is counted from the Fermi level. That holds a constant of the absorber's PAW file, so only differences between crystals have meaning. The absorbing atom can have a fuller PAW file than the others, with its hole or without, so one supercell's energy and count of electrons can differ from one absorbing element to the next. The holes are made on sites that are picked to differ in the ground state's core levels and in neighbours, and each stands for the sites that are most like it in both. Quadrupole transitions, spin–orbit coupling, vibrations, multiplets and the hole's lifetime are left out.

Ordering of polymorph F1: F1-22, P1, 36 atoms, standing for orderings with 92% of the polymorph's weight at 300 K.

For reference, SrBrCl and BaBrCl are relaxed in the same way and put through the same calculation. They made up the lowest mixture of competing phases at 0 K in the learned potential of the structure search. DFT may favour another mixture, so a sample that split could hold other phases, with other spectra.

### BaSr2Br3Cl3, polymorph F1, ordering F1-22

Within 0.02 Å its space group is P1, and its cell of 36 atoms has these vectors in Å, which fix x, y and z: a₁ = (9.1978, 0.0018, -0.0125); a₂ = (-2.2979, 10.0700, 0.0122); a₃ = (-2.1603, -4.8265, 11.0283). Each atom's number in VASP's tables for this cell (a supercell has its own), its site and its fractional coordinates are:

(This output is printed above, under “NMR shieldings of BaSr2Br3Cl3, polymorph F1”.)

(This table is printed above, under “NMR shieldings of BaSr2Br3Cl3, polymorph F1”.)

Its holes are made in a supercell of 72 atoms, in which a hole's images lie at least 12.2 Å away. The electron leaves the cell, whose charge a uniform background cancels.

With this electronic permittivity, from r²SCAN for independent particles, the images' energy is 0.458 eV.

```
  frequency dependent      REAL DIELECTRIC FUNCTION (independent particle, no local field effects) density-density
     E(ev)        X           Y           Z
  ------------------------------------------------
    0.000000    3.531099    3.526167    3.539330
```

Only the diagonal is shown and used.

A hole in Cl1's 1s shell, on a 2×2×2 mesh. The settings with the hole are below, and then the last cycles without it and with it.

```
ENCUT = 450
LREAL = Auto
NBANDS = 299
ISMEAR = 0
SIGMA = 0.03
METAGGA = R2SCAN
ICORELEVEL = 2
CLNT = 1
CLN = 1
CLL = 0
CLZ = 1
NELECT = 576.0

       N       E                     dE             d eps       ncg     rms          rms(c)
DAV:   6    -0.110882242806E+04   -0.14765E-03   -0.15263E-03  4890   0.710E-02    0.519E-02
DAV:   7    -0.110882246898E+04   -0.40915E-04   -0.92350E-05  2760   0.201E-02
   1 F= -.11088225E+04 E0= -.11088225E+04  d E =-.407819E-23
the core state eigenenergies are
   1-  1s  -2775.4915  2s   -253.5788  2p   -192.4634

       N       E                     dE             d eps       ncg     rms          rms(c)
DAV:  15    -0.108389389003E+04    0.15704E-03   -0.11847E-03  4680   0.497E-02    0.945E-02
DAV:  16    -0.108389387076E+04    0.19275E-04   -0.11942E-04  3015   0.232E-02
   1 F= -.10838939E+04 E0= -.10838939E+04  d E =-.464460E-16
```

The transitions use 1440 bands on a 2×2×2 mesh, and are amplified 300000 times. These are VASP's rows round the strongest, with the energy in eV on its own scale and ε₂ along xx, yy and zz, cut of the off-diagonal columns, which aren't used:

```
   2758.407700432062      0.208631727738      0.238760291921      0.341581101473
   2758.431720870607      0.201022925559      0.239979148101      0.324342635772
   2758.455741309151      0.204727464708      0.272743089296      0.302074410098
   2758.479761747695      0.230299206480      0.321594355288      0.296866130809
   2758.503782186239      0.272356508080      0.356498649776      0.311173704474
   2758.527802624783      0.305002802287      0.373276603996      0.327993403633
   2758.551823063328      0.299185725039      0.381492941547      0.335419662712
   2758.575843501872      0.256334444796      0.389642050393      0.329687638364
   2758.599863940416      0.206015629305      0.406070894792      0.306620689994
   2758.623884378961      0.172387514233      0.434002631036      0.264505293079
   2758.647904817505      0.159804682540      0.464555068008      0.220275732243
   2758.671925256049      0.160606962034      0.472281385988      0.204756090120
   2758.695945694593      0.167816078338      0.445420760390      0.227530298692
```

In the strongest row the mean of xx, yy and zz is 0.339, so before any further broadening σ = 2758.6 eV × (0.339/300000) × 2043 Å³/(ħc = 1973.3 eV Å) = 0.322 Mb, as 1 Å² is 100 Mb. The table's scale differs from the bands' by a constant, and on theirs that row is at 7.33 eV.

With the PAW file's arbitrary constant, the hole changes the energy by (-1083.894) − (-1108.822) = 24.929 eV, and the lowest empty level is at 5.528 eV. So on the scale with that constant, which isn't the photon's energy, the transitions begin at 30.456 eV. This site stands for Cl1, Cl11, Cl12.

A hole in Cl3's 1s shell, on a 2×2×2 mesh. The settings with the hole are below, and then the last cycles without it and with it.

```
ENCUT = 450
LREAL = Auto
NBANDS = 299
ISMEAR = 0
SIGMA = 0.03
METAGGA = R2SCAN
ICORELEVEL = 2
CLNT = 1
CLN = 1
CLL = 0
CLZ = 1
NELECT = 576.0

       N       E                     dE             d eps       ncg     rms          rms(c)
DAV:   6    -0.110882243821E+04   -0.14685E-03   -0.15662E-03  4935   0.720E-02    0.522E-02
DAV:   7    -0.110882247968E+04   -0.41477E-04   -0.97413E-05  2760   0.206E-02
   1 F= -.11088225E+04 E0= -.11088225E+04  d E =-.480734E-23
the core state eigenenergies are
   1-  1s  -2775.5559  2s   -253.6497  2p   -192.5337

       N       E                     dE             d eps       ncg     rms          rms(c)
DAV:  15    -0.108380628554E+04    0.23501E-03   -0.15430E-03  4680   0.572E-02    0.971E-02
DAV:  16    -0.108380626244E+04    0.23101E-04   -0.26785E-04  4050   0.338E-02
   1 F= -.10838063E+04 E0= -.10838063E+04  d E =-.982920E-18
```

The transitions use 1440 bands on a 2×2×2 mesh, and are amplified 300000 times. These are VASP's rows round the strongest, with the energy in eV on its own scale and ε₂ along xx, yy and zz, cut of the off-diagonal columns, which aren't used:

```
   2758.291428151368      0.221237102691      0.172637697057      0.187679014348
   2758.315455051489      0.235833615984      0.207071045994      0.194058714954
   2758.339481951611      0.245840672032      0.252444437285      0.210107153040
   2758.363508851733      0.260283353055      0.281076422183      0.253909238741
   2758.387535751855      0.283233051066      0.305484523203      0.321935971350
   2758.411562651976      0.318420380955      0.336555930803      0.364643450229
   2758.435589552098      0.345367793164      0.344020208343      0.346232898603
   2758.459616452220      0.338134791704      0.320035144865      0.317272611286
   2758.483643352341      0.308675438220      0.309568957032      0.338707324340
   2758.507670252463      0.283587177848      0.329776222549      0.381349661632
   2758.531697152584      0.266979702428      0.343996681953      0.380420593688
   2758.555724052706      0.258460203862      0.332895540798      0.335223967883
   2758.579750952828      0.267633579765      0.316501215649      0.296507957293
```

In the strongest row the mean of xx, yy and zz is 0.345, so before any further broadening σ = 2758.4 eV × (0.345/300000) × 2043 Å³/(ħc = 1973.3 eV Å) = 0.329 Mb, as 1 Å² is 100 Mb. The table's scale differs from the bands' by a constant, and on theirs that row is at 7.22 eV.

With the PAW file's arbitrary constant, the hole changes the energy by (-1083.806) − (-1108.822) = 25.016 eV, and the lowest empty level is at 5.561 eV. So on the scale with that constant, which isn't the photon's energy, the transitions begin at 30.577 eV. This site stands for Cl2, Cl3, Cl7, Cl8, Cl9.

A hole in Cl4's 1s shell, on a 2×2×2 mesh. The settings with the hole are below, and then the last cycles without it and with it.

```
ENCUT = 450
LREAL = Auto
NBANDS = 299
ISMEAR = 0
SIGMA = 0.03
METAGGA = R2SCAN
ICORELEVEL = 2
CLNT = 1
CLN = 1
CLL = 0
CLZ = 1
NELECT = 576.0

       N       E                     dE             d eps       ncg     rms          rms(c)
DAV:   6    -0.110882213328E+04   -0.14557E-03   -0.14926E-03  4890   0.701E-02    0.514E-02
DAV:   7    -0.110882217390E+04   -0.40615E-04   -0.90843E-05  2760   0.199E-02
   1 F= -.11088222E+04 E0= -.11088222E+04  d E =-.233558E-23
the core state eigenenergies are
   1-  1s  -2775.5231  2s   -253.6255  2p   -192.5088

       N       E                     dE             d eps       ncg     rms          rms(c)
DAV:  15    -0.108385668600E+04    0.12963E-03   -0.13665E-03  4590   0.548E-02    0.768E-02
DAV:  16    -0.108385667193E+04    0.14064E-04   -0.15563E-04  3135   0.281E-02
   1 F= -.10838567E+04 E0= -.10838567E+04  d E =-.977155E-16
```

The transitions use 1440 bands on a 2×2×2 mesh, and are amplified 300000 times. These are VASP's rows round the strongest, with the energy in eV on its own scale and ε₂ along xx, yy and zz, cut of the off-diagonal columns, which aren't used:

```
   2758.148118372831      0.127595122823      0.172411390711      0.239142092857
   2758.172143298909      0.102724969322      0.179701843071      0.204211545465
   2758.196168224986      0.098765715076      0.179639491468      0.219755368704
   2758.220193151064      0.117415656707      0.189173912751      0.325024222955
   2758.244218077141      0.151017701951      0.219296440367      0.486869857532
   2758.268243003219      0.186163331939      0.247713363140      0.607981060879
   2758.292267929297      0.215412630106      0.242768088801      0.625644951034
   2758.316292855374      0.239732674108      0.207972672657      0.543639743602
   2758.340317781452      0.251304282895      0.179305061785      0.413821017799
   2758.364342707529      0.233469608938      0.177016250278      0.303349926347
   2758.388367633607      0.193067939148      0.190338164530      0.250672948377
   2758.412392559685      0.161244871054      0.211945448598      0.260252593363
   2758.436417485762      0.161727848898      0.238265980621      0.306120626192
```

In the strongest row the mean of xx, yy and zz is 0.361, so before any further broadening σ = 2758.3 eV × (0.361/300000) × 2043 Å³/(ħc = 1973.3 eV Å) = 0.344 Mb, as 1 Å² is 100 Mb. The table's scale differs from the bands' by a constant, and on theirs that row is at 7.08 eV.

With the PAW file's arbitrary constant, the hole changes the energy by (-1083.857) − (-1108.822) = 24.966 eV, and the lowest empty level is at 5.524 eV. So on the scale with that constant, which isn't the photon's energy, the transitions begin at 30.489 eV. This site stands for Cl4.

A hole in Cl5's 1s shell, on a 2×2×2 mesh. The settings with the hole are below, and then the last cycles without it and with it.

```
ENCUT = 450
LREAL = Auto
NBANDS = 299
ISMEAR = 0
SIGMA = 0.03
METAGGA = R2SCAN
ICORELEVEL = 2
CLNT = 1
CLN = 1
CLL = 0
CLZ = 1
NELECT = 576.0

       N       E                     dE             d eps       ncg     rms          rms(c)
DAV:   6    -0.110882274790E+04   -0.14934E-03   -0.15303E-03  4875   0.712E-02    0.522E-02
DAV:   7    -0.110882278946E+04   -0.41559E-04   -0.93249E-05  2760   0.202E-02
   1 F= -.11088228E+04 E0= -.11088228E+04  d E =-.223353E-23
the core state eigenenergies are
   1-  1s  -2775.4314  2s   -253.5166  2p   -192.4014

       N       E                     dE             d eps       ncg     rms          rms(c)
DAV:  15    -0.108395213426E+04    0.40569E-03   -0.16572E-03  4680   0.593E-02    0.123E-01
DAV:  16    -0.108395212708E+04    0.71799E-05   -0.29289E-04  4365   0.279E-02
   1 F= -.10839521E+04 E0= -.10839521E+04  d E =-.466249E-21
```

The transitions use 1440 bands on a 2×2×2 mesh, and are amplified 300000 times. These are VASP's rows round the strongest, with the energy in eV on its own scale and ε₂ along xx, yy and zz, cut of the off-diagonal columns, which aren't used:

```
   2758.356706669369      0.223804559465      0.325641475517      0.360186181027
   2758.380724812702      0.222558115708      0.286431817219      0.381072999283
   2758.404742956035      0.258010961896      0.256799008688      0.386130259696
   2758.428761099368      0.320228898227      0.268913758677      0.390842544868
   2758.452779242701      0.380828933097      0.305517416219      0.406723932573
   2758.476797386033      0.427301323462      0.330980478691      0.418915956480
   2758.500815529366      0.451699883284      0.341290337210      0.422739651301
   2758.524833672699      0.448702758975      0.346394404196      0.416962541852
   2758.548851816032      0.432393789308      0.340018533182      0.383412615174
   2758.572869959365      0.413849866452      0.321932153800      0.332351793261
   2758.596888102698      0.384272445910      0.315491866705      0.308232758271
   2758.620906246031      0.344349674046      0.339159225360      0.319529605291
   2758.644924389363      0.316450650689      0.371056331381      0.322021540194
```

In the strongest row the mean of xx, yy and zz is 0.405, so before any further broadening σ = 2758.5 eV × (0.405/300000) × 2043 Å³/(ħc = 1973.3 eV Å) = 0.386 Mb, as 1 Å² is 100 Mb. The table's scale differs from the bands' by a constant, and on theirs that row is at 7.28 eV.

With the PAW file's arbitrary constant, the hole changes the energy by (-1083.952) − (-1108.823) = 24.871 eV, and the lowest empty level is at 5.537 eV. So on the scale with that constant, which isn't the photon's energy, the transitions begin at 30.408 eV. This site stands for Cl5, Cl6.

A hole in Cl10's 1s shell, on a 2×2×2 mesh. The settings with the hole are below, and then the last cycles without it and with it.

```
ENCUT = 450
LREAL = Auto
NBANDS = 299
ISMEAR = 0
SIGMA = 0.03
METAGGA = R2SCAN
ICORELEVEL = 2
CLNT = 1
CLN = 1
CLL = 0
CLZ = 1
NELECT = 576.0

       N       E                     dE             d eps       ncg     rms          rms(c)
DAV:   6    -0.110882274582E+04   -0.14324E-03   -0.15671E-03  4920   0.719E-02    0.524E-02
DAV:   7    -0.110882278773E+04   -0.41906E-04   -0.99782E-05  2760   0.208E-02
   1 F= -.11088228E+04 E0= -.11088228E+04  d E =-.550977E-23
the core state eigenenergies are
   1-  1s  -2775.4611  2s   -253.5461  2p   -192.4309

       N       E                     dE             d eps       ncg     rms          rms(c)
DAV:  15    -0.108391130643E+04    0.19661E-03   -0.11856E-03  4560   0.501E-02    0.747E-02
DAV:  16    -0.108391130761E+04   -0.11729E-05   -0.29862E-04  3990   0.301E-02
   1 F= -.10839113E+04 E0= -.10839113E+04  d E =-.125995E-23
```

The transitions use 1440 bands on a 2×2×2 mesh, and are amplified 300000 times. These are VASP's rows round the strongest, with the energy in eV on its own scale and ε₂ along xx, yy and zz, cut of the off-diagonal columns, which aren't used:

```
   2758.337732723262      0.325114893059      0.223484048907      0.272463550525
   2758.361753339985      0.331525503675      0.230797845879      0.260281783993
   2758.385773956709      0.316579491037      0.274962411064      0.276340934036
   2758.409794573432      0.302514087247      0.345075223884      0.340164795579
   2758.433815190156      0.292081912691      0.392825644901      0.436429060946
   2758.457835806879      0.293261552416      0.393872714017      0.509653958962
   2758.481856423603      0.318030516030      0.372596125775      0.509012735847
   2758.505877040327      0.347122082235      0.360850988198      0.443771502592
   2758.529897657050      0.353027688645      0.379292967941      0.375630900005
   2758.553918273773      0.330731981878      0.416785213526      0.340228258003
   2758.577938890497      0.300480545915      0.430780366537      0.323704742884
   2758.601959507221      0.292723583556      0.405530399889      0.312115191432
   2758.625980123944      0.312943312560      0.370958862417      0.312115680030
```

In the strongest row the mean of xx, yy and zz is 0.4, so before any further broadening σ = 2758.5 eV × (0.4/300000) × 2043 Å³/(ħc = 1973.3 eV Å) = 0.381 Mb, as 1 Å² is 100 Mb. The table's scale differs from the bands' by a constant, and on theirs that row is at 7.26 eV.

With the PAW file's arbitrary constant, the hole changes the energy by (-1083.911) − (-1108.823) = 24.911 eV, and the lowest empty level is at 5.582 eV. So on the scale with that constant, which isn't the photon's energy, the transitions begin at 30.494 eV. This site stands for Cl10.

A hole in Br2's 1s shell, on a 2×2×2 mesh. The settings with the hole are below, and then the last cycles without it and with it.

```
ENCUT = 450
LREAL = Auto
NBANDS = 299
ISMEAR = 0
SIGMA = 0.03
METAGGA = R2SCAN
ICORELEVEL = 2
CLNT = 2
CLN = 1
CLL = 0
CLZ = 1
NELECT = 576.0

       N       E                     dE             d eps       ncg     rms          rms(c)
DAV:   6    -0.110882706686E+04   -0.14247E-03   -0.16020E-03  4935   0.729E-02    0.532E-02
DAV:   7    -0.110882710920E+04   -0.42340E-04   -0.10486E-04  2805   0.212E-02
   1 F= -.11088271E+04 E0= -.11088271E+04  d E =-.301030E-23
the core state eigenenergies are
  25-  1s -13385.0538  2s  -1750.5725  2p  -1547.5794  3s   -240.7134  3p   -175.3628
       3d    -66.7807

       N       E                     dE             d eps       ncg     rms          rms(c)
DAV:  15    -0.816856192400E+03   -0.88949E-04   -0.36660E-03  4800   0.865E-02    0.105E-01
DAV:  16    -0.816856203997E+03   -0.11597E-04   -0.29502E-04  4350   0.275E-02
   1 F= -.81685620E+03 E0= -.81685620E+03  d E =-.147538E-27
```

The transitions use 1440 bands on a 2×2×2 mesh, and are amplified 7e+06 times. These are VASP's rows round the strongest, with the energy in eV on its own scale and ε₂ along xx, yy and zz, cut of the off-diagonal columns, which aren't used:

```
  13323.505293884202      0.318135024614      0.374265413681      0.154323353632
  13323.529954631289      0.279453276122      0.401090217507      0.178153159206
  13323.554615378378      0.234214442103      0.384576807078      0.183113020455
  13323.579276125465      0.226772904759      0.347296125191      0.184563200286
  13323.603936872552      0.275369520752      0.306740448983      0.211241975859
  13323.628597619641      0.354060181323      0.276666890627      0.264050391501
  13323.653258366729      0.406074715110      0.279977029783      0.301828913608
  13323.677919113818      0.384447367047      0.311663883763      0.285089678699
  13323.702579860905      0.304746989596      0.329663302004      0.239011489242
  13323.727240607994      0.231429694711      0.309137542748      0.214052656081
  13323.751901355081      0.207460116950      0.266027244967      0.219284058910
  13323.776562102168      0.227109362688      0.231526713551      0.240067611984
  13323.801222849257      0.253837070462      0.222792830172      0.249537531403
```

In the strongest row the mean of xx, yy and zz is 0.329, so before any further broadening σ = 13323.7 eV × (0.329/7e+06) × 2043 Å³/(ħc = 1973.3 eV Å) = 0.0649 Mb, as 1 Å² is 100 Mb. The table's scale differs from the bands' by a constant, and on theirs that row is at 7.29 eV.

With the PAW file's arbitrary constant, the hole changes the energy by (-816.856) − (-1108.827) = 291.971 eV, and the lowest empty level is at 5.515 eV. So on the scale with that constant, which isn't the photon's energy, the transitions begin at 297.486 eV. This site stands for Br2, Br3.

A hole in Br4's 1s shell, on a 2×2×2 mesh. The settings with the hole are below, and then the last cycles without it and with it.

```
ENCUT = 450
LREAL = Auto
NBANDS = 299
ISMEAR = 0
SIGMA = 0.03
METAGGA = R2SCAN
ICORELEVEL = 2
CLNT = 2
CLN = 1
CLL = 0
CLZ = 1
NELECT = 576.0

       N       E                     dE             d eps       ncg     rms          rms(c)
DAV:   6    -0.110882718648E+04   -0.14265E-03   -0.15896E-03  4935   0.726E-02    0.532E-02
DAV:   7    -0.110882722885E+04   -0.42379E-04   -0.10282E-04  2760   0.210E-02
   1 F= -.11088272E+04 E0= -.11088272E+04  d E =-.450788E-23
the core state eigenenergies are
  25-  1s -13385.0882  2s  -1750.6027  2p  -1547.6102  3s   -240.7360  3p   -175.3852
       3d    -66.8024

       N       E                     dE             d eps       ncg     rms          rms(c)
DAV:  15    -0.816814906370E+03    0.79092E-05   -0.12964E-03  4740   0.528E-02    0.750E-02
DAV:  16    -0.816814907791E+03   -0.14209E-05   -0.11199E-04  3015   0.182E-02
   1 F= -.81681491E+03 E0= -.81681491E+03  d E =-.127397E-23
```

The transitions use 1440 bands on a 2×2×2 mesh, and are amplified 7e+06 times. These are VASP's rows round the strongest, with the energy in eV on its own scale and ε₂ along xx, yy and zz, cut of the off-diagonal columns, which aren't used:

```
  13323.465178007040      0.293228630641      0.218639929103      0.205679731020
  13323.489841195302      0.303456893254      0.258149047564      0.217445695846
  13323.514504383562      0.328766311568      0.315132645884      0.222549483078
  13323.539167571824      0.355717734943      0.341254957491      0.231843415361
  13323.563830760086      0.408542629771      0.319780949789      0.282542014745
  13323.588493948348      0.489043161497      0.282254576147      0.358157107963
  13323.613157136610      0.522993166745      0.270847430221      0.395287791917
  13323.637820324871      0.476525942155      0.288292923076      0.371635984377
  13323.662483513133      0.413439326898      0.289887227445      0.315709291778
  13323.687146701395      0.379317613816      0.250890053426      0.252297290612
  13323.711809889657      0.356327616160      0.206549017329      0.196673347592
  13323.736473077919      0.336116278201      0.203841767696      0.171613159816
  13323.761136266179      0.333072268489      0.240900224695      0.187810717488
```

In the strongest row the mean of xx, yy and zz is 0.396, so before any further broadening σ = 13323.6 eV × (0.396/7e+06) × 2043 Å³/(ħc = 1973.3 eV Å) = 0.0781 Mb, as 1 Å² is 100 Mb. The table's scale differs from the bands' by a constant, and on theirs that row is at 7.25 eV.

With the PAW file's arbitrary constant, the hole changes the energy by (-816.815) − (-1108.827) = 292.012 eV, and the lowest empty level is at 5.564 eV. So on the scale with that constant, which isn't the photon's energy, the transitions begin at 297.576 eV. This site stands for Br4, Br10.

A hole in Br6's 1s shell, on a 2×2×2 mesh. The settings with the hole are below, and then the last cycles without it and with it.

```
ENCUT = 450
LREAL = Auto
NBANDS = 299
ISMEAR = 0
SIGMA = 0.03
METAGGA = R2SCAN
ICORELEVEL = 2
CLNT = 2
CLN = 1
CLL = 0
CLZ = 1
NELECT = 576.0

       N       E                     dE             d eps       ncg     rms          rms(c)
DAV:   6    -0.110882645350E+04   -0.14225E-03   -0.15953E-03  4920   0.728E-02    0.533E-02
DAV:   7    -0.110882649594E+04   -0.42440E-04   -0.10378E-04  2760   0.211E-02
   1 F= -.11088265E+04 E0= -.11088265E+04  d E =-.285927E-23
the core state eigenenergies are
  25-  1s -13384.9402  2s  -1750.4547  2p  -1547.4622  3s   -240.5884  3p   -175.2375
       3d    -66.6548

       N       E                     dE             d eps       ncg     rms          rms(c)
DAV:  14    -0.816977152782E+03    0.11719E-04   -0.12586E-03  4740   0.597E-02    0.113E-01
DAV:  15    -0.816977171458E+03   -0.18676E-04   -0.62598E-04  4635   0.446E-02
   1 F= -.81697717E+03 E0= -.81697717E+03  d E =-.169307E-26
```

The transitions use 1440 bands on a 2×2×2 mesh, and are amplified 7e+06 times. These are VASP's rows round the strongest, with the energy in eV on its own scale and ε₂ along xx, yy and zz, cut of the off-diagonal columns, which aren't used:

```
  13323.494664050251      0.270888962757      0.185204566664      0.269663219216
  13323.519327327360      0.297276579817      0.233740075189      0.292891659666
  13323.543990604470      0.308050621071      0.309731266326      0.278990903432
  13323.568653881581      0.297323148839      0.387982929094      0.268066472134
  13323.593317158691      0.291547597415      0.446906901971      0.285897004341
  13323.617980435800      0.309926703978      0.484888534681      0.303327794621
  13323.642643712910      0.329374844620      0.488780613251      0.296047144253
  13323.667306990021      0.320917254890      0.445209057565      0.282771180620
  13323.691970267129      0.303856274323      0.380539124243      0.276596769341
  13323.716633544240      0.315411799553      0.330160932664      0.263648810562
  13323.741296821350      0.354500178110      0.300098264221      0.243165188780
  13323.765960098459      0.374353110847      0.277548911534      0.229157248501
  13323.790623375569      0.342941933610      0.256594748329      0.229038615984
```

In the strongest row the mean of xx, yy and zz is 0.371, so before any further broadening σ = 13323.6 eV × (0.371/7e+06) × 2043 Å³/(ħc = 1973.3 eV Å) = 0.0732 Mb, as 1 Å² is 100 Mb. The table's scale differs from the bands' by a constant, and on theirs that row is at 7.28 eV.

With the PAW file's arbitrary constant, the hole changes the energy by (-816.977) − (-1108.826) = 291.849 eV, and the lowest empty level is at 5.576 eV. So on the scale with that constant, which isn't the photon's energy, the transitions begin at 297.425 eV. This site stands for Br6, Br7.

A hole in Br9's 1s shell, on a 2×2×2 mesh. The settings with the hole are below, and then the last cycles without it and with it.

```
ENCUT = 450
LREAL = Auto
NBANDS = 299
ISMEAR = 0
SIGMA = 0.03
METAGGA = R2SCAN
ICORELEVEL = 2
CLNT = 2
CLN = 1
CLL = 0
CLZ = 1
NELECT = 576.0

       N       E                     dE             d eps       ncg     rms          rms(c)
DAV:   6    -0.110882678465E+04   -0.14457E-03   -0.15748E-03  4920   0.723E-02    0.530E-02
DAV:   7    -0.110882682697E+04   -0.42314E-04   -0.10061E-04  2760   0.209E-02
   1 F= -.11088268E+04 E0= -.11088268E+04  d E =-.280371E-23
the core state eigenenergies are
  25-  1s -13385.0262  2s  -1750.5399  2p  -1547.5475  3s   -240.6719  3p   -175.3211
       3d    -66.7382

       N       E                     dE             d eps       ncg     rms          rms(c)
DAV:  12    -0.816880508762E+03    0.94385E-04   -0.57623E-03  5160   0.117E-01    0.264E-01
DAV:  13    -0.816880478827E+03    0.29935E-04   -0.56079E-04  4980   0.299E-02
   1 F= -.81688048E+03 E0= -.81688048E+03  d E =-.759831E-31
```

The transitions use 1440 bands on a 2×2×2 mesh, and are amplified 7e+06 times. These are VASP's rows round the strongest, with the energy in eV on its own scale and ε₂ along xx, yy and zz, cut of the off-diagonal columns, which aren't used:

```
  13323.514793992983      0.359913559402      0.250237076003      0.299142611360
  13323.539456732244      0.412809929316      0.256106781288      0.364149595304
  13323.564119471504      0.441526943291      0.283539272824      0.395000686279
  13323.588782210765      0.441978203106      0.325653762231      0.359009839897
  13323.613444950026      0.438303867157      0.359619832244      0.307471623381
  13323.638107689287      0.442141276855      0.387318930363      0.302887213058
  13323.662770428547      0.432453386152      0.406066899415      0.343410729646
  13323.687433167808      0.387672706521      0.381647761258      0.370588542898
  13323.712095907067      0.326004981119      0.309699440310      0.342552843928
  13323.736758646328      0.287979930189      0.240883736329      0.277447341703
  13323.761421385589      0.294657417193      0.212569381165      0.217718761428
  13323.786084124849      0.333487108886      0.208731968265      0.185130142033
  13323.810746864110      0.359163806486      0.203486639288      0.177971862361
```

In the strongest row the mean of xx, yy and zz is 0.394, so before any further broadening σ = 13323.7 eV × (0.394/7e+06) × 2043 Å³/(ħc = 1973.3 eV Å) = 0.0777 Mb, as 1 Å² is 100 Mb. The table's scale differs from the bands' by a constant, and on theirs that row is at 7.30 eV.

With the PAW file's arbitrary constant, the hole changes the energy by (-816.880) − (-1108.827) = 291.946 eV, and the lowest empty level is at 5.587 eV. So on the scale with that constant, which isn't the photon's energy, the transitions begin at 297.533 eV. This site stands for Br9.

A hole in Br12's 1s shell, on a 2×2×2 mesh. The settings with the hole are below, and then the last cycles without it and with it.

```
ENCUT = 450
LREAL = Auto
NBANDS = 299
ISMEAR = 0
SIGMA = 0.03
METAGGA = R2SCAN
ICORELEVEL = 2
CLNT = 2
CLN = 1
CLL = 0
CLZ = 1
NELECT = 576.0

       N       E                     dE             d eps       ncg     rms          rms(c)
DAV:   6    -0.110882696927E+04   -0.14040E-03   -0.15872E-03  4920   0.725E-02    0.533E-02
DAV:   7    -0.110882701127E+04   -0.41997E-04   -0.10410E-04  2760   0.211E-02
   1 F= -.11088270E+04 E0= -.11088270E+04  d E =-.328275E-23
the core state eigenenergies are
  25-  1s -13385.0190  2s  -1750.5335  2p  -1547.5410  3s   -240.6670  3p   -175.3162
       3d    -66.7334

       N       E                     dE             d eps       ncg     rms          rms(c)
DAV:  15    -0.816894461859E+03    0.44292E-04   -0.29884E-03  4785   0.790E-02    0.686E-02
DAV:  16    -0.816894482370E+03   -0.20511E-04   -0.25016E-04  4080   0.252E-02
   1 F= -.81689448E+03 E0= -.81689448E+03  d E =-.100559E-28
```

The transitions use 1440 bands on a 2×2×2 mesh, and are amplified 7e+06 times. These are VASP's rows round the strongest, with the energy in eV on its own scale and ε₂ along xx, yy and zz, cut of the off-diagonal columns, which aren't used:

```
  13323.375887139109      0.192457568304      0.254538490172      0.231941099004
  13323.400548682397      0.185335259731      0.215308251033      0.238838800964
  13323.425210225683      0.189647776502      0.190650036651      0.222597016242
  13323.449871768971      0.223142706906      0.205703263510      0.201824041023
  13323.474533312257      0.287068800112      0.258870213194      0.202431724544
  13323.499194855545      0.348197136432      0.314404803992      0.221622284943
  13323.523856398831      0.376237889311      0.333915331116      0.233753082017
  13323.548517942119      0.371698582849      0.312045840318      0.224343092986
  13323.573179485405      0.360801603890      0.274696416423      0.208903242528
  13323.597841028693      0.364949499041      0.262305782313      0.207160059584
  13323.622502571980      0.373550848977      0.290043759446      0.211114457068
  13323.647164115268      0.359476685561      0.325303722182      0.199847928290
  13323.671825658555      0.312021066234      0.336920456110      0.175773108389
```

In the strongest row the mean of xx, yy and zz is 0.315, so before any further broadening σ = 13323.5 eV × (0.315/7e+06) × 2043 Å³/(ħc = 1973.3 eV Å) = 0.062 Mb, as 1 Å² is 100 Mb. The table's scale differs from the bands' by a constant, and on theirs that row is at 7.17 eV.

With the PAW file's arbitrary constant, the hole changes the energy by (-816.894) − (-1108.827) = 291.933 eV, and the lowest empty level is at 5.542 eV. So on the scale with that constant, which isn't the photon's energy, the transitions begin at 297.475 eV. This site stands for Br1, Br5, Br8, Br11, Br12.

A hole in Sr1's 1s shell, on a 2×2×2 mesh. The settings with the hole are below, and then the last cycles without it and with it.

```
ENCUT = 450
LREAL = Auto
NBANDS = 299
ISMEAR = 0
SIGMA = 0.03
METAGGA = R2SCAN
ICORELEVEL = 2
CLNT = 3
CLN = 1
CLL = 0
CLZ = 1
NELECT = 576.0

       N       E                     dE             d eps       ncg     rms          rms(c)
DAV:   6    -0.111354095188E+04   -0.59685E-04   -0.13733E-03  4875   0.660E-02    0.677E-02
DAV:   7    -0.111354098877E+04   -0.36888E-04   -0.11050E-04  2760   0.216E-02
   1 F= -.11135410E+04 E0= -.11135410E+04  d E =-.234023E-23
the core state eigenenergies are
  49-  1s -16012.5308  2s  -2179.3873  2p  -1940.5887  3s   -338.7993  3p   -260.4497
       3d   -130.7064

       N       E                     dE             d eps       ncg     rms          rms(c)
DAV:   4    -0.856252564692E+03   -0.10552E-04   -0.17479E-05  2760   0.967E-03    0.468E-02
DAV:   5    -0.856252563822E+03    0.87052E-06   -0.61479E-06  2760   0.427E-03
   1 F= -.85625256E+03 E0= -.85625256E+03  d E =-.440783E-23
```

The transitions use 1440 bands on a 2×2×2 mesh, and are amplified 1e+07 times. These are VASP's rows round the strongest, with the energy in eV on its own scale and ε₂ along xx, yy and zz, cut of the off-diagonal columns, which aren't used:

```
  15943.740888713743      0.287082480808      0.246955482601      0.318691894526
  15943.765773096196      0.239746197790      0.261261871046      0.244173879078
  15943.790657478648      0.256814800615      0.375710559905      0.184037440792
  15943.815541861100      0.325335747690      0.579216850740      0.173757107641
  15943.840426243554      0.406981333702      0.752849989855      0.208671572813
  15943.865310626006      0.468078236786      0.798051384960      0.283994846746
  15943.890195008460      0.474635573165      0.714157061557      0.379578511266
  15943.915079390912      0.406821326625      0.537975276023      0.453992740448
  15943.939963773366      0.337288318857      0.356805985643      0.517524649881
  15943.964848155818      0.332413701611      0.271771476504      0.625495195859
  15943.989732538270      0.340291626062      0.285677961460      0.745291812414
  15944.014616920724      0.302423305912      0.314943051540      0.750134350163
  15944.039501303176      0.245374445736      0.300057328275      0.599811305670
```

In the strongest row the mean of xx, yy and zz is 0.523, so before any further broadening σ = 15943.9 eV × (0.523/1e+07) × 2043 Å³/(ħc = 1973.3 eV Å) = 0.0863 Mb, as 1 Å² is 100 Mb. The table's scale differs from the bands' by a constant, and on theirs that row is at 9.82 eV.

With the PAW file's arbitrary constant, the hole changes the energy by (-856.253) − (-1113.541) = 257.288 eV, and the lowest empty level is at 4.088 eV. So on the scale with that constant, which isn't the photon's energy, the transitions begin at 261.377 eV. This site stands for Sr1, Sr2, Sr3, Sr4, Sr5, Sr6, Sr7, Sr8.

A hole in Ba2's 1s shell, on a 2×2×2 mesh. The settings with the hole are below, and then the last cycles without it and with it.

```
ENCUT = 450
LREAL = Auto
NBANDS = 299
ISMEAR = 0
SIGMA = 0.03
METAGGA = R2SCAN
ICORELEVEL = 2
CLNT = 4
CLN = 1
CLL = 0
CLZ = 1
NELECT = 576.0

       N       E                     dE             d eps       ncg     rms          rms(c)
DAV:   7    -0.111024543090E+04   -0.83065E-04   -0.50289E-04  5085   0.570E-02    0.340E-02
DAV:   8    -0.111024544542E+04   -0.14528E-04   -0.45699E-05  2760   0.239E-02
   1 F= -.11102454E+04 E0= -.11102454E+04  d E =-.494643E-22
the core state eigenenergies are
  65-  1s -37377.6796  2s  -5930.0889  2p  -5323.5417  3s  -1257.3329  3p  -1061.7157
       3d   -777.9845  4s   -245.4373  4p   -181.7280  4d    -88.6976

       N       E                     dE             d eps       ncg     rms          rms(c)
DAV: 120    -0.536135887539E+03   -0.11297E-03   -0.21994E-04  3780   0.468E-02    0.389E-01
DAV: 121    -0.536135889340E+03   -0.18015E-05   -0.10913E-04  2805   0.252E-02
   1 F= -.53613589E+03 E0= -.53613589E+03  d E =-.241293E-16
```

The transitions use 1440 bands on a 2×2×2 mesh, and are amplified 5e+07 times. These are VASP's rows round the strongest, with the energy in eV on its own scale and ε₂ along xx, yy and zz, cut of the off-diagonal columns, which aren't used:

```
  37259.902665171205      0.182174746460      0.126678034388      0.188848566083
  37259.927495480581      0.177281569658      0.114301308550      0.232776636233
  37259.952325789949      0.169966650618      0.118548592851      0.273737515992
  37259.977156099325      0.155921221986      0.144925265089      0.277860067885
  37260.001986408701      0.156186078323      0.192228565262      0.242758123421
  37260.026816718069      0.176723282564      0.244169781162      0.197076389670
  37260.051647027445      0.194749464646      0.268741656190      0.169016550784
  37260.076477336814      0.186171792178      0.252133057029      0.156142904062
  37260.101307646190      0.152656638808      0.208259379180      0.143104241984
  37260.126137955558      0.120805273848      0.162753802545      0.131680268593
  37260.150968264934      0.113909036588      0.142280437234      0.128488282642
  37260.175798574310      0.124466132487      0.153182101474      0.126961198076
  37260.200628883678      0.128642528006      0.174247965741      0.123915302992
```

In the strongest row the mean of xx, yy and zz is 0.211, so before any further broadening σ = 37260.1 eV × (0.211/5e+07) × 2043 Å³/(ħc = 1973.3 eV Å) = 0.0163 Mb, as 1 Å² is 100 Mb. The table's scale differs from the bands' by a constant, and on theirs that row is at 11.46 eV.

With the PAW file's arbitrary constant, the hole changes the energy by (-536.136) − (-1110.245) = 574.110 eV, and the lowest empty level is at 1.264 eV. So on the scale with that constant, which isn't the photon's energy, the transitions begin at 575.373 eV. This site stands for Ba1, Ba2, Ba3, Ba4.

### SrBrCl, a competing phase

Within 0.02 Å its space group is Pnma, and its cell of 12 atoms has these vectors in Å, which fix x, y and z: a₁ = (0.0000, -4.5579, 0.0000); a₂ = (-7.8391, 0.0000, 0.0000); a₃ = (0.0000, 0.0000, -9.0970). Each atom's number in VASP's tables for this cell (a supercell has its own), its site and its fractional coordinates are:

(This output is printed above, under “NMR shieldings of BaSr2Br3Cl3, polymorph F1”.)

(This table is printed above, under “NMR shieldings of BaSr2Br3Cl3, polymorph F1”.)

Its holes are made in a supercell of 48 atoms, in which a hole's images lie at least 12.0 Å away. The electron leaves the cell, whose charge a uniform background cancels.

With this electronic permittivity, from r²SCAN for independent particles, the images' energy is 0.540 eV.

(This output is printed above, under “Core-level photoemission of BaSr2Br3Cl3, polymorph F1”.)

A hole in Cl1's 1s shell, on a 2×2×2 mesh. The settings with the hole are below, and then the last cycles without it and with it.

```
ENCUT = 450
LREAL = Auto
NBANDS = 200
ISMEAR = 0
SIGMA = 0.03
METAGGA = R2SCAN
ICORELEVEL = 2
CLNT = 1
CLN = 1
CLL = 0
CLZ = 1
NELECT = 384.0

       N       E                     dE             d eps       ncg     rms          rms(c)
DAV:   6    -0.677592218601E+03   -0.10248E-03   -0.69452E-04  2685   0.569E-02    0.359E-02
DAV:   7    -0.677592236681E+03   -0.18080E-04   -0.34049E-05  1770   0.166E-02
   1 F= -.67759224E+03 E0= -.67759224E+03  d E =-.276267E-17
the core state eigenenergies are
   1-  1s  -2775.3545  2s   -253.4485  2p   -192.3325

       N       E                     dE             d eps       ncg     rms          rms(c)
DAV:  12    -0.652852694357E+03   -0.16305E-05   -0.86755E-04  2790   0.578E-02    0.127E-01
DAV:  13    -0.652852686230E+03    0.81273E-05   -0.13587E-04  2400   0.264E-02
   1 F= -.65285269E+03 E0= -.65285269E+03  d E =-.267406E-35
```

The transitions use 960 bands on a 3×3×3 mesh, and are amplified 300000 times. These are VASP's rows round the strongest, with the energy in eV on its own scale and ε₂ along xx, yy and zz, cut of the off-diagonal columns, which aren't used:

```
   2758.731096460479      0.289302636356      0.569583744690      0.291936038552
   2758.755181301573      0.237100656201      0.545899051174      0.347501380769
   2758.779266142667      0.236141064337      0.511927532474      0.404326408185
   2758.803350983761      0.282183286834      0.505093874953      0.499174668525
   2758.827435824855      0.352902816334      0.526576242282      0.637934965469
   2758.851520665949      0.413370101151      0.552061924958      0.743041625319
   2758.875605507043      0.439526505486      0.570541246876      0.755658984252
   2758.899690348137      0.440906584010      0.589880794278      0.684116807693
   2758.923775189231      0.442025077132      0.614050715346      0.579786591324
   2758.947860030326      0.456573323595      0.629203312125      0.502277820495
   2758.971944871420      0.477704847759      0.609300182415      0.471800234629
   2758.996029712514      0.485391275272      0.546509744958      0.468137376436
   2759.020114553608      0.482817916217      0.467362502299      0.473231901007
```

In the strongest row the mean of xx, yy and zz is 0.589, so before any further broadening σ = 2758.9 eV × (0.589/300000) × 1300 Å³/(ħc = 1973.3 eV Å) = 0.357 Mb, as 1 Å² is 100 Mb. The table's scale differs from the bands' by a constant, and on theirs that row is at 7.66 eV.

With the PAW file's arbitrary constant, the hole changes the energy by (-652.853) − (-677.592) = 24.740 eV, and the lowest empty level is at 5.844 eV. So on the scale with that constant, which isn't the photon's energy, the transitions begin at 30.583 eV. This site stands for Cl1.

A hole in Br1's 1s shell, on a 2×2×2 mesh. The settings with the hole are below, and then the last cycles without it and with it.

```
ENCUT = 450
LREAL = Auto
NBANDS = 200
ISMEAR = 0
SIGMA = 0.03
METAGGA = R2SCAN
ICORELEVEL = 2
CLNT = 2
CLN = 1
CLL = 0
CLZ = 1
NELECT = 384.0

       N       E                     dE             d eps       ncg     rms          rms(c)
DAV:   6    -0.677596395076E+03   -0.10008E-03   -0.70087E-04  2640   0.571E-02    0.358E-02
DAV:   7    -0.677596413877E+03   -0.18800E-04   -0.34797E-05  1800   0.165E-02
   1 F= -.67759641E+03 E0= -.67759641E+03  d E =-.258773E-17
the core state eigenenergies are
  17-  1s -13384.8827  2s  -1750.3996  2p  -1547.4068  3s   -240.5378  3p   -175.1871
       3d    -66.6047

       N       E                     dE             d eps       ncg     rms          rms(c)
DAV:  11    -0.385867799909E+03   -0.28907E-03   -0.17517E-03  3015   0.801E-02    0.193E-01
DAV:  12    -0.385867788872E+03    0.11037E-04   -0.24667E-04  2505   0.326E-02
   1 F= -.38586779E+03 E0= -.38586779E+03  d E =-.174474E-15
```

The transitions use 960 bands on a 3×3×3 mesh, and are amplified 7e+06 times. These are VASP's rows round the strongest, with the energy in eV on its own scale and ε₂ along xx, yy and zz, cut of the off-diagonal columns, which aren't used:

```
  13323.808532373212      0.420597283117      0.512755893540      0.219201442823
  13323.833211434701      0.440762294267      0.468034992280      0.236053406310
  13323.857890496191      0.510915070820      0.404452954040      0.285553104417
  13323.882569557680      0.575154335175      0.395593848435      0.360522336090
  13323.907248619169      0.575905739094      0.458691309701      0.457070480179
  13323.931927680658      0.559280437130      0.523705532868      0.553748523271
  13323.956606742147      0.560063217033      0.510123635735      0.579893018385
  13323.981285803637      0.538706871308      0.420075786908      0.513832537327
  13324.005964865126      0.512799125255      0.326718445230      0.451836492968
  13324.030643926615      0.534848926219      0.295373482834      0.467773854124
  13324.055322988104      0.562051212476      0.323206998539      0.508335111732
  13324.080002049594      0.549093133383      0.360816269874      0.498577753599
  13324.104681111081      0.546955510983      0.370152193562      0.441753917625
```

In the strongest row the mean of xx, yy and zz is 0.55, so before any further broadening σ = 13324.0 eV × (0.55/7e+06) × 1300 Å³/(ħc = 1973.3 eV Å) = 0.069 Mb, as 1 Å² is 100 Mb. The table's scale differs from the bands' by a constant, and on theirs that row is at 7.60 eV.

With the PAW file's arbitrary constant, the hole changes the energy by (-385.868) − (-677.596) = 291.729 eV, and the lowest empty level is at 5.866 eV. So on the scale with that constant, which isn't the photon's energy, the transitions begin at 297.595 eV. This site stands for Br1.

A hole in Sr1's 1s shell, on a 2×2×2 mesh. The settings with the hole are below, and then the last cycles without it and with it.

```
ENCUT = 450
LREAL = Auto
NBANDS = 200
ISMEAR = 0
SIGMA = 0.03
METAGGA = R2SCAN
ICORELEVEL = 2
CLNT = 3
CLN = 1
CLL = 0
CLZ = 1
NELECT = 384.0

       N       E                     dE             d eps       ncg     rms          rms(c)
DAV:   6    -0.682311239742E+03   -0.49444E-04   -0.49214E-04  2595   0.487E-02    0.522E-02
DAV:   7    -0.682311257429E+03   -0.17687E-04   -0.44243E-05  1710   0.178E-02
   1 F= -.68231126E+03 E0= -.68231126E+03  d E =-.316326E-15
the core state eigenenergies are
  33-  1s -16012.2503  2s  -2179.1086  2p  -1940.3096  3s   -338.5254  3p   -260.1759
       3d   -130.4326

       N       E                     dE             d eps       ncg     rms          rms(c)
DAV:   4    -0.425391088174E+03    0.23510E-04   -0.57469E-06  1530   0.572E-03    0.186E-02
DAV:   5    -0.425391094576E+03   -0.64026E-05   -0.18971E-06  1530   0.307E-03
   1 F= -.42539109E+03 E0= -.42539109E+03  d E =-.741048E-20
```

The transitions use 960 bands on a 3×3×3 mesh, and are amplified 1e+07 times. These are VASP's rows round the strongest, with the energy in eV on its own scale and ε₂ along xx, yy and zz, cut of the off-diagonal columns, which aren't used:

```
  15944.441999148297      0.468645102033      0.595625186452      0.811490943240
  15944.466897119428      0.365953151197      0.773892106565      0.771265622925
  15944.491795090558      0.273308610846      0.830512134365      0.679415631832
  15944.516693061691      0.206406625107      0.758062631616      0.620630906739
  15944.541591032821      0.206206369317      0.751420956813      0.622532443479
  15944.566489003952      0.279645074361      0.894079836201      0.616834685368
  15944.591386975082      0.368439639100      1.013525476724      0.565949000222
  15944.616284946213      0.402462628263      0.941169196472      0.491471777600
  15944.641182917345      0.408889887439      0.742074964639      0.448661110872
  15944.666080888475      0.440632813400      0.581660867344      0.470097114530
  15944.690978859606      0.438417665682      0.500531791480      0.497081587477
  15944.715876830736      0.356582666972      0.482311684885      0.476375442046
  15944.740774801867      0.279201742486      0.502046818493      0.431622470897
```

In the strongest row the mean of xx, yy and zz is 0.649, so before any further broadening σ = 15944.6 eV × (0.649/1e+07) × 1300 Å³/(ħc = 1973.3 eV Å) = 0.0682 Mb, as 1 Å² is 100 Mb. The table's scale differs from the bands' by a constant, and on theirs that row is at 10.52 eV.

With the PAW file's arbitrary constant, the hole changes the energy by (-425.391) − (-682.311) = 256.920 eV, and the lowest empty level is at 4.492 eV. So on the scale with that constant, which isn't the photon's energy, the transitions begin at 261.413 eV. This site stands for Sr1.

### BaBrCl, a competing phase

Within 0.02 Å its space group is Pnma, and its cell of 12 atoms has these vectors in Å, which fix x, y and z: a₁ = (0.0000, -4.8006, 0.0000); a₂ = (-8.1355, 0.0000, 0.0000); a₃ = (0.0000, 0.0000, -9.4867). Each atom's number in VASP's tables for this cell (a supercell has its own), its site and its fractional coordinates are:

(This output is printed above, under “NMR shieldings of BaSr2Br3Cl3, polymorph F1”.)

(This table is printed above, under “NMR shieldings of BaSr2Br3Cl3, polymorph F1”.)

Its holes are made in a supercell of 48 atoms, in which a hole's images lie at least 12.5 Å away. The electron leaves the cell, whose charge a uniform background cancels.

With this electronic permittivity, from r²SCAN for independent particles, the images' energy is 0.517 eV.

(This output is printed above, under “Core-level photoemission of BaSr2Br3Cl3, polymorph F1”.)

A hole in Cl1's 1s shell, on a 2×2×2 mesh. The settings with the hole are below, and then the last cycles without it and with it.

```
ENCUT = 450
LREAL = Auto
NBANDS = 200
ISMEAR = 0
SIGMA = 0.03
METAGGA = R2SCAN
ICORELEVEL = 2
CLNT = 1
CLN = 1
CLL = 0
CLZ = 1
NELECT = 384.0

       N       E                     dE             d eps       ncg     rms          rms(c)
DAV:   6    -0.863407706182E+03   -0.22363E-03   -0.95334E-04  2925   0.606E-02    0.347E-02
DAV:   7    -0.863407707143E+03   -0.96103E-06   -0.62716E-05  1710   0.174E-02
   1 F= -.86340771E+03 E0= -.86340771E+03  d E =-.581170E-26
the core state eigenenergies are
   1-  1s  -2775.7108  2s   -253.7977  2p   -192.6823

       N       E                     dE             d eps       ncg     rms          rms(c)
DAV:  12    -0.838336672506E+03    0.72511E-04   -0.71902E-04  2760   0.549E-02    0.158E-01
DAV:  13    -0.838336672435E+03    0.70671E-07   -0.17297E-04  2415   0.226E-02
   1 F= -.83833667E+03 E0= -.83833667E+03  d E =-.611338E-22
```

The transitions use 1020 bands on a 3×3×3 mesh, and are amplified 300000 times. These are VASP's rows round the strongest, with the energy in eV on its own scale and ε₂ along xx, yy and zz, cut of the off-diagonal columns, which aren't used:

```
   2757.989009942906      0.299722781587      0.481712675529      0.426913443861
   2758.012374511801      0.275843292323      0.443863915750      0.429363343589
   2758.035739080696      0.238832827737      0.402160578428      0.412328854199
   2758.059103649592      0.219279459604      0.416840307790      0.388221616004
   2758.082468218487      0.243343307053      0.516495567311      0.395675768980
   2758.105832787382      0.291819835186      0.634196390193      0.426053828390
   2758.129197356277      0.320117269216      0.644502212959      0.417417957134
   2758.152561925172      0.321397014267      0.531231185915      0.351689127551
   2758.175926494068      0.324837031930      0.408486495447      0.282419870819
   2758.199291062963      0.345462685235      0.348637462247      0.250507459274
   2758.222655631858      0.376181375357      0.324545316202      0.238634891159
   2758.246020200754      0.406626507727      0.297378448224      0.222442252499
   2758.269384769649      0.417867553036      0.265460670223      0.213750019306
```

In the strongest row the mean of xx, yy and zz is 0.461, so before any further broadening σ = 2758.1 eV × (0.461/300000) × 1482 Å³/(ħc = 1973.3 eV Å) = 0.318 Mb, as 1 Å² is 100 Mb. The table's scale differs from the bands' by a constant, and on theirs that row is at 6.91 eV.

With the PAW file's arbitrary constant, the hole changes the energy by (-838.337) − (-863.408) = 25.071 eV, and the lowest empty level is at 5.093 eV. So on the scale with that constant, which isn't the photon's energy, the transitions begin at 30.165 eV. This site stands for Cl1.

A hole in Br1's 1s shell, on a 2×2×2 mesh. The settings with the hole are below, and then the last cycles without it and with it.

```
ENCUT = 450
LREAL = Auto
NBANDS = 200
ISMEAR = 0
SIGMA = 0.03
METAGGA = R2SCAN
ICORELEVEL = 2
CLNT = 2
CLN = 1
CLL = 0
CLZ = 1
NELECT = 384.0

       N       E                     dE             d eps       ncg     rms          rms(c)
DAV:   6    -0.863411837431E+03   -0.22452E-03   -0.96107E-04  2910   0.608E-02    0.343E-02
DAV:   7    -0.863411838116E+03   -0.68458E-06   -0.64368E-05  1710   0.177E-02
   1 F= -.86341184E+03 E0= -.86341184E+03  d E =-.365459E-26
the core state eigenenergies are
  17-  1s -13385.2877  2s  -1750.8006  2p  -1547.8084  3s   -240.9306  3p   -175.5797
       3d    -66.9966

       N       E                     dE             d eps       ncg     rms          rms(c)
DAV:  12    -0.571272600532E+03    0.39863E-03   -0.52259E-04  2460   0.349E-02    0.208E-01
DAV:  13    -0.571272565775E+03    0.34757E-04   -0.38456E-04  2145   0.324E-02
   1 F= -.57127257E+03 E0= -.57127257E+03  d E =-.111606E-11
```

The transitions use 1020 bands on a 3×3×3 mesh, and are amplified 7e+06 times. These are VASP's rows round the strongest, with the energy in eV on its own scale and ε₂ along xx, yy and zz, cut of the off-diagonal columns, which aren't used:

```
  13323.118190174548      0.530184606910      0.272911804853      0.372355973390
  13323.142681830708      0.478426116945      0.252942088786      0.400654612096
  13323.167173486869      0.419766554548      0.248191917396      0.424167240892
  13323.191665143029      0.392526569025      0.265561505142      0.446862549787
  13323.216156799190      0.391532524505      0.305419252845      0.449981136521
  13323.240648455350      0.403906465522      0.346942564968      0.450009185685
  13323.265140111511      0.402895588320      0.353986053549      0.467954680340
  13323.289631767671      0.358117045731      0.309473671803      0.475030168732
  13323.314123423832      0.285639289006      0.244456474435      0.449971559461
  13323.338615079992      0.227148294021      0.199868817564      0.415287102276
  13323.363106736153      0.200836700157      0.187708497678      0.381272270933
  13323.387598392314      0.216689420351      0.202844141940      0.338007875992
  13323.412090048474      0.276730113709      0.230332029747      0.291789875359
```

In the strongest row the mean of xx, yy and zz is 0.408, so before any further broadening σ = 13323.3 eV × (0.408/7e+06) × 1482 Å³/(ħc = 1973.3 eV Å) = 0.0584 Mb, as 1 Å² is 100 Mb. The table's scale differs from the bands' by a constant, and on theirs that row is at 6.91 eV.

With the PAW file's arbitrary constant, the hole changes the energy by (-571.273) − (-863.412) = 292.139 eV, and the lowest empty level is at 5.109 eV. So on the scale with that constant, which isn't the photon's energy, the transitions begin at 297.249 eV. This site stands for Br1.

A hole in Ba1's 1s shell, on a 2×2×2 mesh. The settings with the hole are below, and then the last cycles without it and with it.

```
ENCUT = 450
LREAL = Auto
NBANDS = 200
ISMEAR = 0
SIGMA = 0.03
METAGGA = R2SCAN
ICORELEVEL = 2
CLNT = 3
CLN = 1
CLL = 0
CLZ = 1
NELECT = 384.0

       N       E                     dE             d eps       ncg     rms          rms(c)
DAV:   6    -0.864821571438E+03   -0.13619E-03   -0.25670E-03  3210   0.100E-01    0.438E-02
DAV:   7    -0.864821577147E+03   -0.57096E-05   -0.13937E-04  2205   0.353E-02
   1 F= -.86482158E+03 E0= -.86482158E+03  d E =-.129617E-23
the core state eigenenergies are
  33-  1s -37378.1012  2s  -5930.5086  2p  -5323.9618  3s  -1257.7474  3p  -1062.1302
       3d   -778.3997  4s   -245.8422  4p   -182.1318  4d    -89.0994

       N       E                     dE             d eps       ncg     rms          rms(c)
DAV:   4    -0.290311074039E+03    0.10942E-05   -0.62170E-06  1650   0.141E-02    0.387E-02
DAV:   5    -0.290311075301E+03   -0.12618E-05   -0.45250E-06  1605   0.491E-03
   1 F= -.29031108E+03 E0= -.29031108E+03  d E =-.231400E-27
```

The transitions use 1020 bands on a 3×3×3 mesh, and are amplified 5e+07 times. These are VASP's rows round the strongest, with the energy in eV on its own scale and ε₂ along xx, yy and zz, cut of the off-diagonal columns, which aren't used:

```
  37258.315264441029      0.238369186971      0.150119963619      0.117681968199
  37258.340084530551      0.222409725790      0.158195499083      0.143497792807
  37258.364904620074      0.270694763783      0.204591458148      0.206393127766
  37258.389724709588      0.335725874954      0.253631424261      0.258862890647
  37258.414544799110      0.355776841930      0.283128603043      0.286452765891
  37258.439364888633      0.343626296924      0.315009574639      0.321908700558
  37258.464184978155      0.340326605284      0.334768992269      0.363008531047
  37258.489005067677      0.347320072283      0.301227543668      0.362815653130
  37258.513825157199      0.359064499036      0.234661057246      0.318189896728
  37258.538645246721      0.388074999708      0.190385476873      0.275131035120
  37258.563465336243      0.442162811527      0.178604075310      0.247166040139
  37258.588285425765      0.494916445882      0.178249247266      0.229188591533
  37258.613105515287      0.483200375380      0.177198284281      0.246573743900
```

In the strongest row the mean of xx, yy and zz is 0.346, so before any further broadening σ = 37258.5 eV × (0.346/5e+07) × 1482 Å³/(ħc = 1973.3 eV Å) = 0.0194 Mb, as 1 Å² is 100 Mb. The table's scale differs from the bands' by a constant, and on theirs that row is at 9.87 eV.

With the PAW file's arbitrary constant, the hole changes the energy by (-290.311) − (-864.822) = 574.511 eV, and the lowest empty level is at 0.930 eV. So on the scale with that constant, which isn't the photon's energy, the transitions begin at 575.441 eV. This site stands for Ba1.

### The spectra

Each is the mean over directions and sites, broadened by a Gaussian of 0.7 eV and a Lorentzian of 0.4 eV. Energies are counted from where the reference's curve first reaches half its greatest height. Two crystals' maxima need not be the same features. So the reference's whole curve is moved, in steps of 0.01 eV up to 4 either way, and scaled, until it fits the other best by least squares, leaving out the last 4 eV. The misfit is the root mean square of what is left, as a share of the curve's own, and the shift is given only where that is under 15%. Transitions are kept up to 20 eV above the lowest empty level, or until bands run out, so an edge with weak low states ends soon after its main peak. A charged cell's images would raise a tightly bound final state by their energy and lower a free one by as much, so they aren't corrected for. The error bar is the largest of the difference between two crystals' image energies, the fit's own uncertainty, taken as half the range of shifts whose misfit is within a tenth of the best, and the spectra's step of 0.05 eV. In F1-22 these sites' edges stand in for their element's other sites: Cl1, Cl3, Cl4, Cl5 and Cl10 (of 12 sites); Br2, Br4, Br6, Br9 and Br12 (of 12 sites); Sr1 (of 8 sites); Ba2 (of 4 sites).

#### Cl

The curves' zero, the half height of SrBrCl's, lies at 31.70 eV on the scale with the file's constant. The cross-sections are in Mb per atom.

| Energy (eV) | BaSr2Br3Cl3 (F1) | SrBrCl | BaBrCl |
| --- | --- | --- | --- |
| -4.55 | 0.000996 | 0.000856 | 0.00112 |
| -4.30 | 0.00117 | 0.00102 | 0.00129 |
| -4.05 | 0.00135 | 0.0012 | 0.00149 |
| -3.80 | 0.00156 | 0.00139 | 0.00171 |
| -3.55 | 0.00181 | 0.00161 | 0.00198 |
| -3.30 | 0.00212 | 0.00188 | 0.00232 |
| -3.05 | 0.00248 | 0.0022 | 0.00278 |
| -2.80 | 0.00293 | 0.00257 | 0.00337 |
| -2.55 | 0.00352 | 0.00304 | 0.00414 |
| -2.30 | 0.0043 | 0.00364 | 0.00523 |
| -2.05 | 0.0054 | 0.00444 | 0.0069 |
| -1.80 | 0.00706 | 0.00555 | 0.00975 |
| -1.55 | 0.00988 | 0.00726 | 0.0152 |
| -1.30 | 0.0152 | 0.0101 | 0.0257 |
| -1.05 | 0.0254 | 0.0155 | 0.0446 |
| -0.80 | 0.0432 | 0.0256 | 0.0729 |
| -0.55 | 0.0698 | 0.0434 | 0.108 |
| -0.30 | 0.104 | 0.0704 | 0.145 |
| -0.05 | 0.143 | 0.105 | 0.175 |
| +0.20 | 0.18 | 0.145 | 0.191 |
| +0.45 | 0.205 | 0.186 | 0.19 |
| +0.70 | 0.209 | 0.217 | 0.171 |
| +0.95 | 0.193 | 0.223 | 0.142 |
| +1.20 | 0.166 | 0.203 | 0.114 |
| +1.45 | 0.137 | 0.17 | 0.092 |
| +1.70 | 0.115 | 0.14 | 0.0768 |
| +1.95 | 0.101 | 0.121 | 0.0685 |
| +2.20 | 0.0944 | 0.111 | 0.0688 |
| +2.45 | 0.0918 | 0.105 | 0.0789 |
| +2.70 | 0.0903 | 0.1 | 0.0936 |
| +2.95 | 0.0897 | 0.0944 | 0.103 |
| +3.20 | 0.0922 | 0.0904 | 0.105 |
| +3.45 | 0.0978 | 0.0916 | 0.105 |
| +3.70 | 0.105 | 0.0966 | 0.108 |
| +3.95 | 0.112 | 0.104 | 0.113 |
| +4.20 | 0.122 | 0.117 | 0.12 |
| +4.45 | 0.132 | 0.131 | 0.128 |
| +4.70 | 0.137 | 0.141 | 0.13 |
| +4.95 | 0.136 | 0.142 | 0.126 |
| +5.20 | 0.129 | 0.138 | 0.118 |
| +5.45 | 0.12 | 0.13 | 0.109 |
| +5.70 | 0.11 | 0.121 | 0.0995 |
| +5.95 | 0.101 | 0.11 | 0.0905 |
| +6.20 | 0.0915 | 0.101 | 0.0813 |
| +6.45 | 0.0825 | 0.0911 | 0.0724 |
| +6.70 | 0.0742 | 0.0828 | 0.0661 |
| +6.95 | 0.0679 | 0.0762 | 0.0638 |
| +7.20 | 0.0638 | 0.0703 | 0.064 |
| +7.45 | 0.0612 | 0.0646 | 0.0632 |
| +7.70 | 0.0595 | 0.0592 | 0.0612 |
| +7.95 | 0.0583 | 0.0555 | 0.06 |
| +8.20 | 0.0573 | 0.0545 | 0.0592 |
| +8.45 | 0.0563 | 0.0551 | 0.0578 |
| +8.70 | 0.0553 | 0.0557 | 0.0561 |
| +8.95 | 0.0545 | 0.0554 | 0.0554 |
| +9.20 | 0.0542 | 0.0539 | 0.0559 |
| +9.45 | 0.0546 | 0.053 | 0.0569 |
| +9.70 | 0.0556 | 0.0537 | 0.0585 |
| +9.95 | 0.0572 | 0.0553 | 0.0605 |
| +10.20 | 0.0586 | 0.0561 | 0.063 |
| +10.45 | 0.059 | 0.0553 | 0.067 |
| +10.70 | 0.059 | 0.0535 | 0.073 |
| +10.95 | 0.0603 | 0.0526 | 0.0805 |
| +11.20 | 0.0649 | 0.0548 | 0.0886 |
| +11.45 | 0.073 | 0.0605 | 0.0973 |
| +11.70 | 0.0832 | 0.0682 | 0.106 |
| +11.95 | 0.0932 | 0.0766 | 0.113 |
| +12.20 | 0.101 | 0.0848 | 0.116 |
| +12.45 | 0.105 | 0.0921 | 0.115 |
| +12.70 | 0.105 | 0.098 | 0.114 |
| +12.95 | 0.104 | 0.102 | 0.115 |
| +13.20 | 0.105 | 0.104 | 0.115 |
| +13.45 | 0.109 | 0.104 | 0.114 |
| +13.70 | 0.112 | 0.105 | 0.113 |
| +13.95 | 0.113 | 0.105 | 0.112 |
| +14.20 | 0.111 | 0.105 | 0.114 |
| +14.45 | 0.109 | 0.106 | 0.117 |
| +14.70 | 0.109 | 0.108 | 0.12 |
| +14.95 | 0.111 | 0.109 | 0.121 |
| +15.20 | 0.114 | 0.111 | 0.121 |
| +15.45 | 0.117 | 0.114 | 0.119 |
| +15.70 | 0.12 | 0.118 | 0.116 |
| +15.95 | 0.12 | 0.121 | 0.112 |
| +16.20 | 0.118 | 0.12 | 0.11 |
| +16.45 | 0.114 | 0.117 | 0.11 |
| +16.70 | 0.111 | 0.113 | 0.11 |
| +16.95 | 0.109 | 0.11 | 0.111 |
| +17.20 | 0.108 | 0.11 | 0.113 |
| +17.45 | 0.108 | 0.11 |  |
| +17.70 |  | 0.108 |  |

#### Br

The curves' zero, the half height of SrBrCl's, lies at 298.46 eV on the scale with the file's constant. The cross-sections are in Mb per atom.

| Energy (eV) | BaSr2Br3Cl3 (F1) | SrBrCl | BaBrCl |
| --- | --- | --- | --- |
| -4.20 | 0.000231 | 0.000206 | 0.000241 |
| -3.95 | 0.000269 | 0.000242 | 0.000278 |
| -3.70 | 0.00031 | 0.000282 | 0.000318 |
| -3.45 | 0.000357 | 0.000325 | 0.000366 |
| -3.20 | 0.000414 | 0.000375 | 0.000426 |
| -2.95 | 0.000485 | 0.000437 | 0.000503 |
| -2.70 | 0.000573 | 0.000511 | 0.000603 |
| -2.45 | 0.000686 | 0.000604 | 0.000732 |
| -2.20 | 0.000836 | 0.000722 | 0.000905 |
| -1.95 | 0.00105 | 0.00088 | 0.00115 |
| -1.70 | 0.00136 | 0.0011 | 0.00152 |
| -1.45 | 0.00187 | 0.00142 | 0.00216 |
| -1.20 | 0.0028 | 0.00195 | 0.00337 |
| -0.95 | 0.00459 | 0.0029 | 0.00584 |
| -0.70 | 0.00795 | 0.00478 | 0.0106 |
| -0.45 | 0.0136 | 0.00848 | 0.018 |
| -0.20 | 0.0213 | 0.0147 | 0.0266 |
| +0.05 | 0.0291 | 0.0229 | 0.0338 |
| +0.30 | 0.0355 | 0.031 | 0.038 |
| +0.55 | 0.0396 | 0.0376 | 0.0388 |
| +0.80 | 0.0406 | 0.0416 | 0.0366 |
| +1.05 | 0.0382 | 0.042 | 0.032 |
| +1.30 | 0.0337 | 0.0393 | 0.0263 |
| +1.55 | 0.0287 | 0.0347 | 0.021 |
| +1.80 | 0.0239 | 0.0294 | 0.0169 |
| +2.05 | 0.0199 | 0.0245 | 0.0142 |
| +2.30 | 0.0173 | 0.0208 | 0.0132 |
| +2.55 | 0.0161 | 0.0186 | 0.0141 |
| +2.80 | 0.0161 | 0.0176 | 0.0165 |
| +3.05 | 0.0166 | 0.0172 | 0.0191 |
| +3.30 | 0.0175 | 0.0173 | 0.0209 |
| +3.55 | 0.0189 | 0.018 | 0.0215 |
| +3.80 | 0.0205 | 0.0193 | 0.0212 |
| +4.05 | 0.0217 | 0.0205 | 0.0208 |
| +4.30 | 0.0224 | 0.0216 | 0.0207 |
| +4.55 | 0.0226 | 0.0226 | 0.0208 |
| +4.80 | 0.0228 | 0.0234 | 0.0209 |
| +5.05 | 0.0226 | 0.0234 | 0.0207 |
| +5.30 | 0.0218 | 0.0228 | 0.0206 |
| +5.55 | 0.0206 | 0.0218 | 0.0206 |
| +5.80 | 0.0195 | 0.0206 | 0.0202 |
| +6.05 | 0.0184 | 0.0194 | 0.019 |
| +6.30 | 0.0174 | 0.0185 | 0.0172 |
| +6.55 | 0.0164 | 0.0178 | 0.0154 |
| +6.80 | 0.0154 | 0.0168 | 0.0139 |
| +7.05 | 0.0145 | 0.0158 | 0.0131 |
| +7.30 | 0.0137 | 0.0148 | 0.0128 |
| +7.55 | 0.0129 | 0.0138 | 0.0127 |
| +7.80 | 0.012 | 0.0124 | 0.0121 |
| +8.05 | 0.011 | 0.0108 | 0.0113 |
| +8.30 | 0.0102 | 0.00961 | 0.0108 |
| +8.55 | 0.00972 | 0.00908 | 0.0104 |
| +8.80 | 0.00963 | 0.00903 | 0.0102 |
| +9.05 | 0.00979 | 0.00919 | 0.0102 |
| +9.30 | 0.0102 | 0.00948 | 0.0103 |
| +9.55 | 0.0107 | 0.00989 | 0.0106 |
| +9.80 | 0.0109 | 0.0103 | 0.0107 |
| +10.05 | 0.0109 | 0.0106 | 0.0111 |
| +10.30 | 0.0109 | 0.0106 | 0.0119 |
| +10.55 | 0.0111 | 0.0104 | 0.0131 |
| +10.80 | 0.0117 | 0.0103 | 0.0145 |
| +11.05 | 0.0124 | 0.0107 | 0.0159 |
| +11.30 | 0.0133 | 0.0116 | 0.0174 |
| +11.55 | 0.0144 | 0.0128 | 0.0192 |
| +11.80 | 0.0157 | 0.0139 | 0.0211 |
| +12.05 | 0.0169 | 0.0148 | 0.0233 |
| +12.30 | 0.0183 | 0.0157 | 0.0253 |
| +12.55 | 0.0203 | 0.0169 | 0.0264 |
| +12.80 | 0.0226 | 0.0185 | 0.0266 |
| +13.05 | 0.0246 | 0.0204 | 0.0266 |
| +13.30 | 0.0258 | 0.0219 | 0.0267 |
| +13.55 | 0.0264 | 0.023 | 0.0272 |
| +13.80 | 0.0264 | 0.0239 | 0.0275 |
| +14.05 | 0.0261 | 0.0249 | 0.0272 |
| +14.30 | 0.0259 | 0.0257 | 0.0265 |
| +14.55 | 0.0261 | 0.0264 | 0.0259 |
| +14.80 | 0.0267 | 0.0272 | 0.0253 |
| +15.05 | 0.0272 | 0.0279 | 0.0245 |
| +15.30 | 0.0271 | 0.0281 | 0.0236 |
| +15.55 | 0.0264 | 0.0278 | 0.0228 |
| +15.80 | 0.0258 | 0.0277 | 0.0223 |
| +16.05 | 0.0254 | 0.0278 | 0.0223 |
| +16.30 | 0.0253 | 0.0275 | 0.0226 |
| +16.55 | 0.0249 | 0.0268 | 0.0228 |
| +16.80 | 0.024 | 0.0257 | 0.0223 |
| +17.05 | 0.0232 | 0.0246 | 0.0215 |
| +17.30 | 0.0231 | 0.024 | 0.0209 |
| +17.55 | 0.0234 | 0.024 | 0.0207 |
| +17.80 | 0.0235 | 0.024 |  |

#### Sr

The curves' zero, the half height of SrBrCl's, lies at 266.21 eV on the scale with the file's constant. The cross-sections are in Mb per atom.

| Energy (eV) | BaSr2Br3Cl3 (F1) | SrBrCl |
| --- | --- | --- |
| -7.85 | 0 | 0 |
| -7.60 | 0 | 0 |
| -7.35 | 0 | 0 |
| -7.10 | 0.0000568 | 0.0000506 |
| -6.85 | 0.0000741 | 0.0000666 |
| -6.60 | 0.0000955 | 0.0000856 |
| -6.35 | 0.000122 | 0.000107 |
| -6.10 | 0.000157 | 0.000135 |
| -5.85 | 0.000212 | 0.000176 |
| -5.60 | 0.000325 | 0.000255 |
| -5.35 | 0.000573 | 0.000424 |
| -5.10 | 0.000998 | 0.000737 |
| -4.85 | 0.00146 | 0.00115 |
| -4.60 | 0.00165 | 0.00141 |
| -4.35 | 0.00146 | 0.00134 |
| -4.10 | 0.00114 | 0.00109 |
| -3.85 | 0.000981 | 0.00093 |
| -3.60 | 0.00107 | 0.000984 |
| -3.35 | 0.00143 | 0.00128 |
| -3.10 | 0.0021 | 0.00186 |
| -2.85 | 0.00316 | 0.00284 |
| -2.60 | 0.00476 | 0.00438 |
| -2.35 | 0.00696 | 0.00656 |
| -2.10 | 0.00933 | 0.00904 |
| -1.85 | 0.0114 | 0.0113 |
| -1.60 | 0.013 | 0.0132 |
| -1.35 | 0.0146 | 0.0147 |
| -1.10 | 0.0159 | 0.0158 |
| -0.85 | 0.0167 | 0.0162 |
| -0.60 | 0.017 | 0.0162 |
| -0.35 | 0.0175 | 0.0167 |
| -0.10 | 0.0198 | 0.0194 |
| +0.15 | 0.0256 | 0.0249 |
| +0.40 | 0.0341 | 0.0322 |
| +0.65 | 0.0417 | 0.0386 |
| +0.90 | 0.0442 | 0.0419 |
| +1.15 | 0.0409 | 0.041 |
| +1.40 | 0.0347 | 0.0362 |
| +1.65 | 0.0289 | 0.0303 |
| +1.90 | 0.0245 | 0.0261 |
| +2.15 | 0.0213 | 0.0233 |
| +2.40 | 0.0192 | 0.0212 |
| +2.65 | 0.0178 | 0.0195 |
| +2.90 | 0.0168 | 0.0181 |
| +3.15 | 0.0159 | 0.0167 |
| +3.40 | 0.015 | 0.0153 |
| +3.65 | 0.0142 | 0.0143 |
| +3.90 | 0.0135 | 0.0138 |
| +4.15 | 0.0129 | 0.0137 |
| +4.40 | 0.0125 | 0.0136 |
| +4.65 | 0.0122 | 0.0133 |
| +4.90 | 0.012 | 0.0125 |
| +5.15 | 0.0117 | 0.0114 |
| +5.40 | 0.0115 | 0.0105 |
| +5.65 | 0.0115 | 0.0101 |
| +5.90 | 0.0113 | 0.0105 |
| +6.15 | 0.011 | 0.0111 |
| +6.40 | 0.0106 | 0.0112 |
| +6.65 | 0.01 | 0.0106 |
| +6.90 | 0.00956 | 0.0098 |
| +7.15 | 0.00931 | 0.00929 |
| +7.40 | 0.00938 | 0.00921 |
| +7.65 | 0.00958 | 0.00929 |
| +7.90 | 0.0097 | 0.00921 |
| +8.15 | 0.00975 | 0.00893 |
| +8.40 | 0.00973 | 0.00872 |
| +8.65 | 0.00956 | 0.00889 |
| +8.90 | 0.00947 | 0.0094 |
| +9.15 | 0.00973 | 0.00997 |
| +9.40 | 0.0104 | 0.0106 |
| +9.65 | 0.0113 | 0.0112 |
| +9.90 | 0.0122 | 0.0117 |
| +10.15 | 0.013 | 0.0123 |
| +10.40 | 0.0135 | 0.0128 |
| +10.65 | 0.0134 | 0.0132 |
| +10.90 | 0.0129 | 0.0132 |
| +11.15 | 0.0127 | 0.0131 |
| +11.40 | 0.0129 | 0.0128 |
| +11.65 | 0.0131 | 0.0127 |
| +11.90 | 0.0131 | 0.0129 |
| +12.15 | 0.0131 | 0.0134 |
| +12.40 | 0.0134 | 0.0137 |
| +12.65 | 0.014 | 0.0137 |
| +12.90 | 0.0144 | 0.0137 |
| +13.15 | 0.0143 | 0.0139 |
| +13.40 | 0.0136 | 0.014 |
| +13.65 | 0.0131 | 0.0139 |
| +13.90 | 0.013 | 0.0135 |

#### Ba

The curves' zero, the half height of BaBrCl's, lies at 583.88 eV on the scale with the file's constant. The cross-sections are in Mb per atom.

| Energy (eV) | BaSr2Br3Cl3 (F1) | BaBrCl |
| --- | --- | --- |
| -11.50 | 0 | 0 |
| -11.25 | 0 | 0 |
| -11.00 | 0 | 0 |
| -10.75 | 0 | 0 |
| -10.50 | 0 | 0 |
| -10.25 | 0 | 0 |
| -10.00 | 0 | 0 |
| -9.75 | 0 | 0 |
| -9.50 | 0 | 0 |
| -9.25 | 0 | 0 |
| -9.00 | 0 | 0.0000121 |
| -8.75 | 0.0000147 | 0.0000155 |
| -8.50 | 0.0000182 | 0.0000185 |
| -8.25 | 0.0000173 | 0.0000185 |
| -8.00 | 0.0000147 | 0.0000159 |
| -7.75 | 0.0000139 | 0.0000145 |
| -7.50 | 0.0000153 | 0.0000154 |
| -7.25 | 0.0000182 | 0.0000177 |
| -7.00 | 0.0000218 | 0.0000207 |
| -6.75 | 0.000026 | 0.0000244 |
| -6.50 | 0.0000312 | 0.000029 |
| -6.25 | 0.0000383 | 0.0000354 |
| -6.00 | 0.0000492 | 0.0000445 |
| -5.75 | 0.0000675 | 0.0000595 |
| -5.50 | 0.000104 | 0.0000879 |
| -5.25 | 0.000178 | 0.000146 |
| -5.00 | 0.000311 | 0.00026 |
| -4.75 | 0.000469 | 0.000435 |
| -4.50 | 0.000561 | 0.000596 |
| -4.25 | 0.000536 | 0.000643 |
| -4.00 | 0.000468 | 0.000585 |
| -3.75 | 0.000482 | 0.000553 |
| -3.50 | 0.000656 | 0.00067 |
| -3.25 | 0.001 | 0.00097 |
| -3.00 | 0.00145 | 0.00139 |
| -2.75 | 0.00187 | 0.00181 |
| -2.50 | 0.0022 | 0.00214 |
| -2.25 | 0.00251 | 0.00241 |
| -2.00 | 0.00281 | 0.00263 |
| -1.75 | 0.00304 | 0.00273 |
| -1.50 | 0.00312 | 0.00266 |
| -1.25 | 0.00304 | 0.00249 |
| -1.00 | 0.00291 | 0.0024 |
| -0.75 | 0.00298 | 0.00256 |
| -0.50 | 0.00348 | 0.00312 |
| -0.25 | 0.00457 | 0.00427 |
| +0.00 | 0.00625 | 0.00617 |
| +0.25 | 0.0082 | 0.00858 |
| +0.50 | 0.00984 | 0.0106 |
| +0.75 | 0.0108 | 0.0116 |
| +1.00 | 0.0111 | 0.0116 |
| +1.25 | 0.011 | 0.0112 |
| +1.50 | 0.011 | 0.0108 |
| +1.75 | 0.0107 | 0.0105 |
| +2.00 | 0.0101 | 0.00998 |
| +2.25 | 0.00952 | 0.00932 |
| +2.50 | 0.00891 | 0.00865 |
| +2.75 | 0.00821 | 0.00803 |
| +3.00 | 0.00754 | 0.00744 |
| +3.25 | 0.0071 | 0.00693 |
| +3.50 | 0.00693 | 0.00665 |
| +3.75 | 0.00692 | 0.00662 |
| +4.00 | 0.00691 | 0.0067 |
| +4.25 | 0.00675 | 0.00665 |
| +4.50 | 0.00629 | 0.0063 |
| +4.75 | 0.00564 | 0.00569 |
| +5.00 | 0.00512 | 0.00515 |
| +5.25 | 0.00489 | 0.00498 |
| +5.50 | 0.00486 | 0.005 |
| +5.75 | 0.00486 | 0.00491 |
| +6.00 | 0.00477 | 0.00468 |
| +6.25 | 0.00455 | 0.00445 |
| +6.50 | 0.00428 | 0.00428 |
| +6.75 | 0.00409 | 0.0041 |
| +7.00 | 0.00402 | 0.00393 |
| +7.25 | 0.00403 | 0.00382 |
| +7.50 | 0.00402 | 0.0038 |
| +7.75 | 0.00391 | 0.0038 |
| +8.00 | 0.00373 | 0.00375 |
| +8.25 | 0.00362 | 0.00374 |
| +8.50 | 0.00369 | 0.00382 |
| +8.75 | 0.00383 | 0.00394 |
| +9.00 | 0.00393 | 0.00407 |
| +9.25 | 0.004 | 0.00426 |
| +9.50 | 0.00416 | 0.00445 |
| +9.75 | 0.00436 | 0.00451 |
| +10.00 | 0.00444 | 0.00444 |
| +10.25 | 0.00436 | 0.00429 |

| Element | Phase | Fitted shift (eV) | The fit's uncertainty (eV) | Difference of image energies (eV) |
| --- | --- | --- | --- | --- |
| Cl | BaSr2Br3Cl3 (F1) | -0.26 | 0.04 | 0.08 |
| Cl | BaBrCl | -0.61 | 0.12 | 0.02 |
| Br | BaSr2Br3Cl3 (F1) | -0.24 | 0.04 | 0.08 |
| Br | BaBrCl | -0.50 | 0.13 | 0.02 |
| Sr | BaSr2Br3Cl3 (F1) | -0.07 | 0.03 | 0.08 |
| Ba | BaSr2Br3Cl3 (F1) | +0.03 | 0.05 | 0.06 |

| Element | Phase | Reference | Up to five most prominent maxima, in eV (height in Mb) | Misfit to the reference (%) | Shift that aligns them (eV) |
| --- | --- | --- | --- | --- | --- |
| Cl | BaSr2Br3Cl3 (F1) | SrBrCl | +0.6 (0.21), +4.7 (0.137), +15.9 (0.12) | 4.5 | -0.26 ± 0.08 |
| Cl | SrBrCl | SrBrCl | +0.9 (0.224), +4.8 (0.143), +16.0 (0.121) | the reference |  |
| Cl | BaBrCl | SrBrCl | +0.3 (0.193), +4.6 (0.131), +14.9 (0.121) | 13.2 | -0.61 ± 0.12 |
| Br | BaSr2Br3Cl3 (F1) | SrBrCl | +0.8 (0.0407), +4.8 (0.0228), +15.1 (0.0272) | 5.5 | -0.24 ± 0.08 |
| Br | SrBrCl | SrBrCl | +0.9 (0.0423), +4.9 (0.0235), +15.2 (0.0281) | the reference |  |
| Br | BaBrCl | SrBrCl | +0.5 (0.0389), +3.6 (0.0215), +13.8 (0.0275) | 14.3 | -0.50 ± 0.13 |
| Sr | BaSr2Br3Cl3 (F1) | SrBrCl | +0.9 (0.0442), +12.9 (0.0144) | 4.3 | -0.07 ± 0.08 |
| Sr | SrBrCl | SrBrCl | +0.9 (0.0421) | the reference |  |
| Ba | BaSr2Br3Cl3 (F1) | BaBrCl | +1.0 (0.0111) | 4.3 | +0.03 ± 0.06 |
| Ba | BaBrCl | BaBrCl | +0.8 (0.0117), +9.7 (0.00451) | the reference |  |

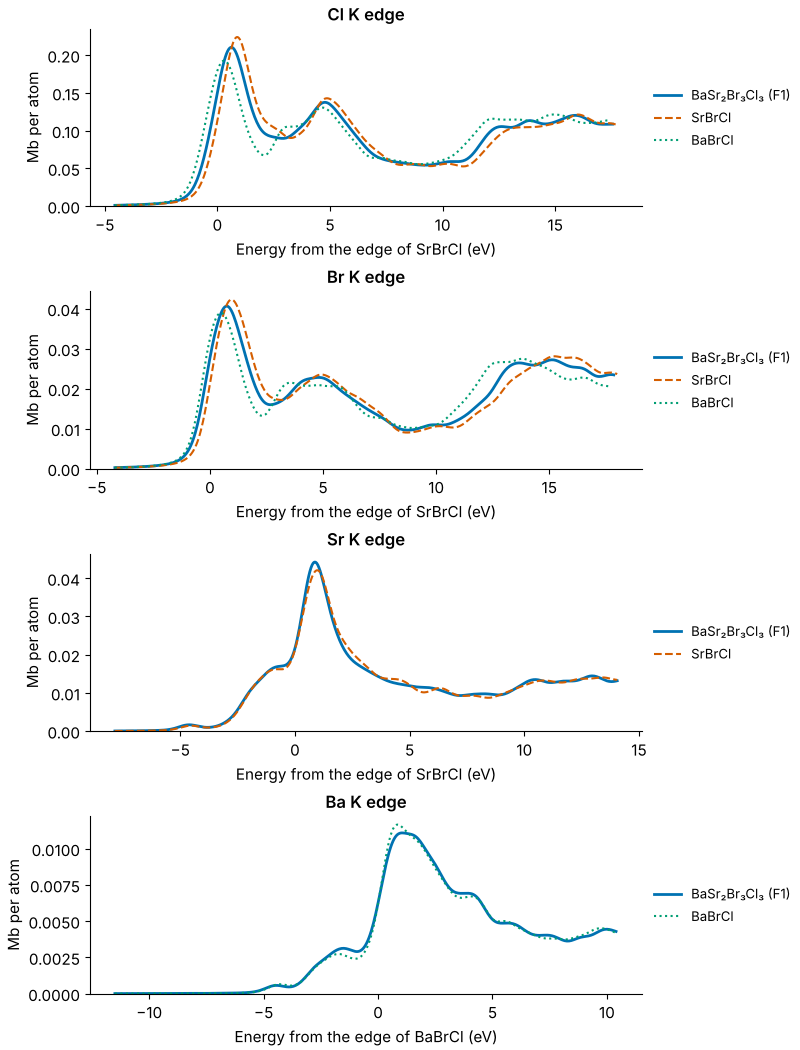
The K edges of a powder of BaSr2Br3Cl3 (F1) and of its competing phases, with a whole core hole, in r²SCAN. Lines are broadened by a Gaussian of 0.7 eV and a Lorentzian of 0.4 eV. The hole's lifetime isn't included, and would blur a heavy element's edge much more.

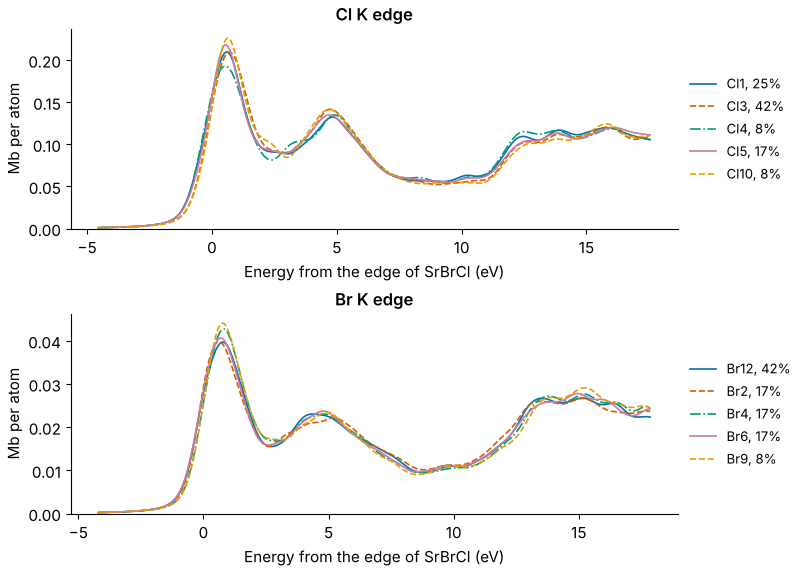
The K edges of single sites of BaSr2Br3Cl3 (F1-22), each with the share of the element's atoms that it stands for.

### Wall times

Each is the whole time from the start to the converged result. Like runs can differ several times over from one machine to another.

```
VASP, r²SCAN, ground state, a hole in Cl1's 1s and its K edge, BaSr2Br3Cl3 (F1-22), 72 atoms, 450 eV, 2×2×2 k-points, then 1440 bands on 2×2×2: 52.2 min on 60 virtual CPU cores (AMD EPYC)
VASP, r²SCAN, ground state, a hole in Cl3's 1s and its K edge, BaSr2Br3Cl3 (F1-22), 72 atoms, 450 eV, 2×2×2 k-points, then 1440 bands on 2×2×2: 65.4 min on 60 virtual CPU cores (Intel(R) Xeon(R) Processor)
VASP, r²SCAN, ground state, a hole in Cl4's 1s and its K edge, BaSr2Br3Cl3 (F1-22), 72 atoms, 450 eV, 2×2×2 k-points, then 1440 bands on 2×2×2: 50.1 min on 60 virtual CPU cores (Intel(R) Xeon(R) Processor)
VASP, r²SCAN, ground state, a hole in Cl5's 1s and its K edge, BaSr2Br3Cl3 (F1-22), 72 atoms, 450 eV, 2×2×2 k-points, then 1440 bands on 2×2×2: 46.1 min on 60 virtual CPU cores (AMD EPYC)
VASP, r²SCAN, ground state, a hole in Cl10's 1s and its K edge, BaSr2Br3Cl3 (F1-22), 72 atoms, 450 eV, 2×2×2 k-points, then 1440 bands on 2×2×2: 35.3 min on 60 virtual CPU cores (Intel(R) Xeon(R) Processor)
VASP, r²SCAN, ground state, a hole in Br2's 1s and its K edge, BaSr2Br3Cl3 (F1-22), 72 atoms, 450 eV, 2×2×2 k-points, then 1440 bands on 2×2×2: 47.5 min on 60 virtual CPU cores (AMD EPYC)
VASP, r²SCAN, ground state, a hole in Br4's 1s and its K edge, BaSr2Br3Cl3 (F1-22), 72 atoms, 450 eV, 2×2×2 k-points, then 1440 bands on 2×2×2: 40.7 min on 60 virtual CPU cores (Intel(R) Xeon(R) Processor)
VASP, r²SCAN, ground state, a hole in Br6's 1s and its K edge, BaSr2Br3Cl3 (F1-22), 72 atoms, 450 eV, 2×2×2 k-points, then 1440 bands on 2×2×2: 45.9 min on 60 virtual CPU cores (Intel(R) Xeon(R) Processor)
VASP, r²SCAN, ground state, a hole in Br9's 1s and its K edge, BaSr2Br3Cl3 (F1-22), 72 atoms, 450 eV, 2×2×2 k-points, then 1440 bands on 2×2×2: 37.7 min on 60 virtual CPU cores (AMD EPYC)
VASP, r²SCAN, ground state, a hole in Br12's 1s and its K edge, BaSr2Br3Cl3 (F1-22), 72 atoms, 450 eV, 2×2×2 k-points, then 1440 bands on 2×2×2: 18.4 min on 60 virtual CPU cores (Intel(R) Xeon(R) Processor)
VASP, r²SCAN, ground state, a hole in Sr1's 1s and its K edge, BaSr2Br3Cl3 (F1-22), 72 atoms, 450 eV, 2×2×2 k-points, then 1440 bands on 2×2×2: 57.4 min on 60 virtual CPU cores (Intel(R) Xeon(R) Processor)
VASP, r²SCAN, ground state, a hole in Ba2's 1s and its K edge, BaSr2Br3Cl3 (F1-22), 72 atoms, 450 eV, 2×2×2 k-points, then 1440 bands on 2×2×2: 142.3 min on 60 virtual CPU cores (Intel(R) Xeon(R) Processor)
VASP, r²SCAN, ground state, a hole in Cl1's 1s and its K edge, SrBrCl, 48 atoms, 450 eV, 2×2×2 k-points, then 960 bands on 3×3×3: 8.8 min on 60 virtual CPU cores (Intel(R) Xeon(R) Processor)
VASP, r²SCAN, ground state, a hole in Br1's 1s and its K edge, SrBrCl, 48 atoms, 450 eV, 2×2×2 k-points, then 960 bands on 3×3×3: 12.2 min on 60 virtual CPU cores (Intel(R) Xeon(R) Processor)
VASP, r²SCAN, ground state, a hole in Sr1's 1s and its K edge, SrBrCl, 48 atoms, 450 eV, 2×2×2 k-points, then 960 bands on 3×3×3: 21.9 min on 60 virtual CPU cores (Intel(R) Xeon(R) Processor)
VASP, r²SCAN, ground state, a hole in Cl1's 1s and its K edge, BaBrCl, 48 atoms, 450 eV, 2×2×2 k-points, then 1020 bands on 3×3×3: 14.2 min on 60 virtual CPU cores (Intel(R) Xeon(R) Processor)
VASP, r²SCAN, ground state, a hole in Br1's 1s and its K edge, BaBrCl, 48 atoms, 450 eV, 2×2×2 k-points, then 1020 bands on 3×3×3: 22.9 min on 60 virtual CPU cores (AMD EPYC)
VASP, r²SCAN, ground state, a hole in Ba1's 1s and its K edge, BaBrCl, 48 atoms, 450 eV, 2×2×2 k-points, then 1020 bands on 3×3×3: 30.5 min on 60 virtual CPU cores (Intel(R) Xeon(R) Processor)
```

## Surface energies, cleavage and equilibrium shape of BaSr₂Br₃Cl₃, polymorph F1

### Set-up

The slabs are cut from F1-22, the ordering of polymorph F1 that stands for the most weight at 300 K, 92%. Miller indices refer to the conventional P1 cell with a = 9.198, b = 10.329 and c = 12.231 Å, α = 110.1°, β = 100.2° and γ = 102.8°.

A face's energy γ is what it costs to make a unit of its area, found from a slab with two faces: γ = (E_slab − N e_crystal)/2A, where the slab has N atoms and A is the area of one side. It sets which faces a crystal shows, where it cleaves, and how much small particles or thin films pay for their surface.

The many faces and cuts are ranked first in PET-MAD, an open machine-learned potential trained on r²SCAN, with the D3 dispersion correction added. The faces tried are the lattice's densest planes and those whose planes of atoms lie furthest apart. Each is cut between every two planes of atoms, through a plane whose atoms can be shared between the two sides, and along the path that breaks the weakest bonds, which needn't be flat. Every slab has the crystal's own composition. The lowest cuts are relaxed with their middle held, first in their own symmetry and then after a random shake of 0.1 Å.

### The ranking in PET-MAD

| Face | Spacing of lattice planes (Å) | Widest empty space between planes of atoms (Å) | Faces of its kind, with their opposites |
| --- | --- | --- | --- |
| (001) | 11.03 | 0.75 | 2 |
| (010) | 9.23 | 1.45 | 2 |
| (0 1 −1) | 9.09 | 1.48 | 2 |
| (100) | 8.61 | 0.73 | 2 |
| (1 0 −1) | 7.95 | 0.91 | 2 |
| (1 −1 0) | 7.56 | 0.82 | 2 |
| (1 −1 1) | 6.50 | 0.60 | 2 |
| (1 1 −1) | 6.04 | 1.64 | 2 |
| (101) | 6.03 | 0.43 | 2 |
| (−1 1 1) | 6.01 | 1.69 | 2 |
| (1 −1 2) | 4.64 | 2.16 | 2 |

For the cuts that were relaxed the program returned the following, with energies in J/m². Each relaxation has at most 90 steps, and a shake is kept only if it gains over 0.02 J/m² and 4%. A result is rejected if an atom moves over 3 Å, atoms come too close, the slab swells by 2.4 Å or its surface energy falls below −0.03 J/m², which may also drop a real reconstruction. Broken bonds are counted for one surface cell, whose area is given. A bond's cutoff is put in the widest gap among that pair's distances in the crystal, between 1.15 and 1.4 times the shortest, which gives 3.89 Å for Ba–Cl, 4.22 Å for Ba–Br, 4.14 Å for Sr–Br and 3.72 Å for Sr–Cl.

| Face | Atoms | Area (Å²) | Like sides | Broken bonds | Largest move (Å) | As cut | Relaxed | Shaken |
| --- | --- | --- | --- | --- | --- | --- | --- | --- |
| (1 0 −1) | 72 | 128.6 | no | 10 Sr–Br, 2 Ba–Br, 3 Sr–Cl, 3 Ba–Cl | 0.35 | 0.467 | 0.403 | 0.403 |
| (1 0 −1) | 72 | 128.6 | no | 6 Ba–Br, 6 Sr–Br, 5 Sr–Cl, 1 Ba–Cl | 0.39 | 0.480 | 0.419 | 0.419 |
| (010) | 72 | 110.7 | no | 4 Ba–Br, 8 Sr–Br, 4 Sr–Cl, 2 Ba–Cl | 1.76 | 0.630 | 0.435 | 0.435 |
| (010) | 72 | 110.7 | no | 8 Sr–Br, 4 Ba–Br, 4 Sr–Cl, 2 Ba–Cl | 1.71 | 0.631 | 0.437 | 0.437 |
| (1 −1 0) | 72 | 135.1 | no | 7 Sr–Br, 5 Ba–Br, 6 Sr–Cl, 2 Ba–Cl | 0.59 | 0.579 | 0.447 | 0.447 |
| (0 1 −1) | 72 | 112.4 | no | 4 Sr–Cl, 7 Sr–Br, 2 Ba–Cl, 3 Ba–Br | 0.58 | 0.628 | 0.448 | 0.448 |
| (001) | 72 | 92.6 | no | 1 Ba–Cl, 5 Sr–Cl, 3 Ba–Br, 5 Sr–Br | 0.67 | 0.602 | 0.449 | 0.449 |
| (0 1 −1) | 72 | 112.4 | no | 5 Sr–Cl, 1 Ba–Cl, 10 Sr–Br | 0.51 | 0.642 | 0.450 | 0.450 |
| (1 −1 0) | 72 | 135.1 | no | 1 Ba–Cl, 4 Ba–Br, 8 Sr–Br, 7 Sr–Cl | 0.53 | 0.593 | 0.457 | 0.457 |
| (0 1 −1) | 72 | 112.4 | no | 2 Sr–Cl, 4 Ba–Cl, 6 Ba–Br, 4 Sr–Br | 0.51 | 0.601 | 0.460 | 0.460 |
| (001) | 72 | 92.6 | no | 4 Sr–Cl, 2 Ba–Cl, 7 Sr–Br, 1 Ba–Br | 0.48 | 0.617 | 0.465 | 0.465 |
| (001) | 72 | 92.6 | no | 2 Ba–Cl, 4 Sr–Cl, 4 Sr–Br, 4 Ba–Br | 0.57 | 0.592 | 0.465 | 0.465 |
| (100) | 72 | 118.6 | no | 10 Sr–Br, 1 Ba–Br, 2 Ba–Cl, 6 Sr–Cl | 0.83 | 0.666 | 0.467 | 0.467 |
| (1 −1 0) | 72 | 135.1 | no | 5 Sr–Cl, 7 Sr–Br, 5 Ba–Br, 3 Ba–Cl | 0.54 | 0.589 | 0.469 | 0.469 |
| (1 −1 2) | 72 | 220.0 | no | 8 Sr–Cl, 4 Ba–Cl, 16 Sr–Br, 8 Ba–Br | 1.15 | 0.653 | 0.472 | 0.472 |
| (1 1 −1) | 72 | 169.2 | no | 7 Sr–Cl, 5 Ba–Cl, 12 Sr–Br, 3 Ba–Br | 2.55 | 0.678 | 0.473 | 0.473 |
| (−1 1 1) | 72 | 170.1 | no | 7 Sr–Br, 8 Ba–Br, 11 Sr–Cl, 1 Ba–Cl | 2.62 | 0.692 | 0.474 | 0.474 |
| (1 −1 2) | 72 | 220.0 | no | 4 Ba–Cl, 8 Sr–Cl, 16 Sr–Br, 8 Ba–Br | 1.24 | 0.657 | 0.474 | 0.474 |
| (100) | 72 | 118.6 | no | 6 Sr–Cl, 2 Ba–Cl, 7 Sr–Br, 3 Ba–Br | 0.56 | 0.652 | 0.478 | 0.478 |
| (−1 1 1) | 72 | 170.1 | no | 1 Ba–Cl, 5 Ba–Br, 13 Sr–Br, 5 Sr–Cl | 1.02 | 0.645 | 0.482 | 0.482 |
| (100) | 72 | 118.6 | no | 5 Sr–Cl, 6 Sr–Br, 4 Ba–Br, 3 Ba–Cl | 0.65 | 0.647 | 0.487 | 0.487 |
| (1 0 −1) | 72 | 128.6 | no | 10 Sr–Br, 3 Ba–Br, 3 Sr–Cl, 3 Ba–Cl | 0.61 | 0.657 | 0.487 | 0.487 |
| (101) | 72 | 169.6 | no | 4 Ba–Br, 12 Sr–Br, 7 Sr–Cl, 3 Ba–Cl | 1.00 | 0.647 | 0.491 | 0.491 |
| (1 1 −1) | 72 | 169.2 | no | 2 Ba–Br, 13 Sr–Br, 5 Sr–Cl, 7 Ba–Cl | 1.55 | 0.672 | 0.492 | 0.492 |
| (−1 1 1) | 72 | 170.1 | no | 9 Sr–Cl, 3 Ba–Cl, 7 Ba–Br, 8 Sr–Br | 2.69 | 0.687 | 0.493 | 0.493 |
| (1 −1 0) | 144 | 270.3 | no | 13 Sr–Br, 11 Ba–Br, 14 Sr–Cl, 4 Ba–Cl | 2.40 | 0.704 | 0.494 | 0.494 |
| (001) | 144 | 185.3 | no | 8 Sr–Cl, 4 Ba–Cl, 6 Ba–Br, 10 Sr–Br | 1.38 | 0.668 | 0.495 | 0.495 |
| (100) | 72 | 118.6 | no | 5 Sr–Cl, 3 Ba–Cl, 2 Ba–Br, 8 Sr–Br | 0.64 | 0.673 | 0.501 | 0.501 |
| (−1 1 1) | 72 | 170.1 | no | 14 Sr–Br, 5 Ba–Br, 1 Ba–Cl, 5 Sr–Cl | 0.95 | 0.706 | 0.506 | 0.506 |
| (1 0 −1) | 72 | 128.6 | no | 9 Sr–Br, 4 Ba–Br, 3 Sr–Cl, 3 Ba–Cl | 0.48 | 0.663 | 0.519 | 0.519 |
| (101) | 72 | 169.6 | no | 11 Sr–Br, 7 Sr–Cl, 7 Ba–Br, 3 Ba–Cl | 2.54 | 0.734 | 0.520 | 0.520 |
| (1 −1 1) | 72 | 157.3 | no | 4 Ba–Br, 12 Sr–Br, 8 Sr–Cl, 2 Ba–Cl | 1.67 | 0.749 | 0.526 | 0.526 |
| (1 −1 2) | 72 | 220.0 | no | 21 Sr–Br, 5 Ba–Br, 8 Sr–Cl, 4 Ba–Cl | 1.04 | 0.713 | 0.527 | 0.527 |
| (1 −1 1) | 72 | 157.3 | no | 9 Sr–Br, 8 Ba–Br, 5 Sr–Cl, 5 Ba–Cl | 2.36 | 0.810 | 0.533 | 0.533 |
| (1 −1 1) | 72 | 157.3 | no | 8 Sr–Cl, 2 Ba–Cl, 8 Ba–Br, 9 Sr–Br | 2.57 | 0.820 | 0.543 | 0.543 |
| (1 1 −1) | 144 | 338.5 | no | 15 Sr–Cl, 11 Ba–Cl, 24 Sr–Br, 6 Ba–Br | 2.69 | 0.791 | 0.543 | 0.543 |
| (1 −1 1) | 72 | 157.3 | no | 5 Sr–Cl, 5 Ba–Cl, 11 Sr–Br, 6 Ba–Br | 1.94 | 0.815 | 0.547 | 0.547 |
| (010) | 144 | 221.4 | no | 16 Sr–Br, 12 Sr–Cl, 6 Ba–Cl, 5 Ba–Br | 1.08 | 0.798 | 0.554 | 0.554 |
| (010) | 144 | 221.4 | no | 8 Ba–Cl, 12 Ba–Br, 10 Sr–Cl, 9 Sr–Br | 1.13 | 0.774 | 0.558 | 0.558 |
| (101) | 72 | 169.6 | no | 6 Sr–Cl, 4 Ba–Cl, 6 Ba–Br, 12 Sr–Br | 1.98 | 0.912 | 0.567 | 0.567 |
| (100) | 72 | 118.6 | no | 5 Sr–Cl, 3 Ba–Cl, 6 Sr–Br, 4 Ba–Br | 0.60 | 0.778 | 0.580 | 0.580 |
| (1 −1 1) | 72 | 157.3 | no | 5 Ba–Cl, 9 Ba–Br, 9 Sr–Br, 5 Sr–Cl | 2.36 | 0.931 | 0.581 | 0.581 |
| (101) | 72 | 169.6 | no | 10 Sr–Br, 8 Sr–Cl, 4 Ba–Cl, 8 Ba–Br | 2.41 | 0.815 | 0.584 | 0.583 |
| (101) | 72 | 169.6 | no | 6 Sr–Cl, 12 Sr–Br, 6 Ba–Cl, 6 Ba–Br | 2.11 | 0.820 | 0.585 | 0.585 |
| (101) | 72 | 169.6 | no | 6 Ba–Br, 11 Sr–Br, 5 Sr–Cl, 5 Ba–Cl | 2.52 | 0.862 | 0.597 | 0.596 |
| (001) | 72 | 92.6 | no | 3 Sr–Cl, 3 Ba–Cl, 3 Ba–Br, 5 Sr–Br | 1.33 | 0.792 | 0.609 | 0.609 |
| (1 −1 1) | 72 | 157.3 | no | 8 Ba–Br, 9 Sr–Br, 6 Sr–Cl, 4 Ba–Cl | 2.54 | 0.958 | 0.678 | 0.678 |
| (1 0 −1) | 72 | 128.6 | no | 3 Sr–Cl, 3 Ba–Cl, 8 Sr–Br, 7 Ba–Br | 1.80 | 1.277 | 0.966 | 0.966 |
| (001) | 72 | 92.6 | no | 3 Sr–Cl, 3 Ba–Cl, 5 Ba–Br, 4 Sr–Br | 2.31 | 1.224 | 1.058 | 1.058 |
| (1 1 −1) | 72 | 169.2 | no | 11 Sr–Br, 7 Ba–Br, 3 Ba–Cl, 3 Sr–Cl |  | 0.646 | rejected | rejected |
| (0 1 −1) | 144 | 224.7 | no | 4 Sr–Cl, 10 Ba–Cl, 12 Ba–Br, 8 Sr–Br |  | 0.724 | rejected | rejected |
| (1 −1 2) | 72 | 220.0 | no | 8 Sr–Cl, 6 Ba–Cl, 16 Sr–Br, 8 Ba–Br |  | 0.779 | rejected | rejected |

A face's best cut is its lowest, though a tie within 5% goes to one with like sides, and then to the one with fewest atoms. The whole ranking took 5.9 core-hours.

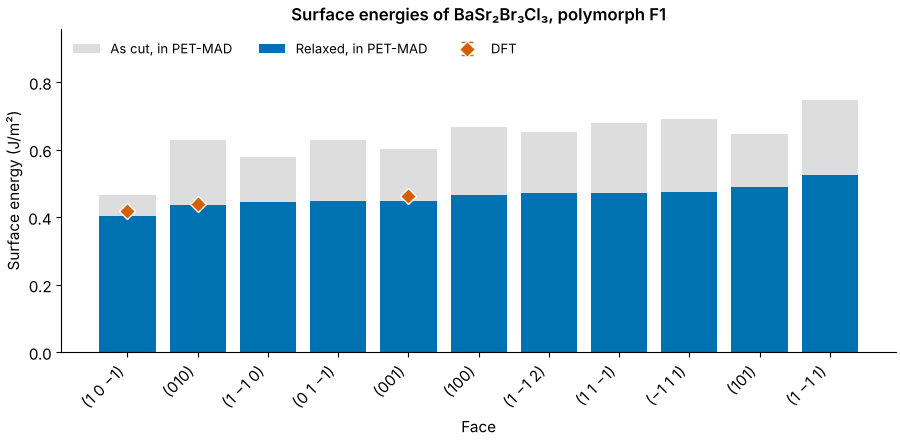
The energy of each face's best cut, before and after relaxing in PET-MAD, and in DFT for the faces that were run there, with their numerical errors where those are larger than the markers.

### The equilibrium shape

By Wulff's construction, the shape of least surface energy for its volume has each face at a distance from the centre in proportion to its γ. A face whose plane lies outside the others' doesn't appear. Where a slab's sides differ, both get their mean energy.

| Face | γ (J/m²) | Share of the area |
| --- | --- | --- |
| (1 0 −1) | 0.403 | 17% |
| (010) | 0.435 | 16% |
| (1 −1 0) | 0.447 | 11% |
| (0 1 −1) | 0.448 | 13% |
| (001) | 0.449 | 13% |
| (100) | 0.467 | 8% |
| (1 −1 2) | 0.472 | 8% |
| (1 1 −1) | 0.473 | 5% |
| (−1 1 1) | 0.474 | 4% |
| (101) | 0.491 | 5% |
| (1 −1 1) | 0.526 | none |

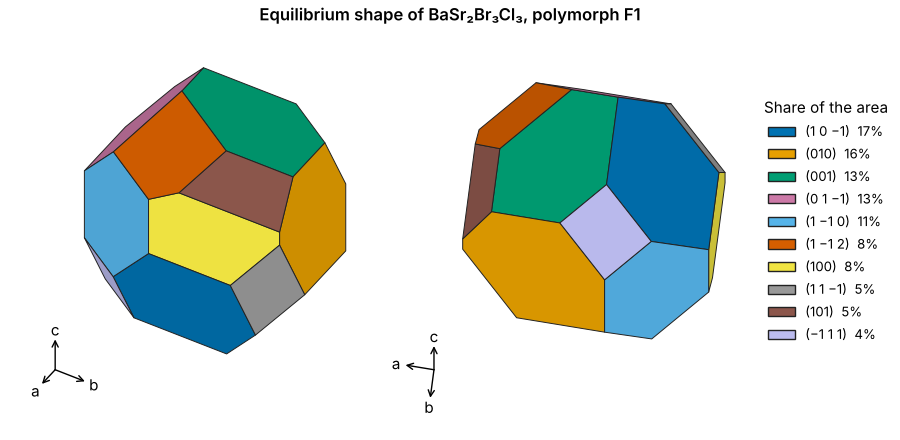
The equilibrium shape by Wulff's construction from PET-MAD's surface energies, seen from two directions. Faces that symmetry makes equal share a colour with their opposites, and the arrows are the cell's edges.

The mean over the area is Σ share × γ = 0.446 J/m², and the faces' spread about it is 5% of that. With the distances in units of γ, the shape has an area of 3.098 and a volume of 0.461, so its shape factor A/V^(2/3) is 5.19, against (36π)^(1/3) = 4.84 for a sphere. The crystal has 28.38 Å³ an atom, so a particle whose volume is that of a cube of side L has a surface energy per atom of 27.87 meV/Å² × 5.19 × 28.38 Å³/L, which is 82 meV for 5 nm, 21 meV for 20 nm and 4 meV for 100 nm.

### Slabs in DFT

The faces (1 0 −1), (010) and (001) are calculated in r²SCAN+rVV10, in VASP with a 600 eV cutoff. Each run starts from PET-MAD's slab. After each DFT point, the next geometry is the least of PET-MAD's energy with its slope corrected to DFT's forces, within 0.2 Å.

#### The (1 0 −1) face

The slab has 72 atoms in 2 repeats of the crystal, and as cut is 15.5 Å thick between its outermost atoms, with 15.8 Å of vacuum. Its surface cell is 10.329 by 13.099 Å at 71.9°, with an area of 128.60 Å², and its k-mesh is 2×1×1. The cut breaks 10 Sr–Br bonds, 2 Ba–Br bonds, 3 Sr–Cl bonds and 3 Ba–Cl bonds in each surface cell. For speed the projectors are applied in real space, here and in the crystal's run. Its two sides differ, so a dipole correction is applied, and the energy is the mean of the two. The 27 atoms nearest the middle are held.

The crystal itself is calculated first, in a cell with the same surface vectors and a 2×1×2 mesh, so that errors of the mesh cancel. VASP printed:

```
  FREE ENERGIE OF THE ION-ELECTRON SYSTEM (eV)
  ---------------------------------------------------
  free  energy   TOTEN  =      -590.03744719 eV

  energy  without entropy=     -590.03744719  energy(sigma->0) =     -590.03744719

 POSITION                                       TOTAL-FORCE (eV/Angst)
 -----------------------------------------------------------------------------------
      1.07384      9.73864      6.06066        -0.005929      0.000761      0.004087
      8.25536      5.43705      4.40978        -0.005155     -0.004710     -0.002748
      6.22658      7.04027      2.19205         0.007818      0.007089      0.005634
      3.17118      2.79067      0.47212         0.010870      0.002120     -0.003585
      3.26645      5.43438      6.13429        -0.011265     -0.000944      0.006614
      4.12967     13.77026      4.50844        -0.003619     -0.006373     -0.002979
      8.17926      2.88060      2.14527         0.004967      0.006286      0.002157
      9.14851     11.18836      0.45482         0.013462      0.003487     -0.001663
      9.30174     13.76531      6.09312        -0.009737      0.000022      0.007601
      6.24677      9.64524      4.47785        -0.004634     -0.007945     -0.001753
      4.14190     11.08536      2.24165         0.009471      0.011963      0.006833
     11.20834      6.94096      0.46311         0.009559      0.002004     -0.002119
      8.11136      8.00970      7.02844         0.001251      0.002848     -0.007155
      3.02731      7.98830      3.58601         0.013231     -0.000496     -0.013702
      1.18428      4.43820      3.09550         0.000101      0.010256      0.001673
      4.32397      8.66480      7.45843         0.000330     -0.018660      0.002097
     -0.11452      3.76470      7.01889         0.001998      0.006389     -0.002145
      5.04479      3.77814      3.54250        -0.008724      0.006322     -0.001580
      7.39393     12.78604      3.12250        -0.022740     -0.007283      0.001889
      6.38759      4.48848      7.46098        -0.000645     -0.009011      0.004157
      6.03310     12.14824      7.07007         0.012070      0.001978      0.006523
     11.19014     12.21140      3.52052         0.006234      0.001473     -0.012819
      9.37363      8.68936      3.08693        -0.006136     -0.007264     -0.002264
      2.24362     12.83491      7.48969        -0.013102     -0.007521     -0.004777
      3.67224     10.94099      5.19100         0.014283      0.002786      0.010559
      6.70008      9.85909      1.47438        -0.005064      0.006227     -0.016526
      5.73907      6.78728      5.15638         0.001398     -0.007992      0.020062
      6.71226     15.05399      5.43472        -0.001605      0.002469     -0.013938
      8.71361      5.68972      1.42687        -0.003883      0.004607     -0.012200
     11.84728     15.05512      5.12542        -0.000985     -0.007087      0.019681
      5.70633      1.53632      1.18653         0.000755     -0.001867      0.015823
      8.77361     10.93772      5.41827        -0.005224      0.001620     -0.011326
      0.53625      1.54078      1.44950        -0.003483      0.008504     -0.019607
      3.62478      5.72405      1.19185         0.000705     -0.002579      0.017969
      0.55230      6.75242      5.39848         0.000870      0.002503     -0.019690
     11.83842      9.87180      1.20104         0.002555     -0.001983      0.019218
 -----------------------------------------------------------------------------------
    total drift:                               -0.014157     -0.025291     -0.045643
```

Its 36 atoms have −590.0374 eV, or −16.38993 eV each, and its largest force is 0.024 eV/Å. Those leftover forces are taken off the slab's, and the work that they do is added back to its energy, so that only the face moves the atoms.

The slab's point 1:

```
       N       E                     dE             d eps       ncg     rms          rms(c)
DAV:   1    -0.117343838260E+04   -0.11734E+04   -0.17429E+01  1710   0.933E+00    0.278E+01
DAV:   2    -0.117361816305E+04   -0.17978E+00   -0.27923E+00  2490   0.401E+00    0.221E+01
DAV:   3    -0.117333344914E+04    0.28471E+00   -0.87088E-01  2130   0.212E+00    0.123E+00
DAV:   4    -0.117335995238E+04   -0.26503E-01   -0.34624E-01  2115   0.909E-01    0.112E+00
DAV:   5    -0.117335664022E+04    0.33122E-02   -0.14332E-02  2475   0.280E-01    0.115E+00
DAV:   6    -0.117334468808E+04    0.11952E-01   -0.27221E-03  1995   0.161E-01    0.699E-01
DAV:   7    -0.117332707137E+04    0.17617E-01   -0.16532E-02  1890   0.332E-01    0.324E-01
DAV:   8    -0.117332631316E+04    0.75821E-03   -0.10142E-02  2400   0.205E-01    0.307E-01
DAV:   9    -0.117332569176E+04    0.62140E-03   -0.27464E-03  2100   0.993E-02    0.151E-01
DAV:  10    -0.117332502346E+04    0.66830E-03   -0.83683E-04  2115   0.973E-02    0.234E-01
DAV:  11    -0.117332634695E+04   -0.13235E-02   -0.28646E-03  1680   0.208E-01    0.684E-02
DAV:  12    -0.117332799779E+04   -0.16508E-02   -0.52246E-03  2160   0.124E-01    0.823E-02
DAV:  13    -0.117332844815E+04   -0.45036E-03   -0.12407E-03  1995   0.545E-02    0.855E-02
DAV:  14    -0.117333177987E+04   -0.33317E-02   -0.88352E-04  1620   0.664E-02    0.504E-02
DAV:  15    -0.117333476242E+04   -0.29825E-02   -0.16055E-03  1890   0.890E-02    0.492E-02
DAV:  16    -0.117333503846E+04   -0.27605E-03   -0.72751E-04  2040   0.376E-02    0.384E-02
DAV:  17    -0.117333521765E+04   -0.17918E-03   -0.25979E-05  1335   0.143E-02    0.370E-02
DAV:  18    -0.117333676694E+04   -0.15493E-02   -0.40522E-04  1545   0.361E-02    0.447E-02
DAV:  19    -0.117333715068E+04   -0.38374E-03   -0.19822E-04  1755   0.247E-02    0.461E-02
DAV:  20    -0.117333723509E+04   -0.84408E-04   -0.14846E-05  1290   0.139E-02    0.404E-02
DAV:  21    -0.117333736305E+04   -0.12796E-03   -0.43624E-05  1410   0.148E-02    0.313E-02
DAV:  22    -0.117333742603E+04   -0.62981E-04   -0.58081E-05  1500   0.166E-02    0.164E-02
DAV:  23    -0.117333744683E+04   -0.20793E-04   -0.12236E-05  1245   0.139E-02
   1 F= -.11733374E+04 E0= -.11733374E+04  d E =-.290017E-27

  FREE ENERGIE OF THE ION-ELECTRON SYSTEM (eV)
  ---------------------------------------------------
  free  energy   TOTEN  =     -1173.33744683 eV

  energy  without entropy=    -1173.33744683  energy(sigma->0) =    -1173.33744683

 dipolmoment           0.000000      0.000000     -0.001758 electrons x Angstroem

 POSITION                                       TOTAL-FORCE (eV/Angst)
 -----------------------------------------------------------------------------------
      2.78731      2.86614      8.65530        -0.013054     -0.009342      0.043978
      8.97989     10.97909      8.60421        -0.007504     -0.004504      0.052485
     11.39629      6.84666      8.54006        -0.031306     -0.012669      0.036908
      6.22986      7.02924     10.61128         0.010590      0.018219      0.004432
      4.20882     11.20879     10.58279         0.007599      0.002877      0.011341
      8.32788      2.83998     10.61333         0.018932      0.008264      0.011539
      6.20801      9.60015     12.86520        -0.007945     -0.011605      0.012408
     10.45873      1.35483     12.86393        -0.030082      0.001749      0.147460
      8.34164      5.47985     12.89453         0.039770     -0.003954      0.002239
      5.28580      1.44823     14.44674        -0.013356     -0.034826      0.007484
      3.18481      5.47490     14.47920        -0.028033      0.011602     -0.007116
     11.55085      9.59431     14.52037        -0.023362      0.001927     -0.005891
     11.31599      7.05788     16.78541         0.022863     -0.011307     -0.004590
      3.04692      2.81048     16.79371         0.023496      0.013227     -0.023864
      9.41109     11.11053     16.80272         0.014855      0.022570     -0.007337
      4.09028     11.20045     18.47586        -0.009826      0.022998     -0.123978
      8.39720      2.90196     18.48008         0.002836      0.008812      0.006980
      6.30528      6.95135     18.51341         0.011250      0.007081      0.011487
     10.40446      1.28996     20.78174        -0.008822     -0.002908      0.007393
      8.34663      5.47725     20.76988        -0.010968     -0.005975      0.012273
      6.20343      9.59919     20.82912        -0.015901     -0.010989      0.011068
      3.40195      5.75999     22.66706         0.021940      0.011540     -0.028288
     11.65141      9.72561     22.65121         0.015339      0.007449     -0.028987
      5.65184      1.32887     22.68628         0.012840      0.014692     -0.024010
      4.38302      8.58407      8.10395         0.028821      0.024339      0.036243
      6.18530      4.50456      8.05798         0.043780      0.020438      0.024600
      8.49074      0.38586      8.05720         0.008628      0.008392      0.029668
      3.26060      0.37685     11.41655         0.003168      0.005459     -0.000265
      9.49143      8.60368     11.40525        -0.014534     -0.003157     -0.004004
     11.57657      4.51623     11.49171        -0.030827     -0.009939     -0.002161
      5.02314      3.88160     11.88020         0.007411     -0.004210      0.018392
      2.98005      7.94767     11.88751         0.011501     -0.003324      0.018505
     11.28744     12.13053     11.90628         0.011657     -0.012106     -0.004089
      8.16988      7.92463     15.40498         0.011626     -0.011753     -0.004932
      6.06687     12.16963     15.41452        -0.007465      0.033340      0.010296
     10.24507      3.85783     15.45615         0.012534     -0.019559     -0.009132
      8.53593      0.37439     15.84451         0.014521     -0.016720     -0.014441
      4.34310      8.64840     15.84706        -0.017645      0.007934      0.011452
      6.45558      4.54451     15.87578        -0.003854     -0.020121     -0.011812
     11.56884      4.54858     19.45639         0.003383      0.004615      0.026681
      3.35711      0.33635     19.45718         0.004260      0.001106      0.009707
      9.57319      8.66422     19.45810        -0.015057     -0.007575      0.013732
      3.01464      8.06678     19.86654         0.010704     -0.002960      0.014618
     11.28748     12.09849     19.89268         0.011728      0.008355      0.010097
      5.17483      3.85427     20.00597         0.004063      0.006614     -0.000118
      6.26724     12.11153     23.23419        -0.010275     -0.024337     -0.019368
     10.33118      3.97119     23.22469        -0.024298      0.012065     -0.008700
      8.35178      8.07329     23.17526        -0.021656     -0.042675     -0.015558
      3.67243      5.73507      9.50927         0.018020     -0.007436     -0.034574
      6.64656      9.81519      9.97748        -0.005834     -0.000867     -0.075479
      0.51644      1.55934      9.98620         0.008598      0.005628     -0.065630
      5.73035      6.76471     13.51150        -0.054288     -0.125986      0.046680
      3.69458     10.94720     13.54246        -0.157231     -0.041687     -0.028149
      7.88420      2.65058     13.57708        -0.097521      0.002148     -0.082767
      2.65668      2.64731     13.80435         0.080829      0.061622     -0.036656
     10.92423      6.76358     13.82080         0.025507      0.017407     -0.057636
     11.94624      9.85618     17.51712        -0.063096     -0.048246      0.011908
      0.55219      1.55924     17.75747         0.143746      0.040760      0.069568
      8.86755      5.72861     17.80497         0.119528      0.039883     -0.029882
      3.69902     10.94089     21.36429        -0.010109     -0.022307      0.031595
      7.95416      2.66986     21.37782         0.005388     -0.005520      0.043045
      5.86106      6.81418     21.39876         0.017295      0.017341      0.036983
     10.94154      6.81249     21.85512        -0.024559      0.010987     -0.008636
      8.89074     10.90168     21.87650        -0.008589     -0.001646     -0.011366
     11.94296      9.86309      9.35914         0.006796     -0.004141      0.004893
      5.66639      1.56992      9.38593         0.020865      0.023351     -0.000167
      8.82570      5.69414      9.82351        -0.020299      0.007664     -0.051598
      8.83671     10.91235     13.78456         0.160696      0.052503     -0.071878
      5.79225      1.59357     17.52244        -0.134115     -0.041957      0.052021
      3.67700      5.74132     17.53164        -0.135269     -0.078380      0.023862
      6.77616      9.86063     17.78009         0.083683      0.106009      0.031433
      2.73747      2.63023     22.00095        -0.024364     -0.006279     -0.052397
 -----------------------------------------------------------------------------------
    total drift:                                0.015368     -0.019781     -0.009500
```

The slab's point 2, which is its lowest:

```
       N       E                     dE             d eps       ncg     rms          rms(c)
DAV:   1    -0.117305719593E+04   -0.11731E+04   -0.40705E+01  1590   0.827E+00    0.157E+00
DAV:   2    -0.117334360592E+04   -0.28641E+00   -0.19188E+00  2160   0.361E+00    0.443E-01
DAV:   3    -0.117334864532E+04   -0.50394E-02   -0.38159E-02  2295   0.436E-01    0.336E-01
DAV:   4    -0.117334780988E+04    0.83544E-03   -0.32850E-03  2220   0.102E-01    0.299E-01
DAV:   5    -0.117334645103E+04    0.13589E-02   -0.47865E-03  1935   0.110E-01    0.158E-01
DAV:   6    -0.117334668388E+04   -0.23285E-03   -0.36533E-03  2280   0.908E-02    0.105E-01
DAV:   7    -0.117334673514E+04   -0.51255E-04   -0.29868E-04  1875   0.340E-02    0.697E-02
DAV:   8    -0.117334679009E+04   -0.54946E-04   -0.16813E-04  1785   0.364E-02    0.467E-02
DAV:   9    -0.117334678645E+04    0.36307E-05   -0.10824E-04  1710   0.243E-02
   1 F= -.11733468E+04 E0= -.11733468E+04  d E =-.185859E-29

  FREE ENERGIE OF THE ION-ELECTRON SYSTEM (eV)
  ---------------------------------------------------
  free  energy   TOTEN  =     -1173.34678645 eV

  energy  without entropy=    -1173.34678645  energy(sigma->0) =    -1173.34678645

 dipolmoment           0.000000      0.000000      0.026321 electrons x Angstroem

 POSITION                                       TOTAL-FORCE (eV/Angst)
 -----------------------------------------------------------------------------------
      2.81023      2.88090      8.67493         0.009671      0.001326      0.005623
      8.99619     10.99538      8.64638         0.008478      0.005018      0.005979
     11.40048      6.85244      8.56377         0.007638      0.004983      0.009715
      6.23727      7.03953     10.61193         0.006020      0.006816      0.008513
      4.22034     11.21600     10.59113         0.009356      0.011013      0.010914
      8.34397      2.84373     10.61994         0.013070      0.013059      0.013640
      6.21147      9.60199     12.86665        -0.006133     -0.004855     -0.002430
     10.45873      1.35483     12.86393        -0.019522      0.006231      0.147091
      8.34164      5.47985     12.89453         0.045731     -0.001392      0.007490
      5.28580      1.44823     14.44674        -0.010024     -0.035656      0.011479
      3.18481      5.47490     14.47920        -0.029934      0.008582     -0.002378
     11.55085      9.59431     14.52037        -0.022780     -0.001905     -0.007818
     11.31599      7.05788     16.78541         0.021055     -0.011842     -0.000255
      3.04692      2.81048     16.79371         0.017699      0.013074     -0.015919
      9.41109     11.11053     16.80272         0.016027      0.019189     -0.007421
      4.09028     11.20045     18.47586        -0.006116      0.019708     -0.128761
      8.39633      2.90243     18.48161         0.007524      0.007954      0.005249
      6.30497      6.95034     18.51542         0.009855      0.012386      0.006417
     10.39683      1.28691     20.78140        -0.007349     -0.005088     -0.005808
      8.33886      5.47373     20.76782        -0.005934     -0.008896     -0.004691
      6.19495      9.59432     20.82723        -0.005057     -0.007330     -0.008875
      3.39797      5.75599     22.65252        -0.004537     -0.001455     -0.007441
     11.63959      9.72044     22.63760        -0.008152     -0.001922     -0.001945
      5.64366      1.32669     22.66388        -0.009438      0.001109     -0.003104
      4.40157      8.61183      8.11325         0.006449     -0.022262     -0.002793
      6.22463      4.52974      8.06100         0.005681      0.015563      0.011518
      8.51883      0.40082      8.07680        -0.002046     -0.020619     -0.003727
      3.27229      0.39600     11.42098        -0.009480     -0.015385      0.010370
      9.49411      8.59869     11.40900        -0.005853      0.012396      0.007108
     11.58248      4.51821     11.49128        -0.026462     -0.007125      0.011313
      5.03562      3.88827     11.89076         0.007146     -0.003034     -0.009025
      2.99556      7.94528     11.89566        -0.002517      0.020422     -0.000101
     11.29258     12.12843     11.91314         0.009364      0.010258     -0.012859
      8.16988      7.92463     15.40498         0.013447     -0.012643     -0.003604
      6.06687     12.16963     15.41452        -0.006955      0.034986      0.011205
     10.24507      3.85783     15.45615         0.013136     -0.018745     -0.007331
      8.53593      0.37439     15.84451         0.015520     -0.015438     -0.014886
      4.34310      8.64840     15.84706        -0.016815      0.008094      0.011803
      6.45558      4.54451     15.87578        -0.002733     -0.019892     -0.012232
     11.56927      4.55513     19.46795        -0.008327     -0.014340     -0.007342
      3.35749      0.32878     19.45755        -0.008933      0.019870      0.002549
      9.57242      8.66309     19.46288        -0.027963     -0.010061      0.000827
      3.01188      8.06483     19.87331         0.014320      0.000086     -0.010598
     11.29276     12.09532     19.89181        -0.004188     -0.000570     -0.000786
      5.16620      3.85470     20.00446         0.015655     -0.003175     -0.001237
      6.24984     12.09476     23.22166         0.000583     -0.005339      0.006132
     10.31094      3.96846     23.22479        -0.010129      0.002350     -0.011877
      8.32394      8.04934     23.16904         0.007258     -0.000347     -0.002283
      3.69211      5.74465      9.49907         0.001433     -0.002116      0.011715
      6.65243      9.82151      9.97228        -0.003837      0.002839     -0.013345
      0.53582      1.56704      9.98494        -0.008143      0.002549     -0.018480
      5.73035      6.76471     13.51150        -0.047314     -0.118312      0.053057
      3.69458     10.94720     13.54246        -0.142836     -0.038949     -0.014253
      7.88420      2.65058     13.57708        -0.090161      0.006889     -0.068058
      2.65668      2.64731     13.80435         0.075806      0.061549     -0.035566
     10.92423      6.76358     13.82080         0.025250      0.013244     -0.057061
     11.94624      9.85618     17.51712        -0.055322     -0.046146      0.021165
      0.55219      1.55924     17.75747         0.128245      0.032903      0.065662
      8.86755      5.72861     17.80497         0.105801      0.037454     -0.025596
      3.68978     10.93311     21.36399         0.002718     -0.007633      0.017705
      7.94979      2.67013     21.38314         0.003514     -0.004018      0.019898
      5.85651      6.81393     21.40539         0.015393      0.002255      0.010058
     10.92638      6.80957     21.85424        -0.003612      0.001279     -0.010929
      8.87727     10.89248     21.87097        -0.000401      0.003314     -0.012021
     11.95451      9.87093      9.37719         0.001454     -0.003993      0.015207
      5.69255      1.59139      9.39696         0.001801      0.001223      0.012035
      8.82994      5.69847      9.82618        -0.004277      0.010152     -0.022896
      8.83671     10.91235     13.78456         0.158479      0.053754     -0.066301
      5.79225      1.59357     17.52244        -0.125365     -0.039410      0.061216
      3.67700      5.74132     17.53164        -0.126407     -0.070515      0.035939
      6.77616      9.86063     17.78009         0.073769      0.092184      0.031300
      2.71861      2.62388     21.98029         0.000706      0.004350     -0.017859
 -----------------------------------------------------------------------------------
    total drift:                               -0.007079     -0.028701      0.098415
```

The whole job in r²SCAN+rVV10, with the crystal's run, took 19 minutes on a machine with 60 CPU cores. For each point the relaxation's driver returned the following. Its force is the largest on a free atom, after the crystal's are taken off.

| Point | Energy (eV) | Work added back (eV) | Largest force (eV/Å) | Surface energy (J/m²) | Expected further fall (J/m²) | Electronic cycles |
| --- | --- | --- | --- | --- | --- | --- |
| 1 | −1173.3374 | −0.0231 | 0.065 | 0.4183 | 0.0006 | 23 |
| 2 | −1173.3468 | −0.0243 | 0.026 | 0.4176 | 0.0001 | 9 |

At the lowest point, γ = (E_slab + W − N e_crystal)/2A = (−1173.3468 + (−0.0243) − 72 × (−16.38993))/(2 × 128.60) = 0.02606 eV/Å², or 0.418 J/m². PET-MAD gave 0.403. The largest force on a held atom is 0.18 eV/Å. The relaxation ends here, since the forces on free atoms are under 0.04 eV/Å.

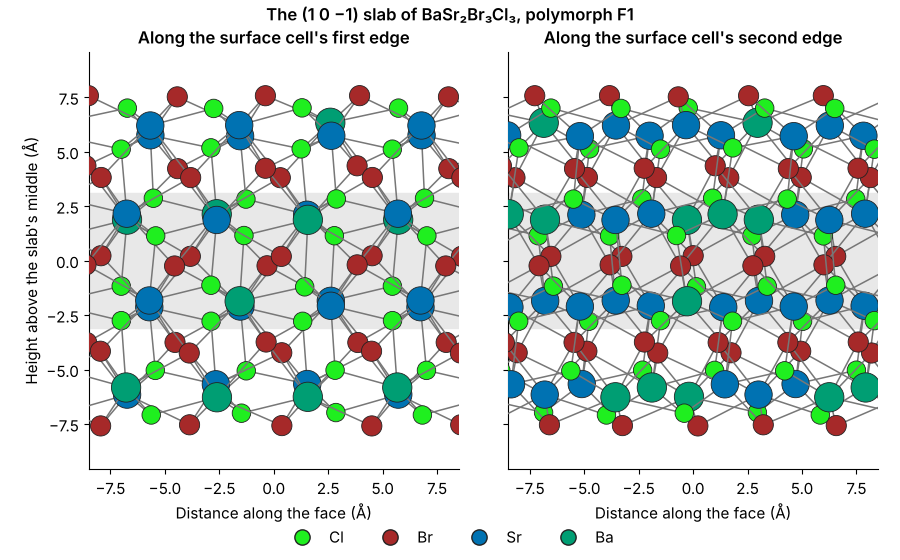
The (1 0 −1) slab at its lowest point in DFT, seen edge on from two directions, with vacuum above and below. The grey band spans the atoms that were held where the crystal has them.

To test the thickness, the same cut is relaxed in PET-MAD with more repeats and a deeper skin of free atoms, in the cut's own symmetry. It returned:

| Atoms | Thickness (Å) | Energy (eV) | Crystal's energy per atom (eV) | γ (J/m²) |
| --- | --- | --- | --- | --- |
| 72 | 15.50 | −330.2722 | −4.677005 | 0.4032 |
| 108 | 23.45 | −498.6768 | −4.677005 | 0.4012 |

To test the mesh, the first point is run again on 3×2×1, with the crystal on 3×2×3. The crystal's energy and then the slab's:

```
  FREE ENERGIE OF THE ION-ELECTRON SYSTEM (eV)
  ---------------------------------------------------
  free  energy   TOTEN  =      -590.08780508 eV

  energy  without entropy=     -590.08780508  energy(sigma->0) =     -590.08780508

  FREE ENERGIE OF THE ION-ELECTRON SYSTEM (eV)
  ---------------------------------------------------
  free  energy   TOTEN  =     -1173.42195848 eV

  energy  without entropy=    -1173.42195848  energy(sigma->0) =    -1173.42195848
```

With −0.0059 eV of work added back, they give 0.4203 J/m² against 0.4183, a change of +0.0020.

Once relaxed it has Br and Cl outermost. The atom that moved most is Cl 22, by 0.34 Å. The atoms are numbered in the order of VASP's output. In the table x and y lie in the face and z is the height above the slab's middle, all in Å. The move is from the atom's place in the crystal, and a positive outward move is away from the middle. Neighbours are counted out to the bonds' cutoffs.

| Atom | x | y | z | Move | Outward | Neighbours in the crystal, as cut and relaxed |
| --- | --- | --- | --- | --- | --- | --- |
| Cl 1 | 2.810 | 2.881 | −6.975 | 0.277 | +0.166 | 4, 3, 3 |
| Cl 2 | 8.996 | 10.995 | −7.004 | 0.284 | +0.203 | 4, 3, 3 |
| Cl 3 | 11.400 | 6.852 | −7.087 | 0.315 | +0.294 | 4, 3, 3 |
| Cl 4 | 6.237 | 7.040 | −5.038 | 0.130 | −0.081 | 4, 4, 4 |
| Cl 5 | 4.220 | 11.216 | −5.059 | 0.043 | −0.013 | 4, 4, 4 |
| Cl 6 | 8.344 | 2.844 | −5.030 | 0.050 | +0.008 | 4, 4, 4 |
| Cl 7 | 6.211 | 9.602 | −2.784 | 0.071 | −0.071 | 4, 4, 4 |
| Cl 8 | 10.459 | 1.355 | −2.786 | held |  | 4, 4, 4 |
| Cl 9 | 8.342 | 5.480 | −2.756 | held |  | 4, 4, 4 |
| Cl 10 | 5.286 | 1.448 | −1.204 | held |  | 4, 4, 4 |
| Cl 11 | 3.185 | 5.475 | −1.171 | held |  | 4, 4, 4 |
| Cl 12 | 11.551 | 9.594 | −1.130 | held |  | 4, 4, 4 |
| Cl 13 | 11.316 | 7.058 | 1.135 | held |  | 4, 4, 4 |
| Cl 14 | 3.047 | 2.810 | 1.143 | held |  | 4, 4, 4 |
| Cl 15 | 9.411 | 11.111 | 1.152 | held |  | 4, 4, 4 |
| Cl 16 | 4.090 | 11.200 | 2.826 | held |  | 4, 4, 4 |
| Cl 17 | 8.396 | 2.902 | 2.831 | 0.042 | −0.041 | 4, 4, 4 |
| Cl 18 | 6.305 | 6.950 | 2.865 | 0.057 | −0.057 | 4, 4, 4 |
| Cl 19 | 10.397 | 1.287 | 5.131 | 0.052 | +0.041 | 4, 4, 4 |
| Cl 20 | 8.339 | 5.474 | 5.117 | 0.095 | −0.041 | 4, 4, 4 |
| Cl 21 | 6.195 | 9.594 | 5.177 | 0.112 | −0.012 | 4, 4, 4 |
| Cl 22 | 3.398 | 5.756 | 7.002 | 0.339 | +0.261 | 4, 3, 3 |
| Cl 23 | 11.640 | 9.720 | 6.987 | 0.287 | +0.214 | 4, 3, 3 |
| Cl 24 | 5.644 | 1.327 | 7.014 | 0.290 | +0.199 | 4, 3, 3 |
| Br 25 | 4.402 | 8.612 | −7.537 | 0.233 | −0.213 | 5, 3, 3 |
| Br 26 | 6.225 | 4.530 | −7.589 | 0.231 | −0.158 | 5, 3, 3 |
| Br 27 | 8.519 | 0.401 | −7.574 | 0.148 | −0.146 | 5, 3, 3 |
| Br 28 | 3.272 | 0.396 | −4.229 | 0.054 | +0.052 | 5, 5, 5 |
| Br 29 | 9.494 | 8.599 | −4.241 | 0.077 | +0.073 | 5, 5, 5 |
| Br 30 | 11.582 | 4.518 | −4.159 | 0.037 | +0.017 | 5, 5, 5 |
| Br 31 | 5.036 | 3.888 | −3.760 | 0.052 | +0.016 | 5, 5, 5 |
| Br 32 | 2.996 | 7.945 | −3.755 | 0.034 | +0.033 | 5, 5, 5 |
| Br 33 | 11.293 | 12.128 | −3.737 | 0.065 | +0.059 | 5, 5, 5 |
| Br 34 | 8.170 | 7.925 | −0.245 | held |  | 5, 5, 5 |
| Br 35 | 6.067 | 12.170 | −0.236 | held |  | 5, 5, 5 |
| Br 36 | 10.245 | 3.858 | −0.194 | held |  | 5, 5, 5 |
| Br 37 | 8.536 | 0.374 | 0.194 | held |  | 5, 5, 5 |
| Br 38 | 4.343 | 8.648 | 0.197 | held |  | 5, 5, 5 |
| Br 39 | 6.456 | 4.545 | 0.225 | held |  | 5, 5, 5 |
| Br 40 | 11.569 | 4.555 | 3.818 | 0.058 | +0.050 | 5, 5, 5 |
| Br 41 | 3.357 | 0.329 | 3.807 | 0.038 | +0.031 | 5, 5, 5 |
| Br 42 | 9.572 | 8.663 | 3.813 | 0.017 | +0.010 | 5, 5, 5 |
| Br 43 | 3.012 | 8.065 | 4.223 | 0.032 | +0.022 | 5, 5, 5 |
| Br 44 | 11.293 | 12.095 | 4.241 | 0.021 | +0.019 | 5, 5, 5 |
| Br 45 | 5.166 | 3.855 | 4.354 | 0.092 | +0.088 | 5, 5, 5 |
| Br 46 | 6.250 | 12.095 | 7.571 | 0.179 | −0.128 | 5, 3, 3 |
| Br 47 | 10.311 | 3.968 | 7.574 | 0.164 | −0.134 | 5, 3, 3 |
| Br 48 | 8.324 | 8.049 | 7.519 | 0.264 | −0.232 | 5, 3, 3 |
| Sr 49 | 3.692 | 5.745 | −6.151 | 0.093 | +0.074 | 9, 8, 8 |
| Sr 50 | 6.652 | 9.822 | −5.678 | 0.163 | −0.159 | 9, 7, 7 |
| Sr 51 | 0.536 | 1.567 | −5.665 | 0.133 | −0.124 | 9, 7, 7 |
| Sr 52 | 5.730 | 6.765 | −2.139 | held |  | 9, 9, 9 |
| Sr 53 | 3.695 | 10.947 | −2.108 | held |  | 9, 9, 9 |
| Sr 54 | 7.884 | 2.651 | −2.073 | held |  | 9, 9, 9 |
| Sr 55 | 2.657 | 2.647 | −1.846 | held |  | 9, 9, 9 |
| Sr 56 | 10.924 | 6.764 | −1.830 | held |  | 9, 9, 9 |
| Sr 57 | 11.946 | 9.856 | 1.867 | held |  | 9, 9, 9 |
| Sr 58 | 0.552 | 1.559 | 2.107 | held |  | 9, 9, 9 |
| Sr 59 | 8.868 | 5.729 | 2.155 | held |  | 9, 9, 9 |
| Sr 60 | 3.690 | 10.933 | 5.714 | 0.092 | −0.092 | 9, 7, 7 |
| Sr 61 | 7.950 | 2.670 | 5.733 | 0.113 | −0.104 | 9, 7, 7 |
| Sr 62 | 5.857 | 6.814 | 5.755 | 0.117 | −0.116 | 9, 7, 7 |
| Sr 63 | 10.926 | 6.810 | 6.204 | 0.106 | +0.105 | 9, 8, 8 |
| Sr 64 | 8.877 | 10.892 | 6.221 | 0.110 | +0.106 | 9, 8, 8 |
| Ba 65 | 11.955 | 9.871 | −6.273 | 0.206 | +0.201 | 9, 8, 8 |
| Ba 66 | 5.693 | 1.591 | −6.253 | 0.193 | +0.190 | 9, 8, 8 |
| Ba 67 | 8.830 | 5.698 | −5.824 | 0.013 | +0.009 | 9, 7, 7 |
| Ba 68 | 8.837 | 10.912 | −1.866 | held |  | 9, 9, 9 |
| Ba 69 | 5.792 | 1.594 | 1.872 | held |  | 9, 9, 9 |
| Ba 70 | 3.677 | 5.741 | 1.881 | held |  | 9, 9, 9 |
| Ba 71 | 6.776 | 9.861 | 2.130 | held |  | 9, 9, 9 |
| Ba 72 | 2.719 | 2.624 | 6.330 | 0.251 | +0.251 | 9, 8, 8 |

These are the cut slab's bonds that have an atom within 2 Å of the outermost ones, with the same pairs of atoms after relaxing.

| Bond | Count | Mean and range as cut (Å) | Relaxed (Å) |
| --- | --- | --- | --- |
| Ba–Cl | 13 | 3.084 (3.05 to 3.11) | 3.170 (3.00 to 3.27) |
| Ba–Br | 18 | 3.390 (3.31 to 3.47) | 3.387 (3.27 to 3.51) |
| Sr–Br | 30 | 3.358 (3.25 to 3.51) | 3.311 (3.16 to 3.46) |
| Sr–Cl | 29 | 2.976 (2.92 to 3.05) | 2.968 (2.86 to 3.16) |

The surface stress f is the face's pull on the crystal along it. VASP printed these stresses for the slab's lowest point and then for the crystal, where a negative one is tension. x and y are those of the coordinates above, in which the surface cell's edges are (10.329, 0.000) and (4.072, 12.450) Å.

```
  Direction    XX          YY          ZZ          XY          YZ          ZX
  in kB      -7.87802    -3.68393    -0.21947    -2.53476     0.05396    -0.13807

  Direction    XX          YY          ZZ          XY          YZ          ZX
  in kB      -0.29133     0.30787    -0.34348     0.29509     0.16816    -0.02873
```

With the slab's cell of 4025.2 Å³, and the 2043.3 Å³ that its atoms fill in the crystal, f = −0.01 (σ_slab V_slab − σ_crystal V_crystal)/2A in N/m. So f_xx = −0.01 × (−7.878 × 4025.2 − (−0.291) × 2043.3)/(2 × 128.60) = 1.21 N/m, and likewise f_yy = 0.60 and f_xy = 0.42. Its principal values are 0.39 and 1.42 N/m. A positive value means that the face would shrink, and each is the mean of the slab's two sides.

At point 1, one step from the lowest, the slab's stress was:

```
  Direction    XX          YY          ZZ          XY          YZ          ZX
  in kB      -8.03811    -3.85210    -0.59089    -2.53766    -0.08290    -0.29080
```

That step changes a principal value by at most 0.03 N/m.

At the starting geometry the slab's stress and the crystal's on the finer mesh were:

```
  Direction    XX          YY          ZZ          XY          YZ          ZX
  in kB      -8.03277    -4.14215    -0.61132    -2.65529    -0.07339    -0.28928

  Direction    XX          YY          ZZ          XY          YZ          ZX
  in kB      -0.30593    -0.35213    -0.42549     0.03178     0.15569    -0.03546
```

There f_xx, f_yy and f_xy are 1.23, 0.63 and 0.42 N/m on the usual mesh, and 1.23, 0.62 and 0.42 on the finer. The largest change of a principal value is 0.01 N/m.

The error bar of this face's principal stresses, in N/m, is 0.026 for the last step and 0.005 for the mesh, which combine as √(0.026² + 0.005²) = 0.026. It leaves out the thickness and the held atoms.

By Tersoff and Hamann's rule, an STM's current follows the density of the states between the Fermi level and the bias, at the tip. The tip is set to follow the density that those states have on average 2.5 Å above the outermost atom, or 8 times their largest near 5 Å if that is more. From VASP's partial densities the program returned:

| States | Window on the slab's zero (eV) | Levels in it | Density followed (e/Å³) | Lowest and highest tip (Å) | Corrugation (Å) |
| --- | --- | --- | --- | --- | --- |
| filled | −3.09 to −2.58 | 34 | 2.67e−04 | −1.83 and 3.14 | at least 4.97 |
| empty | 2.26 to 2.77 | 9 | 1.93e−04 | 0.21 and 3.10 | at least 2.89 |

The tip is kept between −2.0 and 5 Å. An image that rests on few levels depends on the k-mesh. A crystal with a gap would have to be doped, or be a thin film on a conductor, to be imaged.

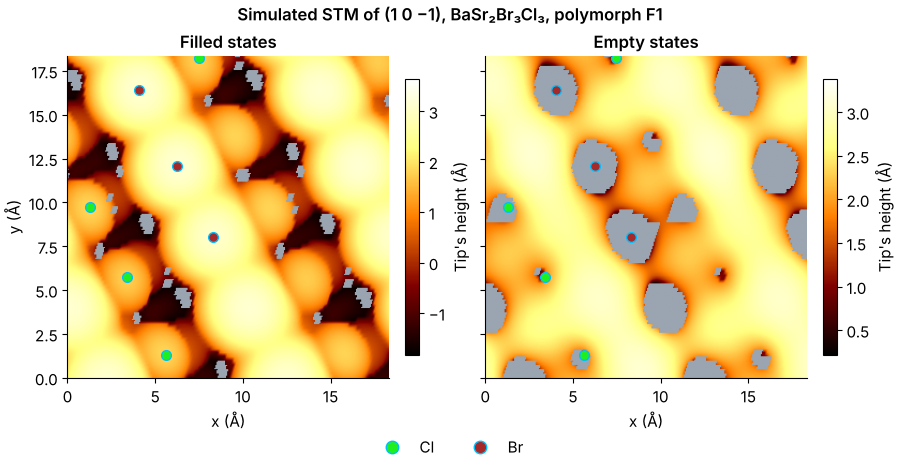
The (1 0 −1) slab's upper side in a simulated constant-current STM, from its filled and empty states within 0.5 eV of the gap. Heights are from the outermost atom, and the atoms within 1.2 Å of that are marked in the left half. In the grey areas the tip came within 1.5 Å of an atom, or within 0.15 Å of its lowest allowed height, before it reached that current, and gaps of under about 1 Å between such areas are grey too.

#### The (010) face

The slab has 72 atoms in 2 repeats of the crystal, and as cut is 17.0 Å thick between its outermost atoms, with 15.8 Å of vacuum. Its surface cell is 9.198 by 12.231 Å at 79.8°, with an area of 110.70 Å², and its k-mesh is 2×1×1. The cut breaks 4 Ba–Br bonds, 8 Sr–Br bonds, 4 Sr–Cl bonds and 2 Ba–Cl bonds in each surface cell. For speed the projectors are applied in real space, here and in the crystal's run. Its two sides differ, so a dipole correction is applied, and the energy is the mean of the two. The 27 atoms nearest the middle are held.

The crystal itself is calculated first, in a cell with the same surface vectors and a 2×1×2 mesh, so that errors of the mesh cancel. VASP printed:

```
  FREE ENERGIE OF THE ION-ELECTRON SYSTEM (eV)
  ---------------------------------------------------
  free  energy   TOTEN  =      -590.05882834 eV

  energy  without entropy=     -590.05882834  energy(sigma->0) =     -590.05882834

 POSITION                                       TOTAL-FORCE (eV/Angst)
 -----------------------------------------------------------------------------------
      6.38796     10.34257      2.99497        -0.000582      0.000726      0.000051
     -0.75598      3.59205      7.48888        -0.000097      0.000257      0.001786
      0.68075     12.48289      6.40743        -0.001070     -0.000302     -0.001128
      4.97398      1.66351      1.77819        -0.002525     -0.001156     -0.001639
      1.84127      2.51666      3.02110        -0.000399     -0.000294     -0.001696
      6.19139      7.64582      7.54363        -0.003088     -0.001277      0.000504
      5.34662      4.39128      6.28472        -0.001132     -0.000679      0.000149
      2.70272      5.52103      1.66068        -0.001785      0.000211      0.000658
      8.70415      6.43621      2.92552         0.000652      0.000404     -0.000680
      3.82875     11.63520      7.58330        -0.002921      0.000448      0.000541
      3.01646      8.57733      6.36074         0.000070     -0.001891     -0.000867
      9.52888      9.60197      1.59402        -0.002854     -0.000766      0.000514
      4.87761     14.90834      8.50181         0.001596      0.000242      0.000768
      3.02467     11.20655      3.96730        -0.008566     -0.004839      0.005487
      8.42667      0.94066      0.72906        -0.003749      0.004808     -0.003758
      6.38716     13.14251      5.40963         0.002448      0.002167      0.004760
      0.30580      6.95988      8.47492         0.017550     -0.007114     -0.004273
      7.65613      3.18076      3.87980         0.003911     -0.001563      0.002756
      6.11949      4.94956      0.79652         0.018755      0.000860     -0.011036
      1.86561      5.13186      5.37832        -0.001436      0.003352     -0.011025
      7.24727     10.92925      8.50285        -0.000672      0.009777      0.002275
      5.35956      7.07407      3.92841        -0.005532     -0.002665      0.000359
      3.79590      8.86099      0.72617        -0.004154      0.001990      0.005060
      8.76261      9.13305      5.42304         0.008769      0.004024      0.004352
      5.60302      9.99157      5.86103        -0.003776     -0.002884      0.011719
      1.23049     10.13377      8.09988        -0.001049     -0.001250     -0.004063
      3.23509     13.98143      5.84293        -0.000538      0.002699     -0.000851
      9.29389      4.10105      1.19381        -0.001783     -0.001384     -0.001439
      8.05404     14.10839      8.02718        -0.000979     -0.000276     -0.000711
      7.88583      5.94778      5.78413         0.000446     -0.000166     -0.002162
      4.46022      3.97923      3.47649        -0.001347     -0.000811     -0.000019
      6.95981      8.06906      1.18752         0.000808      0.000795     -0.000819
      3.54268      6.12106      8.08660        -0.000808     -0.000752      0.003272
      8.99771     11.97806      3.49686        -0.002120     -0.001951     -0.000968
      4.58135     12.10663      1.19157         0.000029     -0.000262      0.000667
      2.15390      7.96110      3.46916        -0.002073     -0.000475      0.001458
 -----------------------------------------------------------------------------------
    total drift:                                0.035582      0.014354      0.000907
```

Its 36 atoms have −590.0588 eV, or −16.39052 eV each, and its largest force is 0.022 eV/Å. Those leftover forces are taken off the slab's, and the work that they do is added back to its energy, so that only the face moves the atoms.

The slab's point 1:

```
       N       E                     dE             d eps       ncg     rms          rms(c)
DAV:   1    -0.117416411801E+04   -0.11742E+04   -0.17693E+01  1710   0.965E+00    0.272E+01
DAV:   2    -0.117437504507E+04   -0.21093E+00   -0.33075E+00  2460   0.411E+00    0.216E+01
DAV:   3    -0.117404313956E+04    0.33191E+00   -0.86894E-01  2175   0.223E+00    0.177E+00
DAV:   4    -0.117406779088E+04   -0.24651E-01   -0.40041E-01  2040   0.933E-01    0.111E+00
DAV:   5    -0.117406636562E+04    0.14253E-02   -0.29650E-02  2430   0.370E-01    0.118E+00
DAV:   6    -0.117405014319E+04    0.16222E-01   -0.50643E-03  1860   0.239E-01    0.911E-01
DAV:   7    -0.117403834117E+04    0.11802E-01   -0.17231E-02  1875   0.315E-01    0.293E-01
DAV:   8    -0.117403799785E+04    0.34331E-03   -0.87422E-03  2340   0.169E-01    0.255E-01
DAV:   9    -0.117403796929E+04    0.28568E-04   -0.95193E-04  2235   0.583E-02    0.197E-01
DAV:  10    -0.117403682943E+04    0.11399E-02   -0.99805E-04  1770   0.160E-01    0.116E-01
DAV:  11    -0.117403650406E+04    0.32537E-03   -0.34464E-03  1710   0.208E-01    0.110E-01
DAV:  12    -0.117403865040E+04   -0.21463E-02   -0.67750E-03  1995   0.154E-01    0.734E-02
DAV:  13    -0.117403947988E+04   -0.82949E-03   -0.22006E-03  2010   0.802E-02    0.924E-02
DAV:  14    -0.117404092642E+04   -0.14465E-02   -0.47264E-04  1950   0.617E-02    0.763E-02
DAV:  15    -0.117404326068E+04   -0.23343E-02   -0.11175E-03  1710   0.947E-02    0.328E-02
DAV:  16    -0.117404400211E+04   -0.74143E-03   -0.86686E-04  2010   0.412E-02    0.329E-02
DAV:  17    -0.117404408662E+04   -0.84508E-04   -0.57902E-05  1500   0.203E-02    0.333E-02
DAV:  18    -0.117404498948E+04   -0.90287E-03   -0.33025E-04  1470   0.354E-02    0.593E-02
DAV:  19    -0.117404525140E+04   -0.26191E-03   -0.15222E-04  1785   0.299E-02    0.539E-02
DAV:  20    -0.117404528940E+04   -0.38003E-04   -0.18517E-05  1290   0.160E-02    0.449E-02
DAV:  21    -0.117404547367E+04   -0.18427E-03   -0.11673E-04  1575   0.238E-02    0.229E-02
DAV:  22    -0.117404555151E+04   -0.77831E-04   -0.66120E-05  1560   0.194E-02    0.320E-02
DAV:  23    -0.117404556563E+04   -0.14124E-04   -0.19801E-05  1290   0.174E-02
   1 F= -.11740456E+04 E0= -.11740456E+04  d E =-.421242E-29

  FREE ENERGIE OF THE ION-ELECTRON SYSTEM (eV)
  ---------------------------------------------------
  free  energy   TOTEN  =     -1174.04556563 eV

  energy  without entropy=    -1174.04556563  energy(sigma->0) =    -1174.04556563

 dipolmoment           0.000000      0.000000      0.184683 electrons x Angstroem

 POSITION                                       TOTAL-FORCE (eV/Angst)
 -----------------------------------------------------------------------------------
      9.37307      9.51658      8.56114         0.007614      0.007322      0.011658
      2.62418      5.42035      8.67149         0.002251      0.005247      0.002740
      4.93409      1.65647      8.68208         0.004321      0.025447      0.023827
      8.75622      6.46059     10.22843         0.002291      0.001526     -0.004056
      6.36654     10.41217     10.22360         0.008857     -0.008068      0.002123
      1.88861      2.45556     10.26256        -0.003954      0.010526     -0.009298
      5.34662      4.39128     13.45855        -0.047715     -0.015377     -0.119682
      3.01646      8.57733     13.53457        -0.053861     -0.025642     -0.261000
      7.70238      0.44749     13.58126        -0.019881     -0.038398     -0.233962
      8.44186      3.59205     14.66271         0.025735      0.022367     -0.021685
      6.19139      7.64582     14.71746         0.022607      0.013679     -0.029816
      3.82875     11.63520     14.75713         0.024097      0.006287     -0.058012
      5.05677      1.59645     17.99687         0.014755     -0.063789     -0.036817
      9.60466      9.55091     18.06353        -0.082115      0.052815     -0.026716
      2.67808      5.69339     18.18104         0.023258     -0.070518     -0.109577
      6.40825     10.46609     19.32837         0.067622      0.011264     -0.041298
      1.91584      2.33705     19.39782         0.051187     -0.057272      0.171533
      8.74321      6.54654     19.42395        -0.089339      0.106918      0.258611
      2.91568      8.45512     22.57922         0.007718      0.005353      0.011146
      7.88191      0.52728     22.73854        -0.021649     -0.002643      0.010872
      5.53170      4.60335     22.70043        -0.028342     -0.002462     -0.000191
      6.00357      7.70404     24.10256        -0.002759      0.005759     -0.004256
      3.97591     11.54377     24.06308         0.001748     -0.001131      0.014685
      8.51552      3.63278     24.15017         0.020106     -0.003222      0.007348
      4.16833      8.98154      7.70317        -0.021649     -0.013705      0.031987
      8.71249      1.24174      7.69550        -0.020208     -0.009426      0.037023
      6.55069      5.15088      7.73054        -0.025584     -0.024308     -0.013614
      7.58893      3.14640     11.11657        -0.010254     -0.003398      0.007941
      5.30949      7.02431     11.14654        -0.010771      0.009281     -0.000220
      2.97440     11.18340     11.11348        -0.041645     -0.023454     -0.003412
      1.87905      5.12889     12.52359        -0.005198     -0.000044      0.001237
      4.23824      1.10300     12.55452        -0.001292      0.006622      0.000241
      8.76297      9.15817     12.55123         0.021735      0.006698      0.001501
      9.50364      6.95988     15.64874        -0.013725      0.010463     -0.022884
      2.70139      2.87293     15.67564         0.009430     -0.008207     -0.026533
      7.24727     10.92925     15.67668        -0.002914     -0.005043     -0.003771
      8.52162      0.85547     17.12902        -0.002362     -0.010034     -0.059865
      6.13077      4.97055     17.13191         0.003605      0.022491     -0.050090
      3.82358      8.97945     17.19937         0.017204     -0.009448     -0.117848
      5.30682      7.24178     20.26503         0.008930     -0.014834     -0.000557
      3.06605     11.07524     20.26856        -0.001977     -0.001173      0.003333
      7.73853      3.16090     20.35599        -0.002658     -0.008358      0.020928
      8.60844      9.23825     21.92818         0.009358     -0.003127      0.011949
      1.85948      5.08284     21.72893         0.014307      0.004140      0.030591
      4.30052      1.05530     21.83407        -0.003498      0.005989      0.015102
      8.24269     11.85110     26.00597         0.004331     -0.024660     -0.010386
      9.95414      7.00965     25.09649        -0.009786     -0.006975     -0.018455
      3.14681      3.17626     24.99943        -0.008540     -0.007392     -0.032232
      6.86994      7.99752      8.69560        -0.001361      0.007819     -0.011453
      9.20900      4.05548      8.71292         0.023120     -0.004588      0.000162
      4.45169      3.93743     10.48667         0.010770      0.007405      0.011802
      7.88583      5.94778     12.95796         0.030335      0.009867      0.348053
      1.05888      1.94602     13.01676         0.022744     -0.021725      0.270893
      5.60302      9.99157     13.03486         0.031530      0.051959      0.237530
      5.87783      2.07299     15.20101         0.011988     -0.010129     -0.060843
     10.42833     10.13377     15.27370        -0.007229      0.027506     -0.090555
      2.48769      0.06355     17.59037        -0.009506      0.058974      0.035893
      6.99799      8.13094     17.59666         0.010745     -0.012148      0.025488
      2.16669      8.01425     19.77795        -0.003115      0.002647     -0.007038
      5.45035      9.88631     22.12614         0.006452     -0.001548     -0.039530
      8.06461      6.09808     22.56072        -0.000588      0.003927     -0.060643
      1.23161      2.01196     22.55230         0.000394      0.008929     -0.055115
      3.50243      6.07318     24.09391        -0.002469      0.005697      0.017754
      5.96784      2.15589     24.20328         0.007041      0.004730     -0.016757
      2.34897      0.03803      8.44568         0.005027      0.007189     -0.013227
      2.19147      7.98303     10.43148         0.028958      0.016181      0.010338
      9.00220     11.99103     10.47114         0.021326      0.010185      0.001818
      3.54268      6.12106     15.26043        -0.008172     -0.018803     -0.082718
      9.30707      4.10111     17.59442        -0.009159     -0.053128      0.116082
      9.08181     12.00221     19.86048         0.003079      0.005650     -0.005729
      4.55263      3.96876     19.84784        -0.002142     -0.004908      0.009551
     10.42154     10.15017     24.52990        -0.011165      0.020224     -0.001900
 -----------------------------------------------------------------------------------
    total drift:                               -0.031262     -0.003239      0.057317
```

The slab's point 2, which is its lowest:

```
       N       E                     dE             d eps       ncg     rms          rms(c)
DAV:   1    -0.117373245885E+04   -0.11737E+04   -0.44431E+01  1500   0.817E+00    0.157E+00
DAV:   2    -0.117404773410E+04   -0.31528E+00   -0.15937E+00  2160   0.298E+00    0.643E-01
DAV:   3    -0.117405367585E+04   -0.59418E-02   -0.40995E-02  2025   0.431E-01    0.464E-01
DAV:   4    -0.117405332031E+04    0.35554E-03   -0.28567E-03  2490   0.977E-02    0.396E-01
DAV:   5    -0.117405196210E+04    0.13582E-02   -0.43242E-03  1950   0.109E-01    0.166E-01
DAV:   6    -0.117405212161E+04   -0.15951E-03   -0.38352E-03  2310   0.101E-01    0.170E-01
DAV:   7    -0.117405218357E+04   -0.61963E-04   -0.38288E-04  2100   0.391E-02    0.143E-01
DAV:   8    -0.117405220787E+04   -0.24300E-04   -0.15535E-04  1845   0.304E-02    0.135E-01
DAV:   9    -0.117405221864E+04   -0.10770E-04   -0.24025E-04  1770   0.346E-02    0.259E-02
DAV:  10    -0.117405225877E+04   -0.40132E-04   -0.14301E-04  1920   0.209E-02    0.258E-02
DAV:  11    -0.117405230692E+04   -0.48144E-04   -0.51468E-06  1230   0.108E-02    0.177E-02
DAV:  12    -0.117405242989E+04   -0.12297E-03   -0.22393E-05  1215   0.190E-02    0.888E-03
DAV:  13    -0.117405245394E+04   -0.24050E-04   -0.16523E-05  1290   0.120E-02    0.104E-02
DAV:  14    -0.117405246242E+04   -0.84873E-05   -0.52013E-06  1245   0.126E-02
   1 F= -.11740525E+04 E0= -.11740525E+04  d E =-.145657E-22

  FREE ENERGIE OF THE ION-ELECTRON SYSTEM (eV)
  ---------------------------------------------------
  free  energy   TOTEN  =     -1174.05246242 eV

  energy  without entropy=    -1174.05246242  energy(sigma->0) =    -1174.05246242

 dipolmoment           0.000000      0.000000      0.210222 electrons x Angstroem

 POSITION                                       TOTAL-FORCE (eV/Angst)
 -----------------------------------------------------------------------------------
      9.37517      9.52108      8.57049        -0.003174      0.000243      0.002043
      2.62553      5.42684      8.67975         0.000150      0.002269      0.003508
      4.93441      1.67469      8.70361        -0.002910      0.000060      0.002900
      8.75670      6.46533     10.22832         0.001550      0.002207     -0.002922
      6.37562     10.41320     10.22562         0.000573      0.000941     -0.000594
      1.88872      2.46411     10.26626         0.001569      0.002880     -0.001798
      5.34662      4.39128     13.45855        -0.052982     -0.005062     -0.110578
      3.01646      8.57733     13.53457        -0.046775     -0.024023     -0.248132
      7.70238      0.44749     13.58126        -0.019816     -0.030450     -0.226893
      8.44186      3.59205     14.66271         0.023302      0.021572     -0.015094
      6.19139      7.64582     14.71746         0.023618      0.015408     -0.029556
      3.82875     11.63520     14.75713         0.022202      0.006164     -0.056863
      5.05677      1.59645     17.99687         0.013799     -0.058425     -0.038798
      9.60466      9.55091     18.06353        -0.077923      0.045797     -0.027045
      2.67808      5.69339     18.18104         0.020072     -0.066329     -0.110672
      6.40825     10.46609     19.32837         0.068820      0.007375     -0.055492
      1.91584      2.33705     19.39782         0.047448     -0.048737      0.158654
      8.74321      6.54654     19.42395        -0.080586      0.103067      0.239485
      2.93129      8.45862     22.57690        -0.000650      0.000388      0.003432
      7.87197      0.52567     22.73089        -0.000061     -0.000866      0.002939
      5.51810      4.60431     22.69620        -0.000966      0.003044      0.003445
      6.00746      7.70218     24.08517         0.003530     -0.000209     -0.001380
      3.97660     11.55113     24.04921        -0.002744      0.003978     -0.002084
      8.52080      3.63203     24.12559         0.001006      0.003000     -0.005127
      4.15125      8.97909      7.73693        -0.009990     -0.010612     -0.002663
      8.69567      1.22719      7.74667        -0.006646      0.002713     -0.014026
      6.54361      5.14544      7.73231        -0.008994     -0.005936      0.003148
      7.58733      3.15499     11.12500         0.004606     -0.011953     -0.012279
      5.31286      7.03525     11.15187        -0.012754     -0.014673     -0.011643
      2.97102     11.18128     11.11710        -0.009166     -0.010128      0.012126
      1.87639      5.12967     12.53168        -0.003604     -0.003055     -0.027394
      4.23464      1.10528     12.55643         0.006474      0.010607     -0.002954
      8.77011      9.15984     12.55459         0.003957      0.004493      0.001924
      9.50364      6.95988     15.64874        -0.015134      0.010259     -0.018548
      2.70139      2.87293     15.67564         0.008323     -0.008137     -0.022280
      7.24727     10.92925     15.67668        -0.003275     -0.002980     -0.003972
      8.52162      0.85547     17.12902        -0.000649     -0.003487     -0.060967
      6.13077      4.97055     17.13191         0.006833      0.017282     -0.049625
      3.82358      8.97945     17.19937         0.016855     -0.007552     -0.113498
      5.31702      7.23478     20.25716        -0.010935      0.002657      0.016250
      3.06776     11.08093     20.26582         0.000215     -0.012482      0.003047
      7.74508      3.16468     20.36153        -0.012740     -0.007787      0.012907
      8.62284      9.23445     21.91859        -0.006552      0.010544     -0.014122
      1.86912      5.09395     21.72353         0.010261     -0.008551      0.000577
      4.30031      1.05564     21.82344         0.015811      0.007644      0.021392
      8.22333     11.83042     25.97460        -0.005826     -0.001646     -0.008874
      9.94005      7.01036     25.06525         0.007963      0.006188      0.004609
      3.13636      3.16434     24.96248         0.011970     -0.005054     -0.012266
      6.87040      7.99814      8.69377         0.000310      0.004820     -0.002854
      9.21142      4.05956      8.72103        -0.001136     -0.002576     -0.003940
      4.45385      3.95084     10.50065        -0.002547     -0.002516     -0.001229
      7.88583      5.94778     12.95796         0.036411      0.018762      0.349100
      1.05888      1.94602     13.01676         0.023062     -0.020082      0.277479
      5.60302      9.99157     13.03486         0.039190      0.054984      0.236466
      5.87783      2.07299     15.20101         0.010347     -0.010906     -0.057958
     10.42833     10.13377     15.27370        -0.008002      0.024982     -0.087733
      2.48769      0.06355     17.59037        -0.007158      0.052152      0.031490
      6.99799      8.13094     17.59666         0.009039     -0.008918      0.021674
      2.16777      8.01503     19.78189        -0.000594      0.000606      0.003684
      5.45981      9.88848     22.11982         0.001124      0.000826      0.003542
      8.05497      6.09028     22.51300        -0.001491      0.003050     -0.000466
      1.22395      2.01143     22.50573        -0.005811     -0.003643      0.005722
      3.49659      6.07530     24.10211         0.002476      0.002588      0.002204
      5.96856      2.15837     24.19278         0.001611     -0.002252     -0.001216
      2.35509      0.04375      8.45854        -0.001435      0.000889     -0.001828
      2.19527      7.98998     10.44187         0.000505      0.002582      0.000046
      9.00892     11.99910     10.47812         0.000016      0.001120     -0.002852
      3.54268      6.12106     15.26043        -0.008525     -0.014567     -0.069851
      9.30707      4.10111     17.59442        -0.008747     -0.046638      0.106190
      9.08116     12.00150     19.85717        -0.002121      0.000541      0.002913
      4.55140      3.96821     19.84963        -0.001641     -0.001593      0.002335
     10.42656     10.15313     24.51932        -0.000937      0.003141      0.002830
 -----------------------------------------------------------------------------------
    total drift:                               -0.021383     -0.060243      0.034122
```

The whole job in r²SCAN+rVV10, with the crystal's run, took 19 minutes on a machine with 60 CPU cores. For each point the relaxation's driver returned the following. Its force is the largest on a free atom, after the crystal's are taken off.

| Point | Energy (eV) | Work added back (eV) | Largest force (eV/Å) | Surface energy (J/m²) | Expected further fall (J/m²) | Electronic cycles |
| --- | --- | --- | --- | --- | --- | --- |
| 1 | −1174.0456 | 0.0111 | 0.063 | 0.4402 | 0.0006 | 23 |
| 2 | −1174.0525 | 0.0106 | 0.022 | 0.4397 | 0.0001 | 14 |

At the lowest point, γ = (E_slab + W − N e_crystal)/2A = (−1174.0525 + (0.0106) − 72 × (−16.39052))/(2 × 110.70) = 0.02744 eV/Å², or 0.440 J/m². PET-MAD gave 0.435. The largest force on a held atom is 0.35 eV/Å. The relaxation ends here, since the forces on free atoms are under 0.04 eV/Å.

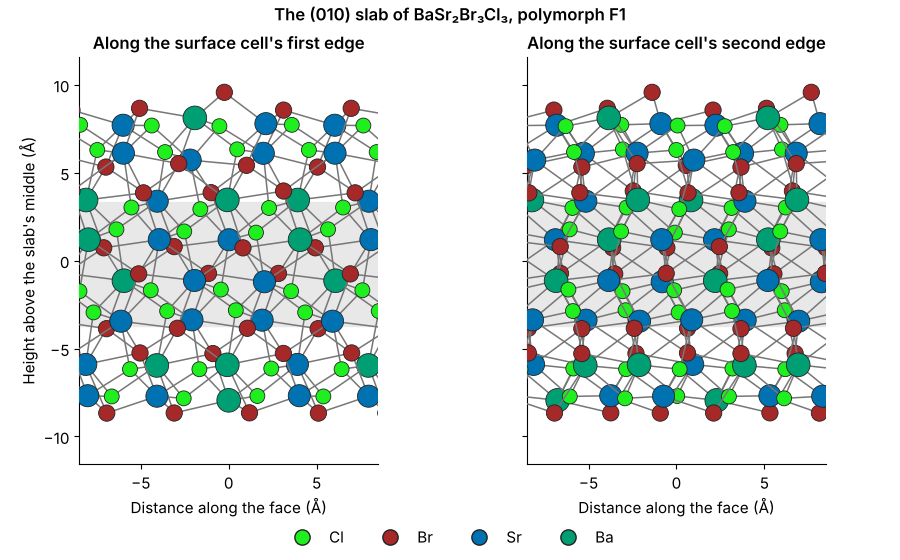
The (010) slab at its lowest point in DFT, seen edge on from two directions, with vacuum above and below. The grey band spans the atoms that were held where the crystal has them.

To test the thickness, the same cut is relaxed in PET-MAD with more repeats and a deeper skin of free atoms, in the cut's own symmetry. It returned:

| Atoms | Thickness (Å) | Energy (eV) | Crystal's energy per atom (eV) | γ (J/m²) |
| --- | --- | --- | --- | --- |
| 72 | 17.01 | −330.7258 | −4.676951 | 0.4353 |
| 108 | 26.23 | −499.2196 | −4.676951 | 0.4263 |

Once relaxed it has Br outermost. The atom that moved most is Br 46, by 1.71 Å. The atoms are numbered in the order of VASP's output. In the table x and y lie in the face and z is the height above the slab's middle, all in Å. The move is from the atom's place in the crystal, and a positive outward move is away from the middle. Neighbours are counted out to the bonds' cutoffs.

| Atom | x | y | z | Move | Outward | Neighbours in the crystal, as cut and relaxed |
| --- | --- | --- | --- | --- | --- | --- |
| Cl 1 | 9.375 | 9.521 | −7.832 | 0.263 | +0.197 | 4, 3, 3 |
| Cl 2 | 2.626 | 5.427 | −7.723 | 0.197 | +0.155 | 4, 3, 3 |
| Cl 3 | 4.934 | 1.675 | −7.699 | 0.252 | +0.248 | 4, 3, 3 |
| Cl 4 | 8.757 | 6.465 | −6.175 | 0.142 | −0.129 | 4, 4, 4 |
| Cl 5 | 6.376 | 10.413 | −6.177 | 0.091 | −0.057 | 4, 4, 4 |
| Cl 6 | 1.889 | 2.464 | −6.137 | 0.101 | −0.071 | 4, 4, 4 |
| Cl 7 | 5.347 | 4.391 | −2.944 | held |  | 4, 4, 4 |
| Cl 8 | 3.016 | 8.577 | −2.868 | held |  | 4, 4, 4 |
| Cl 9 | 7.702 | 0.447 | −2.822 | held |  | 4, 4, 4 |
| Cl 10 | 8.442 | 3.592 | −1.740 | held |  | 4, 4, 4 |
| Cl 11 | 6.191 | 7.646 | −1.685 | held |  | 4, 4, 4 |
| Cl 12 | 3.829 | 11.635 | −1.646 | held |  | 4, 4, 4 |
| Cl 13 | 5.057 | 1.596 | 1.594 | held |  | 4, 4, 4 |
| Cl 14 | 9.605 | 9.551 | 1.661 | held |  | 4, 4, 4 |
| Cl 15 | 2.678 | 5.693 | 1.778 | held |  | 4, 4, 4 |
| Cl 16 | 6.408 | 10.466 | 2.926 | held |  | 4, 4, 4 |
| Cl 17 | 1.916 | 2.337 | 2.995 | held |  | 4, 4, 4 |
| Cl 18 | 8.743 | 6.547 | 3.021 | held |  | 4, 4, 4 |
| Cl 19 | 2.931 | 8.459 | 6.174 | 0.167 | −0.111 | 4, 4, 4 |
| Cl 20 | 7.872 | 0.526 | 6.328 | 0.142 | −0.033 | 4, 4, 4 |
| Cl 21 | 5.518 | 4.604 | 6.293 | 0.204 | −0.114 | 4, 4, 4 |
| Cl 22 | 6.007 | 7.702 | 7.682 | 0.251 | +0.193 | 4, 3, 3 |
| Cl 23 | 3.977 | 11.551 | 7.646 | 0.181 | +0.103 | 4, 3, 3 |
| Cl 24 | 8.521 | 3.632 | 7.723 | 0.143 | +0.139 | 4, 3, 3 |
| Br 25 | 4.151 | 8.979 | −8.666 | 0.408 | +0.163 | 5, 3, 3 |
| Br 26 | 8.696 | 1.227 | −8.656 | 0.423 | +0.156 | 5, 3, 3 |
| Br 27 | 6.544 | 5.145 | −8.671 | 0.524 | +0.238 | 5, 3, 3 |
| Br 28 | 7.587 | 3.155 | −5.278 | 0.102 | −0.071 | 5, 5, 5 |
| Br 29 | 5.313 | 7.035 | −5.251 | 0.078 | −0.050 | 5, 5, 5 |
| Br 30 | 2.971 | 11.181 | −5.286 | 0.064 | +0.024 | 5, 5, 5 |
| Br 31 | 1.876 | 5.130 | −3.871 | 0.023 | +0.020 | 5, 5, 5 |
| Br 32 | 4.235 | 1.105 | −3.846 | 0.036 | +0.027 | 5, 5, 5 |
| Br 33 | 8.770 | 9.160 | −3.848 | 0.051 | +0.042 | 5, 5, 5 |
| Br 34 | 9.504 | 6.960 | −0.754 | held |  | 5, 5, 5 |
| Br 35 | 2.701 | 2.873 | −0.727 | held |  | 5, 5, 5 |
| Br 36 | 7.247 | 10.929 | −0.726 | held |  | 5, 5, 5 |
| Br 37 | 8.522 | 0.855 | 0.726 | held |  | 5, 5, 5 |
| Br 38 | 6.131 | 4.971 | 0.729 | held |  | 5, 5, 5 |
| Br 39 | 3.824 | 8.979 | 0.797 | held |  | 5, 5, 5 |
| Br 40 | 5.317 | 7.235 | 3.854 | 0.056 | −0.025 | 5, 5, 5 |
| Br 41 | 3.068 | 11.081 | 3.863 | 0.069 | −0.065 | 5, 5, 5 |
| Br 42 | 7.745 | 3.165 | 3.959 | 0.038 | −0.009 | 5, 5, 5 |
| Br 43 | 8.623 | 9.234 | 5.516 | 0.212 | +0.137 | 5, 5, 5 |
| Br 44 | 1.869 | 5.094 | 5.321 | 0.109 | −0.089 | 5, 5, 5 |
| Br 45 | 4.300 | 1.056 | 5.421 | 0.073 | −0.002 | 5, 5, 5 |
| Br 46 | 8.223 | 11.830 | 9.572 | 1.715 | +1.097 | 5, 3, 2 |
| Br 47 | 9.940 | 7.010 | 8.662 | 0.388 | +0.161 | 5, 3, 3 |
| Br 48 | 3.136 | 3.164 | 8.560 | 0.438 | +0.057 | 5, 3, 3 |
| Sr 49 | 6.870 | 7.998 | −7.709 | 0.351 | −0.332 | 9, 6, 6 |
| Sr 50 | 9.211 | 4.060 | −7.682 | 0.365 | −0.353 | 9, 6, 6 |
| Sr 51 | 4.454 | 3.951 | −5.902 | 0.152 | +0.150 | 9, 9, 9 |
| Sr 52 | 7.886 | 5.948 | −3.445 | held |  | 9, 9, 9 |
| Sr 53 | 1.059 | 1.946 | −3.386 | held |  | 9, 9, 9 |
| Sr 54 | 5.603 | 9.992 | −3.368 | held |  | 9, 9, 9 |
| Sr 55 | 5.878 | 2.073 | −1.202 | held |  | 9, 9, 9 |
| Sr 56 | 10.428 | 10.134 | −1.129 | held |  | 9, 9, 9 |
| Sr 57 | 2.488 | 0.064 | 1.188 | held |  | 9, 9, 9 |
| Sr 58 | 6.998 | 8.131 | 1.194 | held |  | 9, 9, 9 |
| Sr 59 | 2.168 | 8.015 | 3.379 | 0.098 | −0.097 | 9, 9, 9 |
| Sr 60 | 5.460 | 9.888 | 5.717 | 0.171 | −0.067 | 9, 9, 8 |
| Sr 61 | 8.055 | 6.090 | 6.110 | 0.306 | +0.267 | 9, 9, 9 |
| Sr 62 | 1.224 | 2.011 | 6.103 | 0.260 | +0.242 | 9, 9, 9 |
| Sr 63 | 3.497 | 6.075 | 7.699 | 0.340 | −0.328 | 9, 6, 6 |
| Sr 64 | 5.969 | 2.158 | 7.790 | 0.312 | −0.310 | 9, 6, 6 |
| Ba 65 | 2.355 | 0.044 | −7.944 | 0.109 | −0.093 | 9, 6, 6 |
| Ba 66 | 2.195 | 7.990 | −5.961 | 0.207 | +0.201 | 9, 9, 9 |
| Ba 67 | 9.009 | 11.999 | −5.925 | 0.194 | +0.193 | 9, 9, 9 |
| Ba 68 | 3.543 | 6.121 | −1.142 | held |  | 9, 9, 9 |
| Ba 69 | 9.307 | 4.101 | 1.192 | held |  | 9, 9, 9 |
| Ba 70 | 9.081 | 12.002 | 3.454 | 0.031 | −0.015 | 9, 9, 9 |
| Ba 71 | 4.551 | 3.968 | 3.447 | 0.057 | −0.050 | 9, 9, 9 |
| Ba 72 | 10.427 | 10.153 | 8.116 | 0.035 | +0.030 | 9, 6, 6 |

These are the cut slab's bonds that have an atom within 2 Å of the outermost ones, with the same pairs of atoms after relaxing.

| Bond | Count | Mean and range as cut (Å) | Relaxed (Å) |
| --- | --- | --- | --- |
| Ba–Cl | 10 | 3.084 (3.05 to 3.11) | 3.095 (3.02 to 3.15) |
| Ba–Br | 8 | 3.345 (3.31 to 3.38) | 3.283 (3.13 to 3.54) |
| Sr–Br | 16 | 3.293 (3.25 to 3.33) | 3.251 (2.96 to 5.13) |
| Sr–Cl | 20 | 2.969 (2.92 to 3.05) | 2.939 (2.87 to 3.04) |

The surface stress f is the face's pull on the crystal along it. VASP printed these stresses for the slab's lowest point and then for the crystal, where a negative one is tension. x and y are those of the coordinates above, in which the surface cell's edges are (9.198, 0.000) and (2.176, 12.035) Å.

```
  Direction    XX          YY          ZZ          XY          YZ          ZX
  in kB      -1.86742    -0.22113    -0.18728    -1.08622     0.08743     0.11662

  Direction    XX          YY          ZZ          XY          YZ          ZX
  in kB      -0.27510    -0.27262    -0.31802     0.01661     0.02916     0.06607
```

With the slab's cell of 3631.6 Å³, and the 2043.3 Å³ that its atoms fill in the crystal, f = −0.01 (σ_slab V_slab − σ_crystal V_crystal)/2A in N/m. So f_xx = −0.01 × (−1.867 × 3631.6 − (−0.275) × 2043.3)/(2 × 110.70) = 0.28 N/m, and likewise f_yy = 0.01 and f_xy = 0.18. Its principal values are −0.08 and 0.37 N/m. A positive value means that the face would shrink, and each is the mean of the slab's two sides.

At point 1, one step from the lowest, the slab's stress was:

```
  Direction    XX          YY          ZZ          XY          YZ          ZX
  in kB      -2.02658    -0.32224    -0.65811    -1.08442     0.05006     0.12377
```

That step changes a principal value by at most 0.02 N/m.

The error bar of this face's principal stresses, in N/m, is 0.024 for the last step and 0.005 for the mesh, as tested on (1 0 −1), which combine as √(0.024² + 0.005²) = 0.025. It leaves out the thickness and the held atoms.

By Tersoff and Hamann's rule, an STM's current follows the density of the states between the Fermi level and the bias, at the tip. The tip is set to follow the density that those states have on average 2.5 Å above the outermost atom, or 8 times their largest near 5 Å if that is more. From VASP's partial densities the program returned:

| States | Window on the slab's zero (eV) | Levels in it | Density followed (e/Å³) | Lowest and highest tip (Å) | Corrugation (Å) |
| --- | --- | --- | --- | --- | --- |
| filled | −2.67 to −2.16 | 53 | 1.25e−04 | −1.74 and 3.37 | at least 5.11 |
| empty | 2.97 to 3.48 | 9 | 2.70e−04 | −1.79 and 3.45 | at least 5.24 |

The tip is kept between −2.0 and 5 Å. An image that rests on few levels depends on the k-mesh. A crystal with a gap would have to be doped, or be a thin film on a conductor, to be imaged.

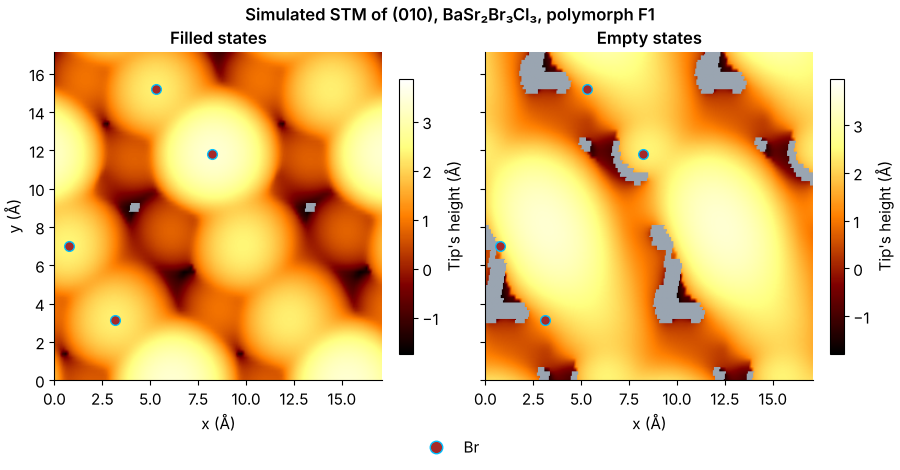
The (010) slab's upper side in a simulated constant-current STM, from its filled and empty states within 0.5 eV of the gap. Heights are from the outermost atom, and the atoms within 1.2 Å of that are marked in the left half. In the grey areas the tip came within 1.5 Å of an atom, or within 0.15 Å of its lowest allowed height, before it reached that current, and gaps of under about 1 Å between such areas are grey too.

#### The (001) face

The slab has 72 atoms in 2 repeats of the crystal, and as cut is 21.9 Å thick between its outermost atoms, with 15.8 Å of vacuum. Its surface cell is 9.198 by 10.329 Å at 102.8°, with an area of 92.63 Å², and its k-mesh is 2×2×1. The cut breaks 1 Ba–Cl bond, 5 Sr–Cl bonds, 3 Ba–Br bonds and 5 Sr–Br bonds in each surface cell. For speed the projectors are applied in real space, here and in the crystal's run. Its two sides differ, so a dipole correction is applied, and the energy is the mean of the two. The 36 atoms nearest the middle are held.

The crystal itself is calculated first, in a cell with the same surface vectors and a 2×2×2 mesh, so that errors of the mesh cancel. VASP printed:

```
  FREE ENERGIE OF THE ION-ELECTRON SYSTEM (eV)
  ---------------------------------------------------
  free  energy   TOTEN  =      -590.08645266 eV

  energy  without entropy=     -590.08645266  energy(sigma->0) =     -590.08645266

 POSITION                                       TOTAL-FORCE (eV/Angst)
 -----------------------------------------------------------------------------------
      2.03553     -0.65764      4.63236         0.002791     -0.003113     -0.001630
      6.26565      5.57561      1.58738        -0.006890     -0.005033     -0.002216
      5.52616      3.32617      4.03643         0.004746      0.006278      0.002943
      2.79777     -0.42965      1.06955        -0.006497      0.005844      0.001859
     -0.33495      1.05081      0.78506         0.006258     -0.011068     -0.003681
      1.83896      2.43180      8.92400        -0.007466     -0.004777     -0.003111
      3.17040      4.79189      0.37308         0.000717      0.004355      0.003042
     -3.94561      6.26063      8.51708        -0.006233      0.012927      0.002243
      4.35172     -2.28448      8.18452         0.007201     -0.007657     -0.002302
     -0.52368      4.06457      5.28384        -0.005835     -0.006216     -0.004382
     -1.33598      1.72051      7.59696         0.006786      0.009281      0.004967
      2.88055      7.83261      4.75046        -0.004708      0.007569      0.004591
      0.52518      6.21613      2.65176         0.006933      0.004699      0.004964
     -1.32776      0.57919      4.22966        -0.007663      0.006579      0.015325
      3.95455      8.39012      1.31217         0.000436      0.005267      0.001096
      2.03473      2.67571      3.03265         0.000007     -0.012812      0.000709
      5.15121      3.01077      9.92529        -0.005399      0.001002     -0.006293
      5.47991      2.10352      0.52007         0.001295      0.006849     -0.003367
     -0.52885      5.23999      8.69499         0.010311     -0.029695     -0.002762
     -2.48682     -0.55859     10.36141        -0.002705      0.002222      0.004512
      2.89484      4.62479      6.29877         0.005744      0.005770     -0.007757
      1.00713     -1.11014      8.00128        -0.000030      0.006611     -0.006310
     -2.85243      6.74076      5.08224         0.005659     -0.000484     -0.003506
      4.41018      1.08354      6.71244         0.004103      0.001024     -0.002580
      1.25058      1.82849      6.10093        -0.000766      0.014532      0.002129
      6.07590      3.93716      6.86653        -0.005101     -0.006056      0.007204
     -1.11734      3.40850      2.43722         0.003649      0.001838     -0.009997
      2.64556      5.26454      9.63158        -0.003144     -0.001995      0.006727
      3.70161      5.46105      3.19493        -0.002546     -0.004480      0.004741
      3.53340      0.13981      9.77606         0.006093      0.000591     -0.009268
      0.10779     -2.76276     10.65667         0.001809      0.000437     -0.005648
      0.31148      6.84665      5.99261        -0.001951     -0.005268      0.004509
     -0.80976      2.31924     10.53863        -0.005910     -0.006293      0.009991
      4.64528      0.45679      3.33436         0.001968      0.001335     -0.007873
     -2.06698      8.46607      2.29404        -0.004595     -0.000882      0.009021
      6.99931     -1.17606      7.00459         0.000937      0.000820     -0.007889
 -----------------------------------------------------------------------------------
    total drift:                                0.019250     -0.004704     -0.008650
```

Its 36 atoms have −590.0865 eV, or −16.39129 eV each, and its largest force is 0.032 eV/Å. Those leftover forces are taken off the slab's, and the work that they do is added back to its energy, so that only the face moves the atoms.

The slab's point 1:

```
       N       E                     dE             d eps       ncg     rms          rms(c)
DAV:   1    -0.117490366448E+04   -0.11749E+04   -0.17100E+01  3330   0.932E+00    0.269E+01
DAV:   2    -0.117507410653E+04   -0.17044E+00   -0.26009E+00  5010   0.400E+00    0.211E+01
DAV:   3    -0.117480775791E+04    0.26635E+00   -0.73808E-01  4245   0.201E+00    0.172E+00
DAV:   4    -0.117483309145E+04   -0.25334E-01   -0.36160E-01  4230   0.871E-01    0.113E+00
DAV:   5    -0.117483335138E+04   -0.25993E-03   -0.18444E-02  4785   0.293E-01    0.117E+00
DAV:   6    -0.117482954674E+04    0.38046E-02   -0.89991E-04  4395   0.717E-02    0.980E-01
DAV:   7    -0.117481099101E+04    0.18556E-01   -0.23678E-02  3510   0.347E-01    0.814E-01
DAV:   8    -0.117481149973E+04   -0.50873E-03   -0.13434E-02  4725   0.218E-01    0.445E-01
DAV:   9    -0.117481113841E+04    0.36133E-03   -0.13850E-03  4020   0.663E-02    0.290E-01
DAV:  10    -0.117481082007E+04    0.31834E-03   -0.44123E-04  3810   0.719E-02    0.352E-01
DAV:  11    -0.117481041962E+04    0.40045E-03   -0.18975E-03  3345   0.203E-01    0.188E-01
DAV:  12    -0.117481119220E+04   -0.77258E-03   -0.63989E-03  4275   0.120E-01    0.165E-01
DAV:  13    -0.117481072411E+04    0.46809E-03   -0.14041E-03  3915   0.573E-02    0.173E-01
DAV:  14    -0.117481138211E+04   -0.65800E-03   -0.10073E-04  3150   0.241E-02    0.149E-01
DAV:  15    -0.117481387524E+04   -0.24931E-02   -0.12774E-03  3270   0.764E-02    0.894E-02
DAV:  16    -0.117481458558E+04   -0.71034E-03   -0.53264E-04  4170   0.447E-02    0.957E-02
DAV:  17    -0.117481449179E+04    0.93797E-04   -0.15661E-04  3480   0.174E-02    0.799E-02
DAV:  18    -0.117481495967E+04   -0.46789E-03   -0.52052E-05  2790   0.168E-02    0.616E-02
DAV:  19    -0.117481703099E+04   -0.20713E-02   -0.97238E-04  3360   0.467E-02    0.615E-02
DAV:  20    -0.117481726259E+04   -0.23160E-03   -0.21010E-04  3630   0.262E-02    0.404E-02
DAV:  21    -0.117481735162E+04   -0.89031E-04   -0.56870E-05  3120   0.156E-02    0.272E-02
DAV:  22    -0.117481752916E+04   -0.17754E-03   -0.29156E-05  2595   0.147E-02    0.184E-02
DAV:  23    -0.117481788870E+04   -0.35954E-03   -0.25955E-04  3570   0.247E-02    0.621E-02
DAV:  24    -0.117481789140E+04   -0.27000E-05   -0.42529E-05  3060   0.152E-02
   1 F= -.11748179E+04 E0= -.11748179E+04  d E =-.525528E-16

  FREE ENERGIE OF THE ION-ELECTRON SYSTEM (eV)
  ---------------------------------------------------
  free  energy   TOTEN  =     -1174.81789140 eV

  energy  without entropy=    -1174.81789140  energy(sigma->0) =    -1174.81789140

 dipolmoment           0.000000      0.000000     -0.056467 electrons x Angstroem

 POSITION                                       TOTAL-FORCE (eV/Angst)
 -----------------------------------------------------------------------------------
      2.28120      8.07963      7.74786         0.045961     -0.000033      0.061089
     -0.40324      3.89770      8.30095        -0.000083      0.013979      0.010273
      7.86488      1.58899     10.61007         0.001691     -0.004175      0.004080
      2.06276      7.77095     11.37159        -0.001726     -0.023269     -0.028867
      5.31131      6.36748     11.65699        -0.021709     -0.005091     -0.007115
      1.89494      2.45233     12.26736        -0.019007      0.008987      0.002050
     -1.30171     10.04621     14.55236         0.038976     -0.097627     -0.152881
      4.39078      6.30513     14.96434         0.087628      0.011148      0.060537
      7.52349      4.82467     15.24883         0.014904      0.037718      0.007052
      4.08943      0.75943     15.76667        -0.002118      0.020677     -0.021889
      1.05405      8.58049     18.21571         0.005184      0.008732      0.000010
      6.76125      4.59668     18.81164         0.006581     -0.002430     -0.015718
      0.70434      3.01643     18.92975        -0.008287      0.006572      0.014573
      4.20204      9.31888     19.46312        -0.003158      0.000262      0.001973
      3.38975      6.97482     21.77625         0.015663      0.009041      0.057527
     -0.12040      2.96983     22.36380        -0.023530     -0.055651      0.043334
      3.07601      1.44445     22.69636        -0.052598     -0.005516     -0.050639
      6.56468      7.68611     23.10328        -0.070901      0.124585      0.192512
      5.69588      5.21075     25.37406         0.005489     -0.014050      0.009968
      2.18078      1.38287     25.97376         0.011501     -0.004188      0.016252
      5.39211      0.00799     26.33153        -0.008721      0.010081      0.022269
     -0.37327      6.10805     26.86198         0.000639     -0.015392      0.008884
      8.00681      3.98745     29.42213        -0.007569     -0.003508      0.001629
      2.59990      9.65372     30.00396         0.005846     -0.002118     -0.016397
      6.56232      6.64640      8.27715        -0.023696      0.014110      0.008316
      2.99185      4.68076      9.60550        -0.003285      0.004560      0.008686
      4.41608      1.19077      9.85015        -0.036662     -0.001602     -0.015654
     -1.16447      9.09014     10.87165        -0.001595      0.002481     -0.012447
     -0.52197      5.18005     11.85078         0.021184     -0.024563     -0.000193
      5.21589      3.06490     13.06214        -0.005460     -0.002415     -0.012260
      4.41512      9.51190     13.51094         0.039595      0.024334     -0.032044
      1.00780      7.35783     14.69935        -0.031654     -0.012446      0.002208
      1.77834      3.57394     15.49146        -0.005932      0.060637      0.135648
      7.54680      1.39995     16.83104         0.020664      0.012495      0.004527
      6.76045      7.93002     17.21193        -0.000880     -0.015779     -0.007306
      3.39796      5.83351     18.40894        -0.016653      0.013606      0.000368
      4.16919      1.92458     19.26152        -0.002070      0.001426     -0.002686
     -1.57728      9.87910     20.47806         0.007189     -0.006963      0.008892
     -0.06194      6.33786     20.89173        -0.001709     -0.001578     -0.013390
      5.73285      4.14418     22.18057        -0.006814     -0.078944     -0.162968
      6.49278      0.42381     22.87427         0.012252     -0.013675      0.062440
      0.67910      8.26509     24.10457        -0.027883      0.017998      0.023093
      2.19775      4.65776     24.54415        -0.011823      0.002293      0.007363
      8.02862      2.55609     25.79194         0.009335      0.024107      0.013033
      6.39689      8.68734     26.90759        -0.005127     -0.002909      0.031641
      3.08006      6.51803     27.86826         0.009029      0.004443      0.029026
      4.50687      3.08876     28.06357        -0.000669     -0.004407      0.020272
      1.08452      1.19213     29.41603         0.009842     -0.028632      0.035222
      0.35494      6.66032      9.19062         0.005304     -0.028114     -0.017861
      1.39408      2.03077      9.56584         0.012176      0.016776     -0.018740
      6.18597      4.01386     10.02009         0.005952      0.004417     -0.003603
      2.72197      5.29594     12.79274         0.006816     -0.021392      0.014764
      3.61347      0.12890     12.91311         0.006473      0.006219     -0.009983
      7.00973      7.30774     13.80621         0.000169      0.129003      0.008824
      3.60839      8.66282     16.61650         0.016023      0.031434     -0.036084
      1.52540      0.64487     17.37421         0.000561      0.005093     -0.007555
      7.33310      2.03047     20.17190        -0.015881      0.019408     -0.008479
      5.97631      7.08280     20.28022        -0.007072     -0.007057      0.006190
      1.60379      9.19147     21.04582        -0.018475     -0.036286      0.020829
      0.46934      0.44836     23.81086         0.018224     -0.067289     -0.074239
     -0.93872      5.39413     23.95534         0.174124      0.083863     -0.075018
      4.79349      2.43564     24.84993        -0.006066      0.017332     -0.020435
      1.32434      3.75123     27.61172        -0.014070     -0.009681     -0.030889
      6.14749      5.68292     28.07128        -0.019685      0.011942      0.023111
      4.48113      8.71267      9.76840        -0.023782     -0.011226      0.022695
      8.38808      2.31924     13.68817        -0.137863     -0.177376     -0.038111
      4.95464      3.64989     16.47332        -0.007262     -0.019383      0.029214
      0.17317      5.71111     17.51365         0.011096     -0.010107     -0.001980
      2.52720      4.07826     21.18387         0.025136      0.016810     -0.012077
      3.85516      7.58245     24.74761        -0.008297     -0.012768     -0.018899
      0.62143      9.06679     27.82618        -0.002558     -0.014657     -0.043144
      7.10639      1.04647     28.70918         0.011122      0.065731     -0.060825
 -----------------------------------------------------------------------------------
    total drift:                               -0.022736      0.037619      0.002774
```

The slab's point 2, which is its lowest:

```
       N       E                     dE             d eps       ncg     rms          rms(c)
DAV:   1    -0.117455339209E+04   -0.11746E+04   -0.34583E+01  3330   0.738E+00    0.171E+00
DAV:   2    -0.117482167656E+04   -0.26828E+00   -0.18698E+00  4350   0.392E+00    0.413E-01
DAV:   3    -0.117482699587E+04   -0.53193E-02   -0.41680E-02  4425   0.363E-01    0.342E-01
DAV:   4    -0.117482638516E+04    0.61072E-03   -0.26276E-03  4635   0.950E-02    0.293E-01
DAV:   5    -0.117482564328E+04    0.74188E-03   -0.38569E-03  3885   0.860E-02    0.166E-01
DAV:   6    -0.117482597527E+04   -0.33199E-03   -0.24805E-03  4350   0.738E-02    0.888E-02
DAV:   7    -0.117482612969E+04   -0.15442E-03   -0.26044E-04  4035   0.346E-02    0.628E-02
DAV:   8    -0.117482629164E+04   -0.16194E-03   -0.10234E-04  3345   0.262E-02    0.412E-02
DAV:   9    -0.117482636049E+04   -0.68856E-04   -0.13145E-04  3255   0.222E-02    0.153E-02
DAV:  10    -0.117482641948E+04   -0.58983E-04   -0.67819E-05  2955   0.170E-02    0.108E-02
DAV:  11    -0.117482645952E+04   -0.40042E-04   -0.12053E-05  2385   0.167E-02    0.955E-03
DAV:  12    -0.117482655103E+04   -0.91512E-04   -0.26406E-05  2595   0.166E-02    0.616E-03
DAV:  13    -0.117482658273E+04   -0.31695E-04   -0.16877E-05  2625   0.139E-02    0.581E-03
DAV:  14    -0.117482659924E+04   -0.16516E-04   -0.76501E-06  2400   0.124E-02
   1 F= -.11748266E+04 E0= -.11748266E+04  d E =-.353067E-12

  FREE ENERGIE OF THE ION-ELECTRON SYSTEM (eV)
  ---------------------------------------------------
  free  energy   TOTEN  =     -1174.82659924 eV

  energy  without entropy=    -1174.82659924  energy(sigma->0) =    -1174.82659924

 dipolmoment           0.000000      0.000000     -0.032530 electrons x Angstroem

 POSITION                                       TOTAL-FORCE (eV/Angst)
 -----------------------------------------------------------------------------------
      2.32472      8.06176      7.78328         0.011190     -0.001777      0.010233
     -0.40530      3.90936      8.30092        -0.009758     -0.004099      0.002279
      7.85534      1.59315     10.60639         0.004782      0.008438      0.005499
      2.04929      7.76003     11.37784         0.006659     -0.008970     -0.005198
      5.30431      6.34933     11.66807        -0.007309      0.013965     -0.001454
      1.88493      2.45090     12.26607        -0.005857     -0.002204     -0.007112
     -1.30171     10.04621     14.55236         0.035345     -0.098311     -0.151389
      4.39078      6.30513     14.96434         0.085384      0.010587      0.068256
      7.52349      4.82467     15.24883         0.011097      0.034717      0.003498
      4.08943      0.75943     15.76667        -0.003868      0.017178     -0.026172
      1.05405      8.58049     18.21571         0.005080      0.009016      0.000727
      6.76125      4.59668     18.81164         0.006228     -0.002028     -0.015124
      0.70434      3.01643     18.92975        -0.007652      0.006637      0.012861
      4.20204      9.31888     19.46312        -0.002985     -0.000398      0.000286
      3.38975      6.97482     21.77625         0.014754      0.008457      0.054221
     -0.12040      2.96983     22.36380        -0.022434     -0.056104      0.039504
      3.07601      1.44445     22.69636        -0.056119     -0.006092     -0.050544
      6.56468      7.68611     23.10328        -0.069075      0.123823      0.198114
      5.69898      5.21025     25.38555         0.000878      0.003189      0.002917
      2.18051      1.38562     25.97595         0.006637     -0.010486     -0.001782
      5.39445      0.01684     26.31974        -0.006474      0.006966      0.006863
     -0.37795      6.10035     26.86471        -0.007105     -0.005739     -0.001140
      8.00166      3.99357     29.42635         0.005733      0.000720     -0.001924
      2.61299      9.65537     29.96829         0.002052     -0.002444     -0.007938
      6.54939      6.65634      8.29355        -0.001528      0.001110      0.002993
      2.98439      4.67506      9.61623        -0.005308      0.004605     -0.007225
      4.39129      1.18328      9.84301         0.017294      0.000178     -0.007115
     -1.17290      9.09041     10.87144         0.003345     -0.010768      0.001816
     -0.52355      5.18037     11.85148         0.010940     -0.026018     -0.001732
      5.21208      3.05350     13.06074        -0.015818     -0.008018     -0.002396
      4.41512      9.51190     13.51094         0.037176      0.015540     -0.048299
      1.00780      7.35783     14.69935        -0.035494     -0.014384      0.014356
      1.77834      3.57394     15.49146        -0.006518      0.057518      0.137003
      7.54680      1.39995     16.83104         0.021388      0.011695      0.002485
      6.76045      7.93002     17.21193        -0.000961     -0.014920     -0.008281
      3.39796      5.83351     18.40894        -0.016758      0.013364      0.000541
      4.16919      1.92458     19.26152        -0.001966      0.002185     -0.002561
     -1.57728      9.87910     20.47806         0.007964     -0.007451      0.009293
     -0.06194      6.33786     20.89173        -0.001580     -0.000296     -0.012966
      5.73285      4.14418     22.18057        -0.008582     -0.071262     -0.152142
      6.49278      0.42381     22.87427         0.015220     -0.007285      0.056998
      0.67910      8.26509     24.10457        -0.030919      0.016528      0.030325
      2.19601      4.65871     24.54435        -0.000383      0.006623      0.003352
      8.03586      2.56482     25.78864        -0.011775      0.001646     -0.001327
      6.38821      8.68065     26.92551        -0.001725      0.014548     -0.000837
      3.06975      6.51488     27.87487         0.002892      0.006473     -0.001587
      4.50127      3.09953     28.07373         0.001806     -0.010614     -0.020665
      1.08984      1.17120     29.41764        -0.016981      0.001479      0.007666
      0.35827      6.65587      9.18573         0.001001     -0.005520      0.013528
      1.38814      2.03368      9.55981        -0.000847      0.008472      0.008064
      6.18261      4.01880     10.01283        -0.002733     -0.006886      0.014502
      2.71869      5.28411     12.79909        -0.001929     -0.000665      0.008204
      3.60724      0.12887     12.90962         0.005519      0.002518     -0.004512
      7.00973      7.30774     13.80621         0.006139      0.120895      0.009005
      3.60839      8.66282     16.61650         0.011369      0.029012     -0.034148
      1.52540      0.64487     17.37421         0.002870      0.003044     -0.006769
      7.33310      2.03047     20.17190        -0.015910      0.015633     -0.005085
      5.97631      7.08280     20.28022        -0.006881     -0.005243      0.003447
      1.60379      9.19147     21.04582        -0.015574     -0.033147      0.018801
      0.46934      0.44836     23.81086         0.017398     -0.057027     -0.075592
     -0.93872      5.39413     23.95534         0.168135      0.082171     -0.055359
      4.78539      2.44765     24.84869         0.003858     -0.001372     -0.003129
      1.31814      3.74363     27.61680         0.000938      0.003238     -0.011765
      6.13309      5.69778     28.08898         0.003570     -0.008323      0.001906
      4.48279      8.71333      9.81344         0.001609      0.008070      0.007188
      8.38808      2.31924     13.68817        -0.157549     -0.171116     -0.038179
      4.95464      3.64989     16.47332        -0.005248     -0.020825      0.027171
      0.17317      5.71111     17.51365         0.011294     -0.006189     -0.003449
      2.52720      4.07826     21.18387         0.021989      0.016766     -0.013135
      3.85678      7.58040     24.74522        -0.005236     -0.008557      0.010171
      0.62552      9.05346     27.80087        -0.002306     -0.001029      0.003298
      7.11025      1.07220     28.68685        -0.000385      0.008566     -0.009339
 -----------------------------------------------------------------------------------
    total drift:                               -0.031585      0.019276      0.029412
```

The whole job in r²SCAN+rVV10, with the crystal's run, took 68 minutes on a machine with 60 CPU cores. For each point the relaxation's driver returned the following. Its force is the largest on a free atom, after the crystal's are taken off.

| Point | Energy (eV) | Work added back (eV) | Largest force (eV/Å) | Surface energy (J/m²) | Expected further fall (J/m²) | Electronic cycles |
| --- | --- | --- | --- | --- | --- | --- |
| 1 | −1174.8179 | 0.0130 | 0.085 | 0.4643 | 0.0007 | 24 |
| 2 | −1174.8266 | 0.0125 | 0.021 | 0.4635 | 0.0001 | 14 |

At the lowest point, γ = (E_slab + W − N e_crystal)/2A = (−1174.8266 + (0.0125) − 72 × (−16.39129))/(2 × 92.63) = 0.02893 eV/Å², or 0.463 J/m². PET-MAD gave 0.449. The largest force on a held atom is 0.24 eV/Å. The relaxation ends here, since the forces on free atoms are under 0.04 eV/Å.

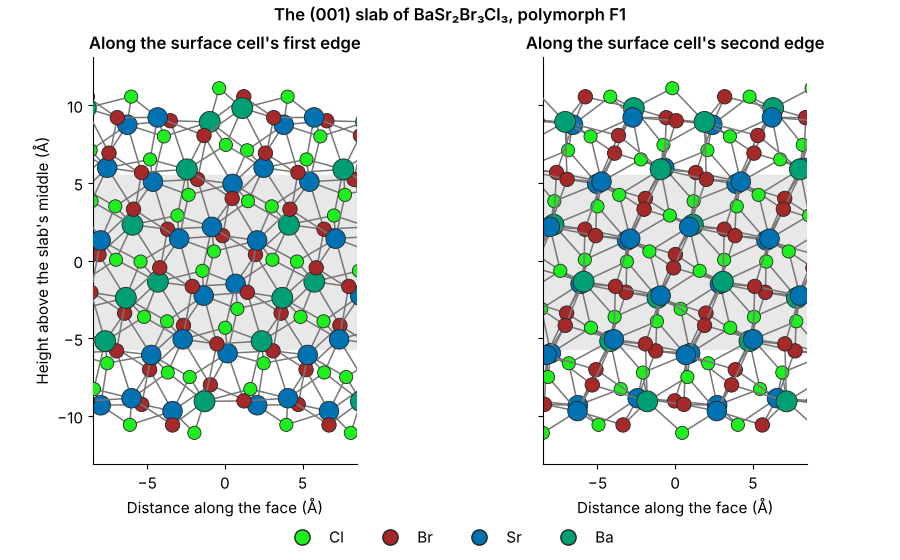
The (001) slab at its lowest point in DFT, seen edge on from two directions, with vacuum above and below. The grey band spans the atoms that were held where the crystal has them.

To test the thickness, the same cut is relaxed in PET-MAD with more repeats and a deeper skin of free atoms, in the cut's own symmetry. It returned:

| Atoms | Thickness (Å) | Energy (eV) | Crystal's energy per atom (eV) | γ (J/m²) |
| --- | --- | --- | --- | --- |
| 72 | 21.94 | −331.5659 | −4.677201 | 0.4491 |
| 108 | 32.97 | −499.9949 | −4.677201 | 0.4448 |

Once relaxed it has Cl and Br outermost. The atom that moved most is Cl 1, by 0.61 Å. The atoms are numbered in the order of VASP's output. In the table x and y lie in the face and z is the height above the slab's middle, all in Å. The move is from the atom's place in the crystal, and a positive outward move is away from the middle. Neighbours are counted out to the bonds' cutoffs.

| Atom | x | y | z | Move | Outward | Neighbours in the crystal, as cut and relaxed |
| --- | --- | --- | --- | --- | --- | --- |
| Cl 1 | 2.325 | 8.062 | −11.087 | 0.612 | +0.117 | 4, 2, 2 |
| Cl 2 | −0.405 | 3.909 | −10.570 | 0.236 | +0.132 | 4, 3, 3 |
| Cl 3 | 7.855 | 1.593 | −8.264 | 0.189 | +0.140 | 4, 4, 4 |
| Cl 4 | 2.049 | 7.760 | −7.493 | 0.051 | −0.044 | 4, 4, 4 |
| Cl 5 | 5.304 | 6.349 | −7.203 | 0.103 | −0.001 | 4, 4, 4 |
| Cl 6 | 1.885 | 2.451 | −6.605 | 0.199 | −0.193 | 4, 4, 4 |
| Cl 7 | −1.302 | 10.046 | −4.318 | held |  | 4, 4, 4 |
| Cl 8 | 4.391 | 6.305 | −3.906 | held |  | 4, 4, 4 |
| Cl 9 | 7.523 | 4.825 | −3.622 | held |  | 4, 4, 4 |
| Cl 10 | 4.089 | 0.759 | −3.104 | held |  | 4, 4, 4 |
| Cl 11 | 1.054 | 8.580 | −0.655 | held |  | 4, 4, 4 |
| Cl 12 | 6.761 | 4.597 | −0.059 | held |  | 4, 4, 4 |
| Cl 13 | 0.704 | 3.016 | 0.059 | held |  | 4, 4, 4 |
| Cl 14 | 4.202 | 9.319 | 0.592 | held |  | 4, 4, 4 |
| Cl 15 | 3.390 | 6.975 | 2.906 | held |  | 4, 4, 4 |
| Cl 16 | −0.120 | 2.970 | 3.493 | held |  | 4, 4, 4 |
| Cl 17 | 3.076 | 1.444 | 3.826 | held |  | 4, 4, 4 |
| Cl 18 | 6.565 | 7.686 | 4.233 | held |  | 4, 4, 4 |
| Cl 19 | 5.699 | 5.210 | 6.515 | 0.199 | −0.197 | 4, 4, 4 |
| Cl 20 | 2.181 | 1.386 | 7.105 | 0.110 | −0.018 | 4, 4, 4 |
| Cl 21 | 5.394 | 0.017 | 7.449 | 0.063 | +0.041 | 4, 4, 4 |
| Cl 22 | −0.378 | 6.100 | 7.994 | 0.110 | +0.068 | 4, 4, 4 |
| Cl 23 | 8.002 | 3.994 | 10.556 | 0.301 | +0.181 | 4, 3, 3 |
| Cl 24 | 2.613 | 9.655 | 11.098 | 0.399 | +0.127 | 4, 2, 2 |
| Br 25 | 6.549 | 6.656 | −10.577 | 0.229 | −0.062 | 5, 3, 3 |
| Br 26 | 2.984 | 4.675 | −9.254 | 0.197 | −0.168 | 5, 4, 4 |
| Br 27 | 4.391 | 1.183 | −9.028 | 0.103 | +0.019 | 5, 4, 4 |
| Br 28 | −1.173 | 9.090 | −7.999 | 0.329 | +0.279 | 5, 5, 5 |
| Br 29 | −0.524 | 5.180 | −7.019 | 0.060 | −0.007 | 5, 5, 5 |
| Br 30 | 5.212 | 3.054 | −5.810 | 0.076 | +0.014 | 5, 5, 5 |
| Br 31 | 4.415 | 9.512 | −5.360 | held |  | 5, 5, 5 |
| Br 32 | 1.008 | 7.358 | −4.171 | held |  | 5, 5, 5 |
| Br 33 | 1.778 | 3.574 | −3.379 | held |  | 5, 5, 5 |
| Br 34 | 7.547 | 1.400 | −2.040 | held |  | 5, 5, 5 |
| Br 35 | 6.760 | 7.930 | −1.659 | held |  | 5, 5, 5 |
| Br 36 | 3.398 | 5.834 | −0.462 | held |  | 5, 5, 5 |
| Br 37 | 4.169 | 1.925 | 0.391 | held |  | 5, 5, 5 |
| Br 38 | −1.577 | 9.879 | 1.607 | held |  | 5, 5, 5 |
| Br 39 | −0.062 | 6.338 | 2.021 | held |  | 5, 5, 5 |
| Br 40 | 5.733 | 4.144 | 3.310 | held |  | 5, 5, 5 |
| Br 41 | 6.493 | 0.424 | 4.004 | held |  | 5, 5, 5 |
| Br 42 | 0.679 | 8.265 | 5.234 | held |  | 5, 5, 5 |
| Br 43 | 2.196 | 4.659 | 5.674 | 0.057 | +0.004 | 5, 5, 5 |
| Br 44 | 8.036 | 2.565 | 6.918 | 0.064 | +0.060 | 5, 5, 5 |
| Br 45 | 6.388 | 8.681 | 8.055 | 0.446 | +0.404 | 5, 5, 5 |
| Br 46 | 3.070 | 6.515 | 9.004 | 0.140 | +0.014 | 5, 4, 4 |
| Br 47 | 4.501 | 3.100 | 9.203 | 0.188 | −0.168 | 5, 4, 4 |
| Br 48 | 1.090 | 1.171 | 10.547 | 0.204 | −0.021 | 5, 3, 3 |
| Sr 49 | 0.358 | 6.656 | −9.685 | 0.201 | −0.044 | 9, 7, 7 |
| Sr 50 | 1.388 | 2.034 | −9.311 | 0.396 | −0.309 | 9, 6, 6 |
| Sr 51 | 6.183 | 4.019 | −8.858 | 0.134 | +0.003 | 9, 8, 8 |
| Sr 52 | 2.719 | 5.284 | −6.072 | 0.078 | −0.018 | 9, 9, 9 |
| Sr 53 | 3.607 | 0.129 | −5.961 | 0.076 | +0.016 | 9, 9, 9 |
| Sr 54 | 7.010 | 7.308 | −5.064 | held |  | 9, 9, 9 |
| Sr 55 | 3.608 | 8.663 | −2.254 | held |  | 9, 9, 9 |
| Sr 56 | 1.525 | 0.645 | −1.496 | held |  | 9, 9, 9 |
| Sr 57 | 7.333 | 2.030 | 1.301 | held |  | 9, 9, 9 |
| Sr 58 | 5.976 | 7.083 | 1.410 | held |  | 9, 9, 9 |
| Sr 59 | 1.604 | 9.191 | 2.175 | held |  | 9, 9, 9 |
| Sr 60 | 0.469 | 0.448 | 4.940 | held |  | 9, 9, 9 |
| Sr 61 | −0.939 | 5.394 | 5.085 | held |  | 9, 9, 9 |
| Sr 62 | 4.785 | 2.448 | 5.978 | 0.066 | +0.013 | 9, 9, 9 |
| Sr 63 | 1.318 | 3.744 | 8.746 | 0.156 | −0.029 | 9, 8, 8 |
| Sr 64 | 6.133 | 5.698 | 9.218 | 0.392 | −0.315 | 9, 6, 6 |
| Ba 65 | 4.483 | 8.713 | −9.057 | 0.444 | +0.341 | 9, 8, 8 |
| Ba 66 | 8.388 | 2.319 | −5.183 | held |  | 9, 9, 9 |
| Ba 67 | 4.955 | 3.650 | −2.397 | held |  | 9, 9, 9 |
| Ba 68 | 0.173 | 5.711 | −1.357 | held |  | 9, 9, 9 |
| Ba 69 | 2.527 | 4.078 | 2.313 | held |  | 9, 9, 9 |
| Ba 70 | 3.857 | 7.580 | 5.875 | 0.066 | +0.027 | 9, 9, 9 |
| Ba 71 | 0.626 | 9.053 | 8.930 | 0.363 | +0.298 | 9, 8, 8 |
| Ba 72 | 7.110 | 1.072 | 9.816 | 0.243 | +0.143 | 9, 7, 7 |

These are the cut slab's bonds that have an atom within 2 Å of the outermost ones, with the same pairs of atoms after relaxing.

| Bond | Count | Mean and range as cut (Å) | Relaxed (Å) |
| --- | --- | --- | --- |
| Ba–Cl | 5 | 3.090 (3.05 to 3.12) | 3.047 (2.95 to 3.14) |
| Ba–Br | 6 | 3.356 (3.31 to 3.44) | 3.332 (3.26 to 3.41) |
| Sr–Br | 16 | 3.348 (3.25 to 3.51) | 3.211 (3.07 to 3.33) |
| Sr–Cl | 11 | 2.985 (2.93 to 3.05) | 2.931 (2.78 to 3.12) |

The surface stress f is the face's pull on the crystal along it. VASP printed these stresses for the slab's lowest point and then for the crystal, where a negative one is tension. x and y are those of the coordinates above, in which the surface cell's edges are (9.198, 0.000) and (−2.296, 10.070) Å.

```
  Direction    XX          YY          ZZ          XY          YZ          ZX
  in kB      -3.66650    -2.37497    -0.34813    -0.27733     0.16538     0.19037

  Direction    XX          YY          ZZ          XY          YZ          ZX
  in kB      -0.22215    -0.32193    -0.45400    -0.01892     0.11223     0.10987
```

With the slab's cell of 3495.9 Å³, and the 2043.3 Å³ that its atoms fill in the crystal, f = −0.01 (σ_slab V_slab − σ_crystal V_crystal)/2A in N/m. So f_xx = −0.01 × (−3.667 × 3495.9 − (−0.222) × 2043.3)/(2 × 92.63) = 0.67 N/m, and likewise f_yy = 0.41 and f_xy = 0.05. Its principal values are 0.40 and 0.68 N/m. A positive value means that the face would shrink, and each is the mean of the slab's two sides.

At point 1, one step from the lowest, the slab's stress was:

```
  Direction    XX          YY          ZZ          XY          YZ          ZX
  in kB      -3.80366    -2.63259    -0.52992    -0.33489     0.20188     0.23980
```

That step changes a principal value by at most 0.04 N/m.

The error bar of this face's principal stresses, in N/m, is 0.043 for the last step and 0.005 for the mesh, as tested on (1 0 −1), which combine as √(0.043² + 0.005²) = 0.043. It leaves out the thickness and the held atoms.

By Tersoff and Hamann's rule, an STM's current follows the density of the states between the Fermi level and the bias, at the tip. The tip is set to follow the density that those states have on average 2.5 Å above the outermost atom, or 8 times their largest near 5 Å if that is more. From VASP's partial densities the program returned:

| States | Window on the slab's zero (eV) | Levels in it | Density followed (e/Å³) | Lowest and highest tip (Å) | Corrugation (Å) |
| --- | --- | --- | --- | --- | --- |
| filled | −2.33 to −1.82 | 44 | 7.83e−05 | −1.84 and 3.26 | 5.10 |
| empty | 3.00 to 3.51 | 11 | 2.10e−04 | −1.16 and 3.41 | at least 4.57 |

The tip is kept between −2.0 and 5 Å. An image that rests on few levels depends on the k-mesh. A crystal with a gap would have to be doped, or be a thin film on a conductor, to be imaged.

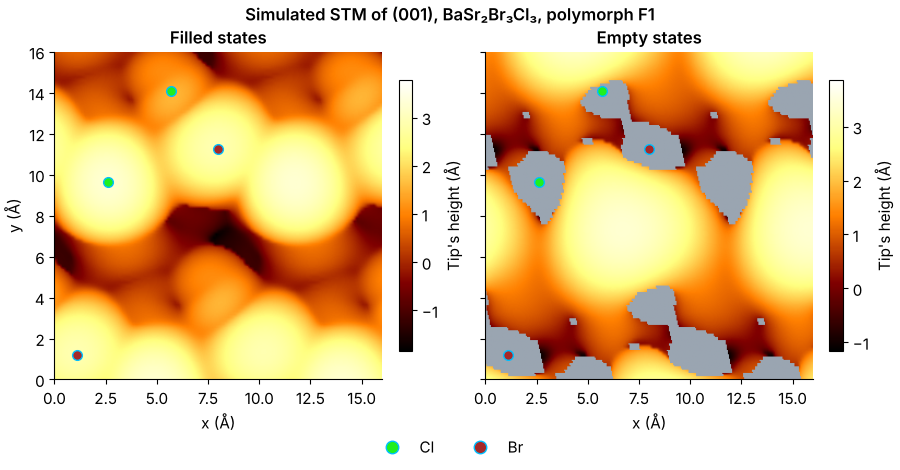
The (001) slab's upper side in a simulated constant-current STM, from its filled and empty states within 0.5 eV of the gap. Heights are from the outermost atom, and the atoms within 1.2 Å of that are marked in the left half. In the grey areas the tip came within 1.5 Å of an atom, or within 0.15 Å of its lowest allowed height, before it reached that current, and gaps of under about 1 Å between such areas are grey too.

### What the slabs give

| Face | DFT (J/m²) | PET-MAD (J/m²) | Ratio | 2γ in DFT (meV/Å²) |
| --- | --- | --- | --- | --- |
| (1 0 −1) | 0.418 | 0.403 | 1.04 | 52.1 |
| (010) | 0.440 | 0.435 | 1.01 | 54.9 |
| (001) | 0.463 | 0.449 | 1.03 | 57.9 |

The errors of (1 0 −1) in J/m² are 0.000 for further relaxation, 0.002 for the thickness and 0.002 for the mesh, which combine as √(0.000² + 0.002² + 0.002²) = 0.003 (rounded up to 0.01). The errors of (010) in J/m² are 0.000 for further relaxation, 0.009 for the thickness and 0.002 for the mesh, which combine as √(0.000² + 0.009² + 0.002²) = 0.009. The errors of (001) in J/m² are 0.000 for further relaxation, 0.004 for the thickness and 0.002 for the mesh, which combine as √(0.000² + 0.004² + 0.002²) = 0.004 (rounded up to 0.01). The mesh's was found on (1 0 −1), and is taken for every face. The error bars cover further relaxation, the thickness and the mesh. They don't cover the functional's own error.

The least work that parts the crystal along (1 0 −1) is that of making two faces, 2γ = 0.835 J/m². A real crack takes more.

### Result

Of the 3 faces calculated in r²SCAN+rVV10, the lowest is (1 0 −1) at 0.42 ± 0.01 J/m², with Br and Cl outermost. Its cut breaks 10 Sr–Br bonds, 2 Ba–Br bonds, 3 Sr–Cl bonds and 3 Ba–Cl bonds in each surface cell. Making two such faces takes 2γ = 0.84 J/m², or 52 meV/Å². Next come (010) at 0.44 ± 0.01 and (001) at 0.46 ± 0.01 J/m². PET-MAD gives 0.40, 0.44 and 0.45 for these. The error bars cover further relaxation, the thickness and the mesh. They don't cover the functional's own error. In PET-MAD the 11 faces run from 0.40 to 0.53 J/m².

By PET-MAD's energies the equilibrium crystal has the most area on (1 0 −1) (17% of its area), (010) (16%) and (001) (13%), with a mean of 0.45 J/m².

### Limits

The faces are clean, in vacuum and at 0 K, and have the crystal's own composition. A rearrangement that one shake missed, a reconstruction in a larger cell, another termination or adsorbed molecules could lower them. The two sides of (1 0 −1) differ, so its energy is their mean. The two sides of (010) differ, so its energy is their mean. The two sides of (001) differ, so its energy is their mean. In PET-MAD an atom moves over 2 Å on (1 1 −1) and (−1 1 1), which may be a reaction. DFT didn't check that, and the ranking depends on it.

## Band edges against the vacuum of BaSr₂Br₃Cl₃, polymorph F1

### Set-up

The slabs are cut from F1-22, the ordering of polymorph F1 that stands for the most weight at 300 K, 92%. The slabs are those of the surface energies, with the same indices.

A crystal's levels have no zero of their own, so a slab ties them to the vacuum. A thin slab's own levels are moved by its faces and by confinement, so the crystal's edges are carried into it instead, by the potential at the cores of the atoms in its middle. The ionisation energy runs from the valence top to the vacuum, and the electron affinity from the conduction bottom. Both depend on the face, through its dipole.

### The crystal

In r²SCAN+rVV10 on a 3×3×2 mesh, VASP printed the potential at each atom's core, and the levels at the k-points of the two edges:

```
 average (electrostatic) potential at core
       1-150.0615       2-150.0767       3-150.1339       4-150.1196       5-149.9976
       6-150.0497       7-150.0887       8-150.0782       9-150.0686      10-150.0244
      11-150.0920      12-150.0835      13 -66.6014      14 -66.6121      15 -66.6198
      16 -66.6267      17 -66.5208      18 -66.4810      19 -66.5419      20 -66.5925
      21 -66.5610      22 -66.5590      23 -66.5883      24 -66.5579      25 -62.5029
      26 -62.4873      27 -62.5181      28 -62.5247      29 -62.5439      30 -62.5006
      31 -62.4897      32 -62.4957      33 -88.9724      34 -89.0182      35 -89.0208
      36 -89.0187

 k-point     1 :       0.0000    0.0000    0.0000
  band No.  band energies     occupation 
    142       1.3345      2.00000
    143       1.4054      2.00000
    144       1.5173      2.00000
    145       6.5616      0.00000
    146       7.0688      0.00000
    147       7.2459      0.00000
```

The highest filled level is 1.517 eV and the lowest empty one 6.562, on the crystal's own zero. The band structure of this state, which has more k-points and is given with its DFT results, found its top 0.000 eV above the mesh's, so at 1.517 eV, and a gap of 5.044.

### The (1 0 −1) face

The slab has 72 atoms in 2 repeats of the crystal, and as cut is 15.5 Å thick. No thicker one was run in DFT.

This is VASP's electrostatic energy of an electron, averaged over planes, on the slab's own zero. Each pair is a height above the slab's middle in Å and the energy in eV.

```
−15.15 4.566; −14.65 4.567; −14.15 4.567; −13.65 4.568; −13.15 4.568; −12.65 4.569; −12.15 4.570; −11.65 4.570; −11.15 4.571; −10.65 4.570; −10.15 4.565; −9.65 4.544; −9.15 4.448; −8.65 4.001; −8.15 1.867; −7.65 −1.203; −7.15 −5.359; −6.65 −5.224; −6.15 −5.454; −5.65 −5.288; −5.15 −5.307; −4.65 −3.502; −4.15 −3.125; −3.65 −2.562; −3.15 −2.993; −2.65 −5.736; −2.15 −5.806; −1.65 −5.937; −1.15 −5.177; −0.65 −2.639; −0.15 −3.130; 0.35 −2.737; 0.85 −3.686; 1.35 −6.171; 1.85 −6.463; 2.35 −6.408; 2.85 −5.216; 3.35 −2.400; 3.85 −2.898; 4.35 −2.921; 4.85 −3.971; 5.35 −5.474; 5.85 −4.877; 6.35 −4.489; 6.85 −5.560; 7.35 −3.685; 7.85 0.127; 8.35 3.195; 8.85 4.315; 9.35 4.549; 9.85 4.599; 10.35 4.609; 10.85 4.611; 11.35 4.610; 11.85 4.610; 12.35 4.609; 12.85 4.608; 13.35 4.607; 13.85 4.606; 14.35 4.606; 14.85 4.606; 15.35 4.605
```

The vacuum level, read 1.5 Å from the cell's edge, is 4.567 eV below the slab and 4.606 above it. It changes by 0.001 eV over the next 0.7 Å inward.

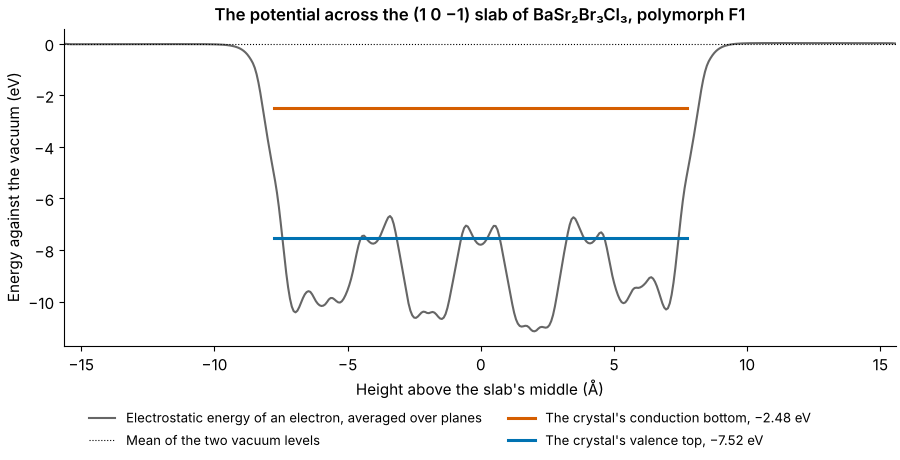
The potential across the (1 0 −1) slab in r²SCAN+rVV10, with the crystal's band edges placed on it.

VASP printed the potential at each atom's core, and the levels at the k-points of the slab's highest filled one and its lowest empty one:

```
 average (electrostatic) potential at core
       1-153.9178       2-154.0007       3-153.9863       4-154.4856       5-154.5723
       6-154.5266       7-154.6471       8-154.6125       9-154.4557      10-154.4821
      11-154.4861      12-154.4272      13-154.4994      14-154.5030      15-154.5533
      16-154.6224      17-154.6958      18-154.6346      19-154.5449      20-154.4670
      21-154.4990      22-153.9410      23-153.9123      24-153.9076      25 -70.1550
      26 -70.2198      27 -70.1787      28 -71.0392      29 -71.0535      30 -70.9469
      31 -70.7816      32 -70.7956      33 -70.8331      34 -70.9565      35 -71.0648
      36 -71.0077      37 -71.0886      38 -71.0305      39 -70.9960      40 -70.8364
      41 -70.8448      42 -70.8523      43 -70.9822      44 -70.9190      45 -71.0677
      46 -70.0906      47 -70.1599      48 -70.1495      49 -66.8467      50 -66.9656
      51 -66.9719      52 -66.9023      53 -66.9807      54 -66.9621      55 -66.9571
      56 -66.9626      57 -66.9409      58 -67.0263      59 -66.9424      60 -67.0302
      61 -67.0456      62 -67.0375      63 -66.9380      64 -66.9775      65 -93.6280
      66 -93.6546      67 -93.7392      68 -93.4920      69 -93.4920      70 -93.4639
      71 -93.4418      72 -93.6727

 k-point     2 :       0.5000    0.0000    0.0000
  band No.  band energies     occupation 
    286      -2.6690      2.00000
    287      -2.6234      2.00000
    288      -2.5884      2.00000
    289       2.5964      0.00000
    290       2.6439      0.00000
    291       2.6928      0.00000

 k-point     1 :       0.0000    0.0000    0.0000
  band No.  band energies     occupation 
    286      -2.6768      2.00000
    287      -2.6349      2.00000
    288      -2.5990      2.00000
    289       2.2745      0.00000
    290       2.3173      0.00000
    291       2.5191      0.00000
```

The potential at each atom's core, in eV, is compared with that at the same site of the crystal. The atoms marked as inner give the shift between the two zeros, and the others show how far the face's influence reaches.

| Atom | Height (Å) | In the slab | In the crystal | Shift | Inner |
| --- | --- | --- | --- | --- | --- |
| Br 26 | −7.59 | −70.220 | −66.593 | −3.627 |  |
| Br 27 | −7.57 | −70.179 | −66.558 | −3.621 |  |
| Br 25 | −7.54 | −70.155 | −66.627 | −3.528 |  |
| Cl 3 | −7.09 | −153.986 | −150.120 | −3.867 |  |
| Cl 2 | −7.00 | −154.001 | −150.083 | −3.917 |  |
| Cl 1 | −6.98 | −153.918 | −150.078 | −3.840 |  |
| Ba 65 | −6.27 | −93.628 | −89.018 | −4.610 |  |
| Ba 66 | −6.25 | −93.655 | −89.019 | −4.636 |  |
| Sr 49 | −6.15 | −66.847 | −62.490 | −4.357 |  |
| Ba 67 | −5.82 | −93.739 | −88.972 | −4.767 |  |
| Sr 50 | −5.68 | −66.966 | −62.544 | −4.422 |  |
| Sr 51 | −5.67 | −66.972 | −62.487 | −4.485 |  |
| Cl 5 | −5.06 | −154.572 | −150.134 | −4.438 |  |
| Cl 4 | −5.04 | −154.486 | −150.089 | −4.397 |  |
| Cl 6 | −5.03 | −154.527 | −150.092 | −4.435 |  |
| Br 29 | −4.24 | −71.053 | −66.620 | −4.434 |  |
| Br 28 | −4.23 | −71.039 | −66.588 | −4.451 |  |
| Br 30 | −4.16 | −70.947 | −66.542 | −4.405 |  |
| Br 31 | −3.76 | −70.782 | −66.559 | −4.223 |  |
| Br 32 | −3.75 | −70.796 | −66.481 | −4.315 |  |
| Br 33 | −3.74 | −70.833 | −66.612 | −4.221 |  |
| Cl 8 | −2.79 | −154.613 | −150.024 | −4.588 | yes |
| Cl 7 | −2.78 | −154.647 | −150.077 | −4.570 |  |
| Cl 9 | −2.76 | −154.456 | −150.050 | −4.406 | yes |
| Sr 52 | −2.14 | −66.902 | −62.501 | −4.402 | yes |
| Sr 53 | −2.11 | −66.981 | −62.518 | −4.463 | yes |
| Sr 54 | −2.07 | −66.962 | −62.503 | −4.459 | yes |
| Ba 68 | −1.87 | −93.492 | −89.021 | −4.471 | yes |
| Sr 55 | −1.85 | −66.957 | −62.496 | −4.461 | yes |
| Sr 56 | −1.83 | −66.963 | −62.525 | −4.438 | yes |
| Cl 10 | −1.20 | −154.482 | −150.061 | −4.421 | yes |
| Cl 11 | −1.17 | −154.486 | −150.069 | −4.417 | yes |
| Cl 12 | −1.13 | −154.427 | −149.998 | −4.430 | yes |
| Br 34 | −0.25 | −70.957 | −66.521 | −4.436 | yes |
| Br 35 | −0.24 | −71.065 | −66.601 | −4.463 | yes |
| Br 36 | −0.19 | −71.008 | −66.561 | −4.447 | yes |
| Br 37 | 0.19 | −71.089 | −66.627 | −4.462 | yes |
| Br 38 | 0.20 | −71.031 | −66.593 | −4.438 | yes |
| Br 39 | 0.23 | −70.996 | −66.558 | −4.438 | yes |
| Cl 13 | 1.14 | −154.499 | −150.078 | −4.421 | yes |
| Cl 14 | 1.14 | −154.503 | −150.083 | −4.419 | yes |
| Cl 15 | 1.15 | −154.553 | −150.120 | −4.434 | yes |
| Sr 57 | 1.87 | −66.941 | −62.490 | −4.451 | yes |
| Ba 69 | 1.87 | −93.492 | −89.018 | −4.474 | yes |
| Ba 70 | 1.88 | −93.464 | −89.019 | −4.445 | yes |
| Sr 58 | 2.11 | −67.026 | −62.544 | −4.482 | yes |
| Ba 71 | 2.13 | −93.442 | −88.972 | −4.469 | yes |
| Sr 59 | 2.15 | −66.942 | −62.487 | −4.455 | yes |
| Cl 16 | 2.83 | −154.622 | −150.089 | −4.534 | yes |
| Cl 17 | 2.83 | −154.696 | −150.134 | −4.562 |  |
| Cl 18 | 2.87 | −154.635 | −150.092 | −4.543 |  |
| Br 41 | 3.81 | −70.845 | −66.620 | −4.225 |  |
| Br 42 | 3.81 | −70.852 | −66.542 | −4.310 |  |
| Br 40 | 3.82 | −70.836 | −66.588 | −4.248 |  |
| Br 43 | 4.22 | −70.982 | −66.559 | −4.423 |  |
| Br 44 | 4.24 | −70.919 | −66.481 | −4.438 |  |
| Br 45 | 4.35 | −71.068 | −66.612 | −4.456 |  |
| Cl 20 | 5.12 | −154.467 | −150.024 | −4.443 |  |
| Cl 19 | 5.13 | −154.545 | −150.077 | −4.468 |  |
| Cl 21 | 5.18 | −154.499 | −150.050 | −4.449 |  |
| Sr 60 | 5.71 | −67.030 | −62.501 | −4.530 |  |
| Sr 61 | 5.73 | −67.046 | −62.518 | −4.527 |  |
| Sr 62 | 5.76 | −67.037 | −62.503 | −4.535 |  |
| Sr 63 | 6.20 | −66.938 | −62.496 | −4.442 |  |
| Sr 64 | 6.22 | −66.978 | −62.525 | −4.453 |  |
| Ba 72 | 6.33 | −93.673 | −89.021 | −4.652 |  |
| Cl 23 | 6.99 | −153.912 | −150.069 | −3.844 |  |
| Cl 22 | 7.00 | −153.941 | −150.061 | −3.880 |  |
| Cl 24 | 7.01 | −153.908 | −149.998 | −3.910 |  |
| Br 48 | 7.52 | −70.150 | −66.561 | −3.588 |  |
| Br 46 | 7.57 | −70.091 | −66.521 | −3.570 |  |
| Br 47 | 7.57 | −70.160 | −66.601 | −3.558 |  |

The 27 inner atoms' mean shift is −4.453 eV, with a scatter of 0.038 about a slope that, if it went on, would drop 0.02 eV from the middle to a side.

So the crystal's valence top lies at 1.517 + (−4.453) = −2.936 eV on the slab's zero. The ionisation energy is 4.587 − (−2.936) = 7.522 eV, as the mean of 7.50 below and 7.54 above. The electron affinity is that less the gap, 7.522 − 5.044 = 2.479 eV.

To test the mesh, the slab's starting geometry is run on 2×1×1 and on 3×2×1. The cores' potentials and the planar averages, on each in turn:

```
 average (electrostatic) potential at core
       1-153.8793       2-153.9711       3-153.9614       4-154.4830       5-154.5723
       6-154.5196       7-154.6671       8-154.6338       9-154.4705      10-154.4955
      11-154.5011      12-154.4367      13-154.5085      14-154.5107      15-154.5656
      16-154.6448      17-154.7180      18-154.6662      19-154.5548      20-154.4928
      21-154.5213      22-153.9703      23-153.9136      24-153.9256      25 -70.1120
      26 -70.1691      27 -70.1519      28 -71.0518      29 -71.0615      30 -70.9639
      31 -70.7725      32 -70.7907      33 -70.8229      34 -70.9709      35 -71.0795
      36 -71.0183      37 -71.1034      38 -71.0465      39 -71.0129      40 -70.8384
      41 -70.8454      42 -70.8573      43 -71.0133      44 -70.9487      45 -71.1023
      46 -70.0999      47 -70.1688      48 -70.1464      49 -66.8069      50 -66.9712
      51 -66.9737      52 -66.9205      53 -66.9971      54 -66.9766      55 -66.9728
      56 -66.9722      57 -66.9544      58 -67.0313      59 -66.9557      60 -67.0602
      61 -67.0758      62 -67.0858      63 -66.9558      64 -66.9788      65 -93.6097
      66 -93.6342      67 -93.7674      68 -93.5032      69 -93.5049      70 -93.4799
      71 -93.4584      72 -93.6854

−14.15 4.596; −12.65 4.599; −11.15 4.602; −9.65 4.579; −8.15 1.825; −6.65 −5.000; −5.15 −5.316; −3.65 −2.550; −2.15 −5.818; −0.65 −2.653; 0.85 −3.700; 2.35 −6.432; 3.85 −2.919; 5.35 −5.485; 6.85 −5.511; 8.35 3.151; 9.85 4.588; 11.35 4.599; 12.85 4.596; 14.35 4.593

 average (electrostatic) potential at core
       1-153.8809       2-153.9732       3-153.9641       4-154.4871       5-154.5758
       6-154.5236       7-154.6688       8-154.6365       9-154.4730      10-154.4981
      11-154.5033      12-154.4381      13-154.5103      14-154.5129      15-154.5680
      16-154.6469      17-154.7201      18-154.6685      19-154.5582      20-154.4963
      21-154.5247      22-153.9727      23-153.9152      24-153.9271      25 -70.1141
      26 -70.1728      27 -70.1552      28 -71.0567      29 -71.0662      30 -70.9696
      31 -70.7791      32 -70.7973      33 -70.8281      34 -70.9759      35 -71.0834
      36 -71.0223      37 -71.1070      38 -71.0504      39 -71.0183      40 -70.8439
      41 -70.8511      42 -70.8636      43 -71.0184      44 -70.9541      45 -71.1070
      46 -70.1031      47 -70.1715      48 -70.1488      49 -66.8082      50 -66.9706
      51 -66.9733      52 -66.9204      53 -66.9962      54 -66.9762      55 -66.9724
      56 -66.9719      57 -66.9540      58 -67.0308      59 -66.9553      60 -67.0600
      61 -67.0754      62 -67.0855      63 -66.9568      64 -66.9799      65 -93.6108
      66 -93.6354      67 -93.7678      68 -93.5022      69 -93.5044      70 -93.4796
      71 -93.4582      72 -93.6865

−14.15 4.597; −12.65 4.600; −11.15 4.603; −9.65 4.579; −8.15 1.825; −6.65 −5.000; −5.15 −5.316; −3.65 −2.552; −2.15 −5.818; −0.65 −2.654; 0.85 −3.701; 2.35 −6.433; 3.85 −2.920; 5.35 −5.486; 6.85 −5.511; 8.35 3.151; 9.85 4.589; 11.35 4.600; 12.85 4.597; 14.35 4.595
```

The vacuum level less the inner cores' mean is 4.595 − (−100.990) = 105.585 eV on the first, and 4.596 − (−100.991) = 105.587 on the second.

At each point of the relaxation the driver returned the mean vacuum level and the held cores' mean potential, in eV.

| Point | Vacuum | Cores | Difference |
| --- | --- | --- | --- |
| 1 | 4.595 | −100.990 | 105.585 |
| 2 | 4.587 | −100.976 | 105.563 |

For both energies the error in eV is 0.038 for the inner cores' scatter, 0.016 for the field inside, 0.022 for the last step of the relaxation and 0.002 for the mesh, which combine as √(0.038² + 0.016² + 0.022² + 0.002²) = 0.047. The slab's highest filled level lies 0.35 eV above the crystal's valence top. Within the atoms' spheres it is 90% Br p and 8% Cl p, with 90% on the 38% of the atoms that lie within 2.5 Å of the outermost. The slab's lowest empty level lies 0.17 eV above the crystal's conduction bottom. Within the atoms' spheres it is 52% Sr d, 22% Ba d and 8% Br d, with 30% on the 38% of the atoms that lie within 2.5 Å of the outermost.

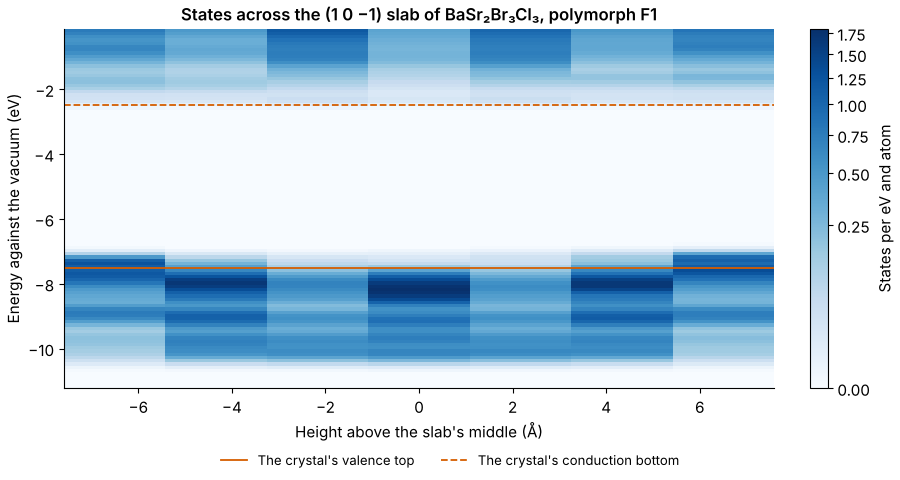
The density of states in slices across the (1 0 −1) slab in r²SCAN+rVV10, counting only what lies within the atoms' spheres, with each atom shared between its two nearest slices. It comes from a 2×1×1 mesh with each level broadened by a Gaussian of 0.1 eV, so edges are blurred and a wide band can show false dips. The colour scale is stretched at its low end, so that faint states show.

These are the states per eV and atom near the edges, by slices of height in Å. Energies are in eV from the crystal's valence top.

| Energy | −7.6 to −5.4 | −5.4 to −3.3 | −3.3 to −1.1 | −1.1 to 1.1 | 1.1 to 3.3 | 3.3 to 5.4 | 5.4 to 7.6 |
| --- | --- | --- | --- | --- | --- | --- | --- |
| −2.45 | 0.154 | 0.628 | 0.557 | 0.575 | 0.569 | 0.596 | 0.153 |
| −2.25 | 0.197 | 0.719 | 0.604 | 0.700 | 0.593 | 0.680 | 0.206 |
| −2.05 | 0.178 | 0.563 | 0.461 | 0.678 | 0.483 | 0.546 | 0.192 |
| −1.85 | 0.166 | 0.487 | 0.326 | 0.582 | 0.323 | 0.492 | 0.193 |
| −1.65 | 0.446 | 0.929 | 0.527 | 0.902 | 0.513 | 1.000 | 0.543 |
| −1.45 | 0.753 | 1.074 | 0.541 | 0.739 | 0.543 | 1.096 | 0.743 |
| −1.25 | 0.672 | 0.659 | 0.277 | 0.557 | 0.287 | 0.679 | 0.604 |
| −1.05 | 0.328 | 0.583 | 0.318 | 1.042 | 0.342 | 0.673 | 0.279 |
| −0.85 | 0.377 | 0.923 | 0.490 | 1.599 | 0.445 | 0.830 | 0.297 |
| −0.65 | 0.477 | 1.341 | 0.616 | 1.807 | 0.580 | 1.468 | 0.450 |
| −0.45 | 0.822 | 1.681 | 0.696 | 1.612 | 0.560 | 1.662 | 0.673 |
| −0.25 | 1.138 | 1.242 | 0.474 | 1.091 | 0.357 | 1.207 | 0.982 |
| −0.05 | 1.109 | 0.647 | 0.209 | 0.398 | 0.174 | 0.649 | 1.341 |
| 0.15 | 1.255 | 0.278 | 0.072 | 0.059 | 0.046 | 0.210 | 0.950 |
| 0.35 | 0.487 | 0.078 | 0.020 | 0.015 | 0.031 | 0.142 | 0.938 |
| 0.55 | 0.007 | 0.001 | 0.000 | 0.001 | 0.002 | 0.010 | 0.068 |
| 0.75 | 0.000 | 0.000 | 0.000 | 0.000 | 0.000 | 0.000 | 0.000 |
| 0.95 | 0.000 | 0.000 | 0.000 | 0.000 | 0.000 | 0.000 | 0.000 |
| 3.55 | 0.000 | 0.000 | 0.000 | 0.000 | 0.000 | 0.000 | 0.000 |
| 3.75 | 0.000 | 0.000 | 0.000 | 0.000 | 0.000 | 0.000 | 0.000 |
| 3.95 | 0.000 | 0.000 | 0.000 | 0.000 | 0.000 | 0.000 | 0.000 |
| 4.15 | 0.000 | 0.000 | 0.000 | 0.000 | 0.000 | 0.000 | 0.000 |
| 4.35 | 0.000 | 0.000 | 0.000 | 0.000 | 0.000 | 0.000 | 0.000 |
| 4.55 | 0.000 | 0.000 | 0.000 | 0.000 | 0.000 | 0.000 | 0.000 |
| 4.75 | 0.000 | 0.000 | 0.000 | 0.000 | 0.000 | 0.000 | 0.000 |
| 4.95 | 0.001 | 0.000 | 0.001 | 0.000 | 0.001 | 0.000 | 0.000 |
| 5.15 | 0.019 | 0.017 | 0.032 | 0.015 | 0.033 | 0.017 | 0.021 |
| 5.35 | 0.032 | 0.029 | 0.032 | 0.015 | 0.033 | 0.027 | 0.032 |
| 5.55 | 0.122 | 0.096 | 0.066 | 0.026 | 0.059 | 0.057 | 0.071 |
| 5.75 | 0.205 | 0.149 | 0.129 | 0.056 | 0.135 | 0.143 | 0.190 |
| 5.95 | 0.168 | 0.116 | 0.221 | 0.099 | 0.236 | 0.184 | 0.264 |
| 6.15 | 0.160 | 0.107 | 0.295 | 0.126 | 0.298 | 0.121 | 0.172 |
| 6.35 | 0.288 | 0.197 | 0.576 | 0.237 | 0.587 | 0.206 | 0.286 |
| 6.55 | 0.461 | 0.306 | 0.747 | 0.286 | 0.717 | 0.293 | 0.431 |
| 6.75 | 0.665 | 0.367 | 0.733 | 0.275 | 0.726 | 0.370 | 0.695 |
| 6.95 | 0.558 | 0.320 | 0.793 | 0.296 | 0.765 | 0.367 | 0.709 |
| 7.15 | 0.581 | 0.370 | 0.969 | 0.347 | 0.849 | 0.412 | 0.703 |
| 7.35 | 0.777 | 0.490 | 1.178 | 0.393 | 0.992 | 0.504 | 0.841 |

### The (010) face

The slab has 72 atoms in 2 repeats of the crystal, and as cut is 17.0 Å thick. No thicker one was run in DFT.

This is VASP's electrostatic energy of an electron, averaged over planes, on the slab's own zero. Each pair is a height above the slab's middle in Å and the energy in eV.

```
−15.90 4.616; −15.40 4.616; −14.90 4.616; −14.40 4.617; −13.90 4.617; −13.40 4.617; −12.90 4.618; −12.40 4.618; −11.90 4.617; −11.40 4.613; −10.90 4.598; −10.40 4.529; −9.90 4.216; −9.40 2.695; −8.90 −0.541; −8.40 −3.472; −7.90 −6.513; −7.40 −4.054; −6.90 −0.925; −6.40 −5.361; −5.90 −7.672; −5.40 −4.595; −4.90 −1.694; −4.40 −1.026; −3.90 −3.427; −3.40 −5.121; −2.90 −4.899; −2.40 −1.123; −1.90 −3.525; −1.40 −6.048; −0.90 −4.881; −0.40 −2.420; 0.10 −0.709; 0.60 −3.384; 1.10 −5.680; 1.60 −5.793; 2.10 −1.593; 2.60 −2.177; 3.10 −6.536; 3.60 −5.796; 4.10 −3.090; 4.60 −0.201; 5.10 −1.807; 5.60 −4.460; 6.10 −6.644; 6.60 −3.373; 7.10 −1.303; 7.60 −5.646; 8.10 −4.742; 8.60 −1.321; 9.10 0.760; 9.60 2.746; 10.10 3.801; 10.60 4.712; 11.10 4.907; 11.60 4.951; 12.10 4.960; 12.60 4.962; 13.10 4.962; 13.60 4.962; 14.10 4.961; 14.60 4.961; 15.10 4.961; 15.60 4.960; 16.10 4.960
```

The vacuum level, read 1.5 Å from the cell's edge, is 4.616 eV below the slab and 4.961 above it. It changes by 0.001 eV over the next 0.7 Å inward.

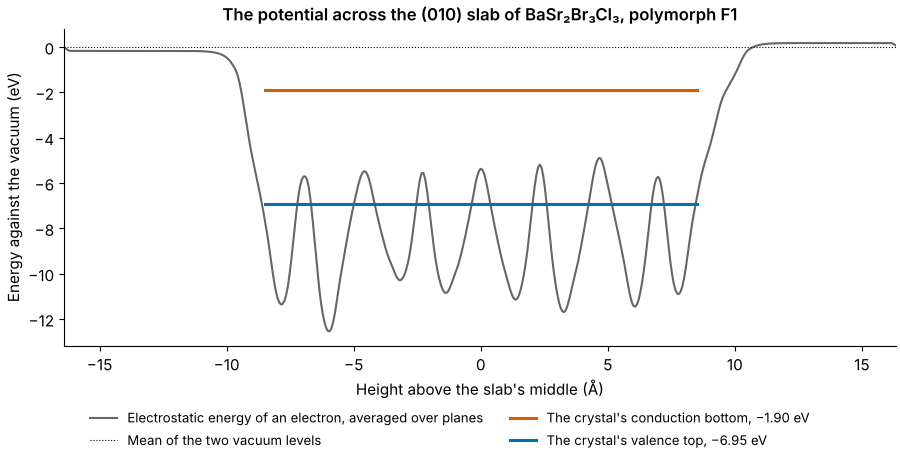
The potential across the (010) slab in r²SCAN+rVV10, with the crystal's band edges placed on it. The step at the cell's edge is the dipole correction.

VASP printed the potential at each atom's core, and the levels at the k-points of the slab's highest filled one and its lowest empty one:

```
 average (electrostatic) potential at core
       1-153.4132       2-153.4311       3-153.4722       4-154.1166       5-154.0555
       6-154.0203       7-153.6850       8-153.7047       9-153.7077      10-153.7680
      11-153.7668      12-153.7323      13-153.7815      14-153.8404      15-153.8450
      16-153.7244      17-153.5695      18-153.5909      19-153.9588      20-153.9106
      21-154.0081      22-153.3645      23-153.3487      24-153.3090      25 -69.9654
      26 -69.9478      27 -69.7820      28 -70.5478      29 -70.6388      30 -70.5605
      31 -70.2184      32 -70.2546      33 -70.1613      34 -70.2163      35 -70.2731
      36 -70.2416      37 -70.2445      38 -70.3292      39 -70.2580      40 -70.1596
      41 -70.1788      42 -70.0505      43 -70.4107      44 -70.5085      45 -70.4745
      46 -69.4777      47 -69.8717      48 -69.7949      49 -66.1357      50 -66.1349
      51 -66.4306      52 -66.2360      53 -66.2675      54 -66.2535      55 -66.2037
      56 -66.1666      57 -66.1306      58 -66.2136      59 -66.1133      60 -66.1513
      61 -66.3958      62 -66.3598      63 -66.1582      64 -65.9469      65 -93.1440
      66 -93.0299      67 -92.9939      68 -92.6531      69 -92.6650      70 -92.7051
      71 -92.7165      72 -93.0056

 k-point     2 :       0.5000    0.0000    0.0000
  band No.  band energies     occupation 
    286      -2.2515      2.00000
    287      -2.2501      2.00000
    288      -2.1743      2.00000
    289       3.4265      0.00000
    290       3.4620      0.00000
    291       3.4787      0.00000

 k-point     1 :       0.0000    0.0000    0.0000
  band No.  band energies     occupation 
    286      -2.2576      2.00000
    287      -2.2355      2.00000
    288      -2.1832      2.00000
    289       2.9795      0.00000
    290       3.1400      0.00000
    291       3.2391      0.00000
```

The potential at each atom's core, in eV, is compared with that at the same site of the crystal. The atoms marked as inner give the shift between the two zeros, and the others show how far the face's influence reaches.

| Atom | Height (Å) | In the slab | In the crystal | Shift | Inner |
| --- | --- | --- | --- | --- | --- |
| Br 27 | −8.67 | −69.782 | −66.542 | −3.240 |  |
| Br 25 | −8.67 | −69.965 | −66.588 | −3.377 |  |
| Br 26 | −8.66 | −69.948 | −66.620 | −3.328 |  |
| Ba 65 | −7.94 | −93.144 | −89.021 | −4.123 |  |
| Cl 1 | −7.83 | −153.413 | −150.083 | −3.330 |  |
| Cl 2 | −7.72 | −153.431 | −150.078 | −3.353 |  |
| Sr 49 | −7.71 | −66.136 | −62.496 | −3.640 |  |
| Cl 3 | −7.70 | −153.472 | −150.120 | −3.353 |  |
| Sr 50 | −7.68 | −66.135 | −62.525 | −3.610 |  |
| Cl 5 | −6.18 | −154.055 | −150.061 | −3.994 |  |
| Cl 4 | −6.17 | −154.117 | −150.069 | −4.048 |  |
| Cl 6 | −6.14 | −154.020 | −149.998 | −4.023 |  |
| Ba 66 | −5.96 | −93.030 | −89.019 | −4.011 |  |
| Ba 67 | −5.92 | −92.994 | −89.018 | −3.976 |  |
| Sr 51 | −5.90 | −66.431 | −62.490 | −3.941 |  |
| Br 30 | −5.29 | −70.561 | −66.612 | −3.948 |  |
| Br 28 | −5.28 | −70.548 | −66.481 | −4.067 |  |
| Br 29 | −5.25 | −70.639 | −66.559 | −4.080 |  |
| Br 31 | −3.87 | −70.218 | −66.593 | −3.626 |  |
| Br 33 | −3.85 | −70.161 | −66.558 | −3.603 |  |
| Br 32 | −3.85 | −70.255 | −66.627 | −3.628 |  |
| Sr 52 | −3.44 | −66.236 | −62.501 | −3.735 | yes |
| Sr 53 | −3.39 | −66.267 | −62.518 | −3.749 | yes |
| Sr 54 | −3.37 | −66.254 | −62.503 | −3.751 | yes |
| Cl 7 | −2.94 | −153.685 | −150.089 | −3.596 | yes |
| Cl 8 | −2.87 | −153.705 | −150.092 | −3.613 | yes |
| Cl 9 | −2.82 | −153.708 | −150.134 | −3.574 | yes |
| Cl 10 | −1.74 | −153.768 | −150.077 | −3.691 | yes |
| Cl 11 | −1.69 | −153.767 | −150.050 | −3.717 | yes |
| Cl 12 | −1.65 | −153.732 | −150.024 | −3.708 | yes |
| Sr 55 | −1.20 | −66.204 | −62.544 | −3.660 | yes |
| Ba 68 | −1.14 | −92.653 | −88.972 | −3.681 | yes |
| Sr 56 | −1.13 | −66.167 | −62.487 | −3.679 | yes |
| Br 34 | −0.75 | −70.216 | −66.521 | −3.696 | yes |
| Br 35 | −0.73 | −70.273 | −66.601 | −3.672 | yes |
| Br 36 | −0.73 | −70.242 | −66.561 | −3.681 | yes |
| Br 37 | 0.73 | −70.245 | −66.588 | −3.656 | yes |
| Br 38 | 0.73 | −70.329 | −66.620 | −3.709 | yes |
| Br 39 | 0.80 | −70.258 | −66.542 | −3.716 | yes |
| Sr 57 | 1.19 | −66.131 | −62.496 | −3.635 | yes |
| Ba 69 | 1.19 | −92.665 | −89.021 | −3.644 | yes |
| Sr 58 | 1.19 | −66.214 | −62.525 | −3.689 | yes |
| Cl 13 | 1.59 | −153.781 | −150.083 | −3.698 | yes |
| Cl 14 | 1.66 | −153.840 | −150.078 | −3.762 | yes |
| Cl 15 | 1.78 | −153.845 | −150.120 | −3.725 | yes |
| Cl 16 | 2.93 | −153.724 | −150.069 | −3.656 | yes |
| Cl 17 | 2.99 | −153.570 | −150.061 | −3.508 | yes |
| Cl 18 | 3.02 | −153.591 | −149.998 | −3.593 | yes |
| Sr 59 | 3.38 | −66.113 | −62.490 | −3.624 |  |
| Ba 71 | 3.45 | −92.716 | −89.018 | −3.698 |  |
| Ba 70 | 3.45 | −92.705 | −89.019 | −3.686 |  |
| Br 40 | 3.85 | −70.160 | −66.481 | −3.679 |  |
| Br 41 | 3.86 | −70.179 | −66.559 | −3.620 |  |
| Br 42 | 3.96 | −70.050 | −66.612 | −3.438 |  |
| Br 44 | 5.32 | −70.508 | −66.627 | −3.882 |  |
| Br 45 | 5.42 | −70.475 | −66.558 | −3.917 |  |
| Br 43 | 5.52 | −70.411 | −66.593 | −3.818 |  |
| Sr 60 | 5.72 | −66.151 | −62.501 | −3.651 |  |
| Sr 62 | 6.10 | −66.360 | −62.503 | −3.857 |  |
| Sr 61 | 6.11 | −66.396 | −62.518 | −3.878 |  |
| Cl 19 | 6.17 | −153.959 | −150.089 | −3.870 |  |
| Cl 21 | 6.29 | −154.008 | −150.134 | −3.874 |  |
| Cl 20 | 6.33 | −153.911 | −150.092 | −3.819 |  |
| Cl 23 | 7.65 | −153.349 | −150.050 | −3.299 |  |
| Cl 22 | 7.68 | −153.364 | −150.077 | −3.288 |  |
| Sr 63 | 7.70 | −66.158 | −62.544 | −3.614 |  |
| Cl 24 | 7.72 | −153.309 | −150.024 | −3.285 |  |
| Sr 64 | 7.79 | −65.947 | −62.487 | −3.460 |  |
| Ba 72 | 8.12 | −93.006 | −88.972 | −4.033 |  |
| Br 48 | 8.56 | −69.795 | −66.561 | −3.234 |  |
| Br 47 | 8.66 | −69.872 | −66.601 | −3.270 |  |
| Br 46 | 9.57 | −69.478 | −66.521 | −2.957 |  |

The 27 inner atoms' mean shift is −3.674 eV, with a scatter of 0.056 about a slope that, if it went on, would drop 0.06 eV from the middle to a side.

So the crystal's valence top lies at 1.517 + (−3.674) = −2.157 eV on the slab's zero. The ionisation energy is 4.788 − (−2.157) = 6.946 eV, as the mean of 6.77 below and 7.12 above. The electron affinity is that less the gap, 6.946 − 5.044 = 1.902 eV.

At each point of the relaxation the driver returned the mean vacuum level and the held cores' mean potential, in eV.

| Point | Vacuum | Cores | Difference |
| --- | --- | --- | --- |
| 1 | 4.790 | −107.956 | 112.746 |
| 2 | 4.789 | −107.966 | 112.755 |

For both energies the error in eV is 0.056 for the inner cores' scatter, 0.057 for the field inside, 0.009 for the last step of the relaxation and 0.002 for the mesh, which combine as √(0.056² + 0.057² + 0.009² + 0.002²) = 0.080, with the mesh's taken from (1 0 −1). The slab's highest filled level lies 0.02 eV below the crystal's valence top. Within the atoms' spheres it is 95% Br p and 4% Cl p, with 97% on the 28% of the atoms that lie within 2.5 Å of the outermost. The slab's lowest empty level lies 0.09 eV above the crystal's conduction bottom. Within the atoms' spheres it is 54% Sr d, 24% Ba d and 9% Br d, with 8% on the 28% of the atoms that lie within 2.5 Å of the outermost.

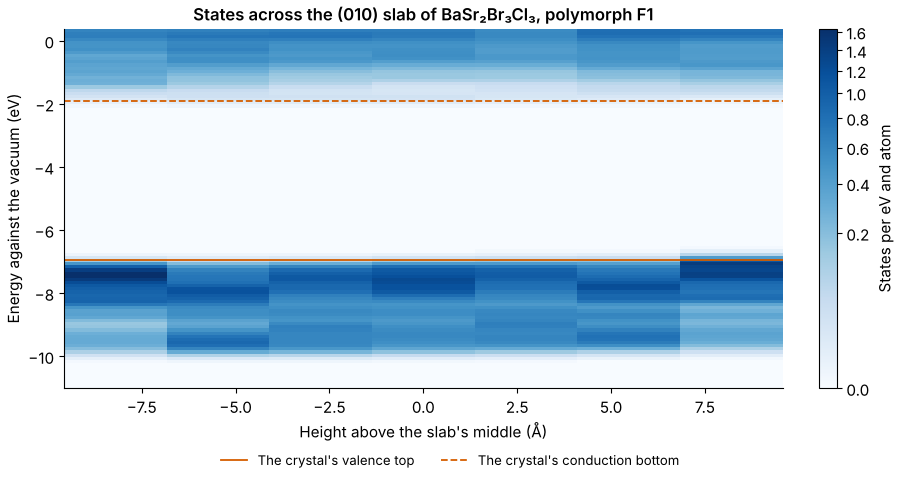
The density of states in slices across the (010) slab in r²SCAN+rVV10, counting only what lies within the atoms' spheres, with each atom shared between its two nearest slices. It comes from a 2×1×1 mesh with each level broadened by a Gaussian of 0.1 eV, so edges are blurred and a wide band can show false dips. The colour scale is stretched at its low end, so that faint states show.

These are the states per eV and atom near the edges, by slices of height in Å. Energies are in eV from the crystal's valence top.

| Energy | −9.6 to −6.8 | −6.8 to −4.1 | −4.1 to −1.4 | −1.4 to 1.4 | 1.4 to 4.1 | 4.1 to 6.8 | 6.8 to 9.6 |
| --- | --- | --- | --- | --- | --- | --- | --- |
| −2.42 | 0.311 | 0.757 | 0.598 | 0.587 | 0.612 | 0.795 | 0.355 |
| −2.22 | 0.215 | 0.482 | 0.640 | 0.560 | 0.599 | 0.643 | 0.332 |
| −2.02 | 0.154 | 0.326 | 0.563 | 0.472 | 0.668 | 0.474 | 0.231 |
| −1.82 | 0.335 | 0.486 | 0.502 | 0.487 | 0.586 | 0.596 | 0.333 |
| −1.62 | 0.371 | 0.530 | 0.572 | 0.545 | 0.582 | 0.519 | 0.277 |
| −1.42 | 0.732 | 0.689 | 0.492 | 0.480 | 0.440 | 0.499 | 0.347 |
| −1.22 | 0.924 | 0.951 | 0.592 | 0.686 | 0.573 | 0.895 | 0.845 |
| −1.02 | 0.950 | 1.153 | 0.808 | 1.051 | 0.690 | 0.991 | 0.748 |
| −0.82 | 1.066 | 0.942 | 0.886 | 1.156 | 0.806 | 1.225 | 0.826 |
| −0.62 | 1.460 | 0.755 | 1.075 | 1.265 | 0.958 | 0.936 | 1.132 |
| −0.42 | 1.630 | 0.715 | 0.981 | 1.102 | 1.010 | 0.776 | 1.389 |
| −0.22 | 0.982 | 0.437 | 0.611 | 0.822 | 0.756 | 0.592 | 1.342 |
| −0.02 | 0.131 | 0.059 | 0.083 | 0.140 | 0.163 | 0.177 | 1.084 |
| 0.18 | 0.001 | 0.001 | 0.001 | 0.002 | 0.003 | 0.005 | 0.072 |
| 0.38 | 0.000 | 0.000 | 0.000 | 0.000 | 0.000 | 0.000 | 0.000 |
| 0.58 | 0.000 | 0.000 | 0.000 | 0.000 | 0.000 | 0.000 | 0.000 |
| 0.78 | 0.000 | 0.000 | 0.000 | 0.000 | 0.000 | 0.000 | 0.000 |
| 0.98 | 0.000 | 0.000 | 0.000 | 0.000 | 0.000 | 0.000 | 0.000 |
| 3.58 | 0.000 | 0.000 | 0.000 | 0.000 | 0.000 | 0.000 | 0.000 |
| 3.78 | 0.000 | 0.000 | 0.000 | 0.000 | 0.000 | 0.000 | 0.000 |
| 3.98 | 0.000 | 0.000 | 0.000 | 0.000 | 0.000 | 0.000 | 0.000 |
| 4.18 | 0.000 | 0.000 | 0.000 | 0.000 | 0.000 | 0.000 | 0.000 |
| 4.38 | 0.000 | 0.000 | 0.000 | 0.000 | 0.000 | 0.000 | 0.000 |
| 4.58 | 0.000 | 0.000 | 0.000 | 0.000 | 0.000 | 0.000 | 0.000 |
| 4.78 | 0.000 | 0.000 | 0.000 | 0.000 | 0.000 | 0.000 | 0.000 |
| 4.98 | 0.003 | 0.008 | 0.008 | 0.008 | 0.005 | 0.003 | 0.001 |
| 5.18 | 0.024 | 0.032 | 0.029 | 0.028 | 0.019 | 0.018 | 0.013 |
| 5.38 | 0.062 | 0.047 | 0.026 | 0.018 | 0.027 | 0.048 | 0.056 |
| 5.58 | 0.274 | 0.147 | 0.083 | 0.043 | 0.047 | 0.072 | 0.110 |
| 5.78 | 0.269 | 0.180 | 0.134 | 0.151 | 0.143 | 0.186 | 0.225 |
| 5.98 | 0.357 | 0.280 | 0.195 | 0.162 | 0.157 | 0.218 | 0.250 |
| 6.18 | 0.367 | 0.410 | 0.334 | 0.303 | 0.300 | 0.421 | 0.460 |
| 6.38 | 0.367 | 0.528 | 0.475 | 0.506 | 0.447 | 0.495 | 0.416 |
| 6.58 | 0.431 | 0.565 | 0.462 | 0.527 | 0.421 | 0.488 | 0.430 |
| 6.78 | 0.489 | 0.593 | 0.495 | 0.497 | 0.438 | 0.513 | 0.420 |
| 6.98 | 0.586 | 0.668 | 0.658 | 0.611 | 0.533 | 0.684 | 0.616 |
| 7.18 | 0.664 | 0.711 | 0.739 | 0.707 | 0.575 | 0.833 | 0.809 |

### The (001) face

The slab has 72 atoms in 2 repeats of the crystal, and as cut is 21.9 Å thick. No thicker one was run in DFT.

This is VASP's electrostatic energy of an electron, averaged over planes, on the slab's own zero. Each pair is a height above the slab's middle in Å and the energy in eV.

```
−18.37 5.175; −17.87 5.175; −17.37 5.176; −16.87 5.176; −16.37 5.176; −15.87 5.177; −15.37 5.177; −14.87 5.177; −14.37 5.177; −13.87 5.176; −13.37 5.172; −12.87 5.152; −12.37 5.053; −11.87 4.560; −11.37 2.320; −10.87 −0.788; −10.37 −1.399; −9.87 −2.431; −9.37 −5.635; −8.87 −5.660; −8.37 −3.763; −7.87 −1.837; −7.37 −2.836; −6.87 −2.662; −6.37 −3.382; −5.87 −4.502; −5.37 −4.807; −4.87 −3.146; −4.37 −3.103; −3.87 −4.113; −3.37 −3.146; −2.87 −2.763; −2.37 −3.837; −1.87 −5.418; −1.37 −4.036; −0.87 −3.019; −0.37 −3.288; 0.13 −3.995; 0.63 −2.706; 1.13 −2.837; 1.63 −4.685; 2.13 −4.539; 2.63 −3.316; 3.13 −2.856; 3.63 −3.842; 4.13 −3.265; 4.63 −2.680; 5.13 −4.115; 5.63 −4.939; 6.13 −3.818; 6.63 −2.983; 7.13 −2.568; 7.63 −2.532; 8.13 −2.901; 8.63 −4.917; 9.13 −5.944; 9.63 −3.951; 10.13 −1.930; 10.63 −1.504; 11.13 0.664; 11.63 3.765; 12.13 4.850; 12.63 5.067; 13.13 5.110; 13.63 5.118; 14.13 5.119; 14.63 5.118; 15.13 5.117; 15.63 5.117; 16.13 5.116; 16.63 5.115; 17.13 5.115; 17.63 5.115; 18.13 5.114
```

The vacuum level, read 1.5 Å from the cell's edge, is 5.176 eV below the slab and 5.115 above it. It changes by 0.000 eV over the next 0.7 Å inward.

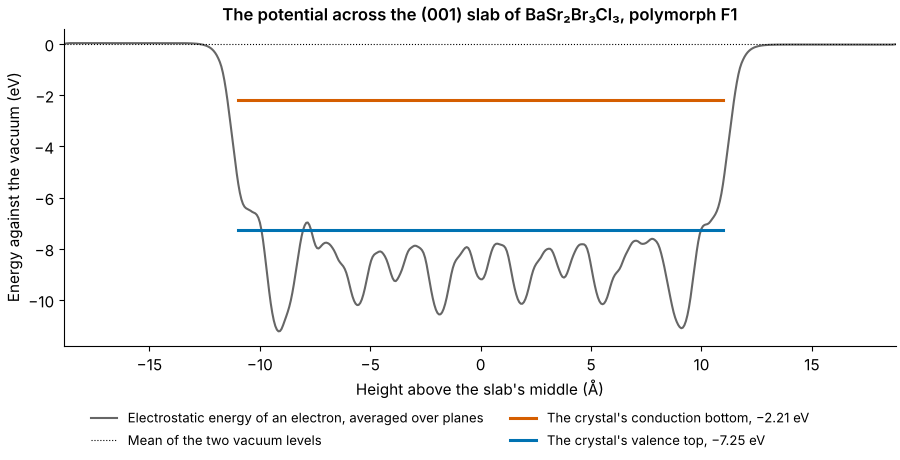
The potential across the (001) slab in r²SCAN+rVV10, with the crystal's band edges placed on it.

VASP printed the potential at each atom's core, and the levels at the k-points of the slab's highest filled one and its lowest empty one:

```
 average (electrostatic) potential at core
       1-152.4852       2-153.2241       3-153.7089       4-153.6912       5-153.6716
       6-153.9103       7-153.6965       8-153.6689       9-153.7616      10-153.6872
      11-153.7501      12-153.6718      13-153.6981      14-153.6455      15-153.6976
      16-153.7214      17-153.7304      18-153.6977      19-153.9544      20-153.6384
      21-153.7154      22-153.6756      23-153.2807      24-152.4453      25 -69.5915
      26 -70.0442      27 -69.8962      28 -70.0536      29 -70.3670      30 -70.1522
      31 -70.0677      32 -70.0995      33 -70.1968      34 -70.2154      35 -70.2470
      36 -70.2260      37 -70.2013      38 -70.1885      39 -70.1680      40 -70.1058
      41 -70.2019      42 -70.0352      43 -70.2070      44 -70.2579      45 -70.1769
      46 -69.9178      47 -70.0554      48 -69.5300      49 -65.8244      50 -66.2857
      51 -66.3628      52 -66.0507      53 -66.1245      54 -66.2244      55 -66.1257
      56 -66.1616      57 -66.1125      58 -66.1238      59 -66.0987      60 -66.2944
      61 -66.1538      62 -66.0719      63 -66.2467      64 -66.2586      65 -92.9003
      66 -92.6579      67 -92.6480      68 -92.6289      69 -92.6344      70 -92.6634
      71 -92.8323      72 -92.6848

 k-point     2 :       0.5000    0.0000    0.0000
  band No.  band energies     occupation 
    286      -2.0217      2.00000
    287      -1.8333      2.00000
    288      -1.8311      2.00000
    289       3.3115      0.00000
    290       3.3911      0.00000
    291       3.5590      0.00000

 k-point     1 :       0.0000    0.0000    0.0000
  band No.  band energies     occupation 
    286      -2.0317      2.00000
    287      -1.8332      2.00000
    288      -1.8313      2.00000
    289       3.0076      0.00000
    290       3.0837      0.00000
    291       3.2269      0.00000
```

The potential at each atom's core, in eV, is compared with that at the same site of the crystal. The atoms marked as inner give the shift between the two zeros, and the others show how far the face's influence reaches.

| Atom | Height (Å) | In the slab | In the crystal | Shift | Inner |
| --- | --- | --- | --- | --- | --- |
| Cl 1 | −11.09 | −152.485 | −150.083 | −2.402 |  |
| Br 25 | −10.58 | −69.591 | −66.588 | −3.003 |  |
| Cl 2 | −10.57 | −153.224 | −150.024 | −3.200 |  |
| Sr 49 | −9.68 | −65.824 | −62.496 | −3.329 |  |
| Sr 50 | −9.31 | −66.286 | −62.503 | −3.783 |  |
| Br 26 | −9.25 | −70.044 | −66.561 | −3.483 |  |
| Ba 65 | −9.06 | −92.900 | −89.019 | −3.882 |  |
| Br 27 | −9.03 | −69.896 | −66.558 | −3.338 |  |
| Sr 51 | −8.86 | −66.363 | −62.487 | −3.875 |  |
| Cl 3 | −8.26 | −153.709 | −150.092 | −3.617 |  |
| Br 28 | −8.00 | −70.054 | −66.559 | −3.495 |  |
| Cl 4 | −7.49 | −153.691 | −150.069 | −3.623 |  |
| Cl 5 | −7.20 | −153.672 | −150.078 | −3.593 |  |
| Br 29 | −7.02 | −70.367 | −66.542 | −3.825 |  |
| Cl 6 | −6.60 | −153.910 | −150.050 | −3.861 |  |
| Sr 52 | −6.07 | −66.051 | −62.525 | −3.526 |  |
| Sr 53 | −5.96 | −66.124 | −62.501 | −3.624 |  |
| Br 30 | −5.81 | −70.152 | −66.521 | −3.631 |  |
| Br 31 | −5.36 | −70.068 | −66.593 | −3.475 | yes |
| Ba 66 | −5.18 | −92.658 | −88.972 | −3.686 | yes |
| Sr 54 | −5.06 | −66.224 | −62.490 | −3.735 | yes |
| Cl 7 | −4.32 | −153.696 | −150.089 | −3.608 | yes |
| Br 32 | −4.17 | −70.100 | −66.481 | −3.619 | yes |
| Cl 8 | −3.91 | −153.669 | −149.998 | −3.671 | yes |
| Cl 9 | −3.62 | −153.762 | −150.120 | −3.642 | yes |
| Br 33 | −3.38 | −70.197 | −66.620 | −3.577 | yes |
| Cl 10 | −3.10 | −153.687 | −150.077 | −3.611 | yes |
| Ba 67 | −2.40 | −92.648 | −89.021 | −3.627 | yes |
| Sr 55 | −2.25 | −66.126 | −62.518 | −3.608 | yes |
| Br 34 | −2.04 | −70.215 | −66.601 | −3.614 | yes |
| Br 35 | −1.66 | −70.247 | −66.627 | −3.620 | yes |
| Sr 56 | −1.50 | −66.162 | −62.544 | −3.618 | yes |
| Ba 68 | −1.36 | −92.629 | −89.018 | −3.611 | yes |
| Cl 11 | −0.65 | −153.750 | −150.134 | −3.616 | yes |
| Br 36 | −0.46 | −70.226 | −66.612 | −3.614 | yes |
| Cl 12 | −0.06 | −153.672 | −150.061 | −3.610 | yes |
| Cl 13 | 0.06 | −153.698 | −150.083 | −3.615 | yes |
| Br 37 | 0.39 | −70.201 | −66.588 | −3.613 | yes |
| Cl 14 | 0.59 | −153.645 | −150.024 | −3.621 | yes |
| Sr 57 | 1.30 | −66.112 | −62.496 | −3.617 | yes |
| Sr 58 | 1.41 | −66.124 | −62.503 | −3.621 | yes |
| Br 38 | 1.61 | −70.189 | −66.561 | −3.627 | yes |
| Br 39 | 2.02 | −70.168 | −66.558 | −3.610 | yes |
| Sr 59 | 2.18 | −66.099 | −62.487 | −3.611 | yes |
| Ba 69 | 2.31 | −92.634 | −89.019 | −3.616 | yes |
| Cl 15 | 2.91 | −153.698 | −150.092 | −3.606 | yes |
| Br 40 | 3.31 | −70.106 | −66.559 | −3.547 | yes |
| Cl 16 | 3.49 | −153.721 | −150.069 | −3.653 | yes |
| Cl 17 | 3.83 | −153.730 | −150.078 | −3.652 | yes |
| Br 41 | 4.00 | −70.202 | −66.542 | −3.660 | yes |
| Cl 18 | 4.23 | −153.698 | −150.050 | −3.648 | yes |
| Sr 60 | 4.94 | −66.294 | −62.525 | −3.770 | yes |
| Sr 61 | 5.08 | −66.154 | −62.501 | −3.653 | yes |
| Br 42 | 5.23 | −70.035 | −66.521 | −3.514 | yes |
| Br 43 | 5.67 | −70.207 | −66.593 | −3.614 |  |
| Ba 70 | 5.87 | −92.663 | −88.972 | −3.691 |  |
| Sr 62 | 5.98 | −66.072 | −62.490 | −3.582 |  |
| Cl 19 | 6.51 | −153.954 | −150.089 | −3.866 |  |
| Br 44 | 6.92 | −70.258 | −66.481 | −3.777 |  |
| Cl 20 | 7.11 | −153.638 | −149.998 | −3.641 |  |
| Cl 21 | 7.45 | −153.715 | −150.120 | −3.596 |  |
| Cl 22 | 7.99 | −153.676 | −150.077 | −3.599 |  |
| Br 45 | 8.05 | −70.177 | −66.620 | −3.557 |  |
| Sr 63 | 8.75 | −66.247 | −62.518 | −3.729 |  |
| Ba 71 | 8.93 | −92.832 | −89.021 | −3.812 |  |
| Br 46 | 9.00 | −69.918 | −66.601 | −3.316 |  |
| Br 47 | 9.20 | −70.055 | −66.627 | −3.429 |  |
| Sr 64 | 9.22 | −66.259 | −62.544 | −3.715 |  |
| Ba 72 | 9.82 | −92.685 | −89.018 | −3.667 |  |
| Br 48 | 10.55 | −69.530 | −66.612 | −2.918 |  |
| Cl 23 | 10.56 | −153.281 | −150.134 | −3.147 |  |
| Cl 24 | 11.10 | −152.445 | −150.061 | −2.384 |  |

The 36 inner atoms' mean shift is −3.623 eV, with a scatter of 0.050 about a slope that, if it went on, would drop 0.01 eV from the middle to a side.

So the crystal's valence top lies at 1.517 + (−3.623) = −2.106 eV on the slab's zero. The ionisation energy is 5.146 − (−2.106) = 7.252 eV, as the mean of 7.28 below and 7.22 above. The electron affinity is that less the gap, 7.252 − 5.044 = 2.208 eV.

At each point of the relaxation the driver returned the mean vacuum level and the held cores' mean potential, in eV.

| Point | Vacuum | Cores | Difference |
| --- | --- | --- | --- |
| 1 | 5.129 | −99.604 | 104.733 |
| 2 | 5.145 | −99.618 | 104.763 |

For both energies the error in eV is 0.050 for the inner cores' scatter, 0.012 for the field inside, 0.030 for the last step of the relaxation and 0.002 for the mesh, which combine as √(0.050² + 0.012² + 0.030² + 0.002²) = 0.060, with the mesh's taken from (1 0 −1). The slab's highest filled level lies 0.27 eV above the crystal's valence top. Within the atoms' spheres it is 54% Br p and 44% Cl p, with 94% on the 25% of the atoms that lie within 2.5 Å of the outermost. The slab's lowest empty level lies 0.07 eV above the crystal's conduction bottom. Within the atoms' spheres it is 51% Sr d, 19% Ba d and 8% Sr s, with 21% on the 25% of the atoms that lie within 2.5 Å of the outermost.

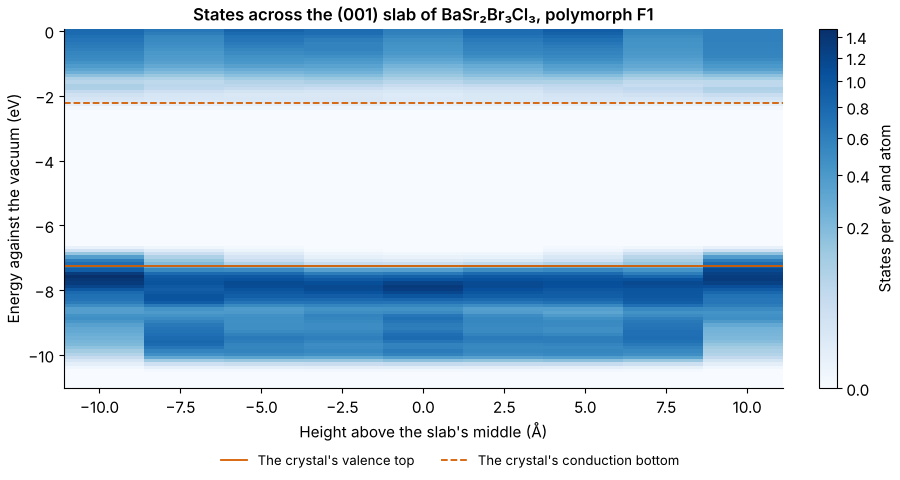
The density of states in slices across the (001) slab in r²SCAN+rVV10, counting only what lies within the atoms' spheres, with each atom shared between its two nearest slices. It comes from a 2×2×1 mesh with each level broadened by a Gaussian of 0.1 eV, so edges are blurred and a wide band can show false dips. The colour scale is stretched at its low end, so that faint states show.

These are the states per eV and atom near the edges, by slices of height in Å. Energies are in eV from the crystal's valence top.

| Energy | −11.1 to −8.6 | −8.6 to −6.2 | −6.2 to −3.7 | −3.7 to −1.2 | −1.2 to 1.2 | 1.2 to 3.7 | 3.7 to 6.2 | 6.2 to 8.6 | 8.6 to 11.1 |
| --- | --- | --- | --- | --- | --- | --- | --- | --- | --- |
| −2.33 | 0.227 | 0.810 | 0.618 | 0.555 | 0.684 | 0.611 | 0.618 | 0.718 | 0.180 |
| −2.13 | 0.265 | 0.732 | 0.583 | 0.571 | 0.740 | 0.570 | 0.537 | 0.735 | 0.222 |
| −1.93 | 0.304 | 0.693 | 0.478 | 0.488 | 0.608 | 0.505 | 0.472 | 0.699 | 0.241 |
| −1.73 | 0.418 | 0.579 | 0.471 | 0.511 | 0.680 | 0.543 | 0.512 | 0.654 | 0.397 |
| −1.53 | 0.443 | 0.437 | 0.463 | 0.565 | 0.664 | 0.487 | 0.389 | 0.500 | 0.464 |
| −1.33 | 0.365 | 0.436 | 0.386 | 0.447 | 0.457 | 0.362 | 0.361 | 0.529 | 0.502 |
| −1.13 | 0.626 | 0.907 | 0.688 | 0.701 | 0.688 | 0.659 | 0.714 | 0.894 | 0.673 |
| −0.93 | 0.725 | 1.020 | 0.895 | 0.921 | 0.996 | 0.903 | 0.904 | 0.982 | 0.710 |
| −0.73 | 0.969 | 0.921 | 1.022 | 1.128 | 1.278 | 1.069 | 0.983 | 1.010 | 0.940 |
| −0.53 | 1.320 | 1.017 | 1.126 | 1.079 | 1.225 | 1.127 | 1.081 | 1.156 | 1.249 |
| −0.33 | 1.480 | 0.946 | 0.965 | 0.824 | 0.861 | 0.961 | 0.952 | 0.814 | 1.291 |
| −0.13 | 0.905 | 0.514 | 0.499 | 0.343 | 0.358 | 0.484 | 0.527 | 0.435 | 1.140 |
| 0.07 | 0.743 | 0.197 | 0.087 | 0.043 | 0.038 | 0.056 | 0.080 | 0.146 | 0.787 |
| 0.27 | 0.364 | 0.087 | 0.020 | 0.004 | 0.002 | 0.003 | 0.013 | 0.070 | 0.381 |
| 0.47 | 0.028 | 0.007 | 0.001 | 0.000 | 0.000 | 0.000 | 0.001 | 0.006 | 0.030 |
| 0.67 | 0.000 | 0.000 | 0.000 | 0.000 | 0.000 | 0.000 | 0.000 | 0.000 | 0.000 |
| 0.87 | 0.000 | 0.000 | 0.000 | 0.000 | 0.000 | 0.000 | 0.000 | 0.000 | 0.000 |
| 3.67 | 0.000 | 0.000 | 0.000 | 0.000 | 0.000 | 0.000 | 0.000 | 0.000 | 0.000 |
| 3.87 | 0.000 | 0.000 | 0.000 | 0.000 | 0.000 | 0.000 | 0.000 | 0.000 | 0.000 |
| 4.07 | 0.000 | 0.000 | 0.000 | 0.000 | 0.000 | 0.000 | 0.000 | 0.000 | 0.000 |
| 4.27 | 0.000 | 0.000 | 0.000 | 0.000 | 0.000 | 0.000 | 0.000 | 0.000 | 0.000 |
| 4.47 | 0.000 | 0.000 | 0.000 | 0.000 | 0.000 | 0.000 | 0.000 | 0.000 | 0.000 |
| 4.67 | 0.000 | 0.000 | 0.000 | 0.000 | 0.000 | 0.000 | 0.000 | 0.000 | 0.000 |
| 4.87 | 0.000 | 0.000 | 0.000 | 0.001 | 0.000 | 0.001 | 0.001 | 0.000 | 0.000 |
| 5.07 | 0.011 | 0.009 | 0.012 | 0.012 | 0.009 | 0.011 | 0.012 | 0.010 | 0.013 |
| 5.27 | 0.025 | 0.017 | 0.012 | 0.012 | 0.009 | 0.013 | 0.019 | 0.026 | 0.040 |
| 5.47 | 0.092 | 0.056 | 0.046 | 0.035 | 0.024 | 0.030 | 0.048 | 0.057 | 0.090 |
| 5.67 | 0.070 | 0.058 | 0.077 | 0.092 | 0.068 | 0.086 | 0.083 | 0.054 | 0.059 |
| 5.87 | 0.169 | 0.140 | 0.174 | 0.190 | 0.137 | 0.172 | 0.191 | 0.135 | 0.169 |
| 6.07 | 0.319 | 0.239 | 0.276 | 0.282 | 0.192 | 0.241 | 0.316 | 0.253 | 0.351 |
| 6.27 | 0.448 | 0.348 | 0.414 | 0.386 | 0.285 | 0.347 | 0.431 | 0.329 | 0.447 |
| 6.47 | 0.530 | 0.393 | 0.456 | 0.471 | 0.371 | 0.483 | 0.529 | 0.393 | 0.548 |
| 6.67 | 0.591 | 0.441 | 0.546 | 0.566 | 0.434 | 0.558 | 0.587 | 0.428 | 0.568 |
| 6.87 | 0.651 | 0.493 | 0.638 | 0.570 | 0.450 | 0.600 | 0.674 | 0.441 | 0.574 |
| 7.07 | 0.727 | 0.546 | 0.704 | 0.683 | 0.534 | 0.705 | 0.795 | 0.483 | 0.596 |
| 7.27 | 0.789 | 0.667 | 0.844 | 0.768 | 0.604 | 0.767 | 0.904 | 0.544 | 0.596 |

### The hybrid's correction

A semilocal functional usually puts a crystal's filled levels too high and its gap too narrow. The effect of the hybrid HSE06 is found on a thin slab of 36 atoms cut on (1 0 −1) and relaxed in PET-MAD, and on the crystal. Each is run in both functionals at one geometry, cutoff (500 eV) and mesh, so that those errors cancel. The slab gives the move of the valence top against the vacuum, and the crystal the change of the gap.

The thin slab in r²SCAN+rVV10, with its cycles, its levels at the two edges and its planar average:

```
       N       E                     dE             d eps       ncg     rms          rms(c)
DAV:   1    -0.583393424658E+03   -0.58339E+03   -0.85068E+00   750   0.868E+00    0.188E+01
DAV:   2    -0.583432304973E+03   -0.38880E-01   -0.95385E-01  1290   0.421E+00    0.144E+01
DAV:   3    -0.583331635865E+03    0.10067E+00   -0.38514E-01   975   0.158E+00    0.130E+00
DAV:   4    -0.583335823036E+03   -0.41872E-02   -0.11071E-01  1065   0.756E-01    0.700E-01
DAV:   5    -0.583333129093E+03    0.26939E-02   -0.47704E-03  1050   0.231E-01    0.552E-01
DAV:   6    -0.583325114324E+03    0.80148E-02   -0.63013E-03   900   0.255E-01    0.207E-01
DAV:   7    -0.583326796722E+03   -0.16824E-02   -0.30116E-03  1095   0.137E-01    0.150E-01
DAV:   8    -0.583326925009E+03   -0.12829E-03   -0.40115E-04   930   0.667E-02    0.836E-02
DAV:   9    -0.583329528049E+03   -0.26030E-02   -0.30469E-03   780   0.140E-01    0.861E-02
DAV:  10    -0.583331152213E+03   -0.16242E-02   -0.19524E-03  1125   0.934E-02    0.533E-02
DAV:  11    -0.583333333286E+03   -0.21811E-02   -0.10379E-03   840   0.744E-02    0.331E-02
DAV:  12    -0.583334705547E+03   -0.13723E-02   -0.11569E-03  1005   0.726E-02    0.328E-02
DAV:  13    -0.583335352875E+03   -0.64733E-03   -0.25987E-04   825   0.418E-02    0.225E-02
DAV:  14    -0.583335806300E+03   -0.45342E-03   -0.28207E-04   825   0.345E-02    0.330E-02
DAV:  15    -0.583335902059E+03   -0.95760E-04   -0.93269E-05   750   0.256E-02    0.204E-02
DAV:  16    -0.583335982721E+03   -0.80662E-04   -0.78239E-05   765   0.199E-02    0.110E-02
DAV:  17    -0.583335953501E+03    0.29220E-04   -0.41734E-05   675   0.176E-02    0.978E-03
DAV:  18    -0.583335987356E+03   -0.33855E-04   -0.25075E-05   645   0.183E-02    0.829E-03
DAV:  19    -0.583336025927E+03   -0.38571E-04   -0.29910E-05   690   0.172E-02    0.104E-02
DAV:  20    -0.583336113108E+03   -0.87181E-04   -0.12803E-05   585   0.181E-02    0.761E-03
DAV:  21    -0.583336186155E+03   -0.73046E-04   -0.20980E-05   645   0.141E-02    0.440E-03
DAV:  22    -0.583336250000E+03   -0.63845E-04   -0.67784E-06   630   0.143E-02    0.468E-03
DAV:  23    -0.583336342463E+03   -0.92463E-04   -0.14599E-05   645   0.124E-02    0.357E-03
DAV:  24    -0.583336366275E+03   -0.23811E-04   -0.38060E-06   630   0.116E-02    0.312E-03
DAV:  25    -0.583336393138E+03   -0.26863E-04   -0.23454E-06   600   0.733E-03    0.162E-03
DAV:  26    -0.583336416778E+03   -0.23640E-04   -0.21162E-06   600   0.799E-03    0.114E-03
DAV:  27    -0.583336421356E+03   -0.45783E-05   -0.11959E-06   600   0.594E-03
   1 F= -.58333642E+03 E0= -.58333642E+03  d E =-.341881E-18

 k-point     1 :       0.0000    0.0000    0.0000
  band No.  band energies     occupation 
    142      -4.1253      2.00000
    143      -4.0975      2.00000
    144      -4.0126      2.00000
    145       0.6968      0.00000
    146       0.9486      0.00000
    147       1.1924      0.00000

−11.18 3.089; −10.68 3.089; −10.18 3.089; −9.68 3.089; −9.18 3.089; −8.68 3.089; −8.18 3.089; −7.68 3.089; −7.18 3.089; −6.68 3.088; −6.18 3.083; −5.68 3.063; −5.18 2.964; −4.68 2.506; −4.18 0.309; −3.68 −2.958; −3.18 −7.050; −2.68 −6.382; −2.18 −6.750; −1.68 −7.112; −1.18 −7.079; −0.68 −4.532; −0.18 −4.564; 0.32 −4.297; 0.82 −4.618; 1.32 −7.230; 1.82 −6.580; 2.32 −5.851; 2.82 −6.756; 3.32 −5.924; 3.82 −1.798; 4.32 1.318; 4.82 2.747; 5.32 3.038; 5.82 3.099; 6.32 3.112; 6.82 3.114; 7.32 3.115; 7.82 3.115; 8.32 3.115; 8.82 3.115; 9.32 3.115; 9.82 3.115; 10.32 3.115; 10.82 3.115; 11.32 3.115
```

The crystal in r²SCAN+rVV10:

```
       N       E                     dE             d eps       ncg     rms          rms(c)
DAV:   1    -0.590013762549E+03   -0.59001E+03   -0.76251E+00  2880   0.861E+00    0.184E+01
DAV:   2    -0.590050744961E+03   -0.36982E-01   -0.55952E-01  5055   0.382E+00    0.101E+01
DAV:   3    -0.590032220896E+03    0.18524E-01   -0.14043E-01  4185   0.988E-01    0.908E-01
DAV:   4    -0.590033792974E+03   -0.15721E-02   -0.25832E-02  3840   0.441E-01    0.457E-01
DAV:   5    -0.590033157264E+03    0.63571E-03   -0.32776E-03  4440   0.165E-01    0.370E-01
DAV:   6    -0.590033176697E+03   -0.19433E-04   -0.75314E-04  3855   0.669E-02    0.174E-01
DAV:   7    -0.590033168237E+03    0.84599E-05   -0.44603E-04  4515   0.577E-02    0.255E-02
DAV:   8    -0.590033166724E+03    0.15135E-05   -0.67472E-05  3285   0.218E-02
   1 F= -.59003317E+03 E0= -.59003317E+03  d E =-.253046E-19

 k-point     1 :       0.0000    0.0000    0.0000
  band No.  band energies     occupation 
    142       1.3348      2.00000
    143       1.4057      2.00000
    144       1.5175      2.00000
    145       6.5619      0.00000
    146       7.0688      0.00000
    147       7.2462      0.00000
```

The thin slab in HSE06, with its cycles, its levels at the two edges and its planar average:

```
       N       E                     dE             d eps       ncg     rms          rms(c)
DAV:   1    -0.215767649159E+03   -0.21577E+03   -0.84814E+00   975   0.715E+00    0.835E+00
DAV:   2    -0.215883456181E+03   -0.11581E+00   -0.86338E-01  1065   0.275E+00    0.587E+00
DAV:   3    -0.215808096184E+03    0.75360E-01   -0.92469E-02   975   0.989E-01    0.246E+00
DAV:   4    -0.215783934008E+03    0.24162E-01   -0.72648E-02  1005   0.622E-01    0.171E+00
DAV:   5    -0.215782754963E+03    0.11790E-02   -0.15118E-02  1080   0.325E-01    0.109E+00
DAV:   6    -0.215775592144E+03    0.71628E-02   -0.10213E-02   900   0.283E-01    0.130E-01
DAV:   7    -0.215776200850E+03   -0.60871E-03   -0.52393E-03  1065   0.152E-01    0.175E-01
DAV:   8    -0.215776328533E+03   -0.12768E-03   -0.29458E-04  1230   0.465E-02    0.261E-01
DAV:   9    -0.215776374846E+03   -0.46313E-04   -0.45203E-05   975   0.222E-02    0.385E-01
DAV:  10    -0.215777143554E+03   -0.76871E-03   -0.39985E-04   855   0.585E-02    0.667E-01
DAV:  11    -0.215780338572E+03   -0.31950E-02   -0.44493E-03   810   0.190E-01    0.159E+00
DAV:  12    -0.215782290098E+03   -0.19515E-02   -0.58025E-03  1065   0.135E-01    0.188E+00
DAV:  13    -0.215782460541E+03   -0.17044E-03   -0.44282E-04   975   0.403E-02    0.191E+00
DAV:  14    -0.215782479312E+03   -0.18771E-04   -0.41551E-05  1035   0.212E-02    0.193E+00
DAV:  15    -0.215782526391E+03   -0.47079E-04   -0.24263E-06   630   0.827E-03    0.193E+00
DAV:  16    -0.215782534602E+03   -0.82116E-05   -0.14280E-06   615   0.909E-03    0.191E+00
DAV:  17    -0.215780936491E+03    0.15981E-02   -0.12292E-03   870   0.101E-01    0.116E+00
DAV:  18    -0.215780610154E+03    0.32634E-03   -0.22747E-03  1035   0.101E-01    0.727E-01
DAV:  19    -0.215781049961E+03   -0.43981E-03   -0.14751E-04   960   0.343E-02    0.792E-01
DAV:  20    -0.215781310175E+03   -0.26021E-03   -0.42120E-05   885   0.196E-02    0.593E-01
DAV:  21    -0.215781885712E+03   -0.57554E-03   -0.71852E-05   840   0.191E-02    0.476E-01
DAV:  22    -0.215782849431E+03   -0.96372E-03   -0.33361E-04  1050   0.427E-02    0.457E-01
DAV:  23    -0.215782684064E+03    0.16537E-03   -0.12098E-04   930   0.315E-02    0.427E-01
DAV:  24    -0.215782620436E+03    0.63628E-04   -0.84897E-05  1020   0.214E-02    0.449E-01
DAV:  25    -0.215782676089E+03   -0.55653E-04   -0.12986E-05   825   0.102E-02    0.434E-01
DAV:  26    -0.215782573157E+03    0.10293E-03   -0.34407E-05   900   0.153E-02    0.428E-01
DAV:  27    -0.215782359051E+03    0.21411E-03   -0.14734E-04   930   0.290E-02    0.518E-01
DAV:  28    -0.215782323874E+03    0.35177E-04   -0.69355E-05   945   0.179E-02    0.514E-01
DAV:  29    -0.215782388085E+03   -0.64211E-04   -0.20520E-06   570   0.798E-03    0.522E-01
DAV:  30    -0.215782659681E+03   -0.27160E-03   -0.59845E-05   795   0.207E-02    0.505E-01
DAV:  31    -0.215782606022E+03    0.53659E-04   -0.21433E-05   855   0.145E-02    0.487E-01
DAV:  32    -0.215782587253E+03    0.18769E-04   -0.76980E-07   555   0.393E-03    0.482E-01
DAV:  33    -0.215782505923E+03    0.81329E-04   -0.34934E-06   570   0.752E-03    0.485E-01
DAV:  34    -0.215782312780E+03    0.19314E-03   -0.76920E-05   960   0.192E-02    0.428E-01
DAV:  35    -0.215782121301E+03    0.19148E-03   -0.18406E-04   810   0.256E-02    0.238E-01
DAV:  36    -0.215782057727E+03    0.63573E-04   -0.12790E-04  1110   0.267E-02    0.160E-01
DAV:  37    -0.215781982309E+03    0.75419E-04   -0.11275E-04   825   0.212E-02    0.119E-01
DAV:  38    -0.215782014314E+03   -0.32005E-04   -0.19043E-04   975   0.305E-02    0.947E-02
DAV:  39    -0.215782099263E+03   -0.84949E-04   -0.11864E-04   840   0.222E-02    0.776E-02
DAV:  40    -0.215782157343E+03   -0.58080E-04   -0.65372E-05  1020   0.239E-02    0.713E-02
DAV:  41    -0.215782165626E+03   -0.82828E-05   -0.13970E-05   870   0.109E-02    0.671E-02
DAV:  42    -0.215782194609E+03   -0.28983E-04   -0.18125E-06   585   0.737E-03    0.660E-02
DAV:  43    -0.215782264371E+03   -0.69762E-04   -0.87875E-05   795   0.273E-02    0.228E-02
DAV:  44    -0.215782277777E+03   -0.13406E-04   -0.81623E-05   960   0.179E-02    0.311E-02
DAV:  45    -0.215782276480E+03    0.12964E-05   -0.18023E-06   630   0.504E-03
   1 F= -.21578228E+03 E0= -.21578228E+03  d E =-.436999E-33

 k-point     1 :       0.0000    0.0000    0.0000
  band No.  band energies     occupation 
    142      -4.6283      2.00000
    143      -4.6003      2.00000
    144      -4.5158      2.00000
    145       0.7592      0.00000
    146       1.1784      0.00000
    147       1.4216      0.00000

−11.18 3.086; −10.68 3.086; −10.18 3.087; −9.68 3.087; −9.18 3.087; −8.68 3.087; −8.18 3.087; −7.68 3.088; −7.18 3.088; −6.68 3.087; −6.18 3.083; −5.68 3.062; −5.18 2.962; −4.68 2.503; −4.18 0.305; −3.68 −2.959; −3.18 −7.043; −2.68 −6.367; −2.18 −6.738; −1.68 −7.101; −1.18 −7.072; −0.68 −4.528; −0.18 −4.566; 0.32 −4.298; 0.82 −4.615; 1.32 −7.225; 1.82 −6.572; 2.32 −5.842; 2.82 −6.745; 3.32 −5.921; 3.82 −1.802; 4.32 1.313; 4.82 2.742; 5.32 3.034; 5.82 3.096; 6.32 3.109; 6.82 3.112; 7.32 3.112; 7.82 3.112; 8.32 3.111; 8.82 3.111; 9.32 3.111; 9.82 3.111; 10.32 3.110; 10.82 3.110; 11.32 3.110
```

The crystal in HSE06:

```
       N       E                     dE             d eps       ncg     rms          rms(c)
DAV:   1    -0.219378485468E+03   -0.21938E+03   -0.81173E+00  3600   0.681E+00    0.781E+00
DAV:   2    -0.219472485958E+03   -0.94000E-01   -0.50459E-01  4320   0.215E+00    0.505E+00
DAV:   3    -0.219434623869E+03    0.37862E-01   -0.46641E-02  4200   0.649E-01    0.265E+00
DAV:   4    -0.219423688324E+03    0.10936E-01   -0.36445E-02  3840   0.420E-01    0.156E+00
DAV:   5    -0.219422581278E+03    0.11070E-02   -0.13463E-02  4380   0.266E-01    0.163E-01
DAV:   6    -0.219422659628E+03   -0.78350E-04   -0.75076E-04  4680   0.810E-02    0.307E-01
DAV:   7    -0.219422685656E+03   -0.26028E-04   -0.46807E-05  4860   0.207E-02    0.443E-01
DAV:   8    -0.219422578445E+03    0.10721E-03   -0.72297E-04  3840   0.604E-02    0.426E-01
DAV:   9    -0.219422610524E+03   -0.32079E-04   -0.19461E-04  4320   0.311E-02    0.251E-01
DAV:  10    -0.219422596805E+03    0.13719E-04   -0.48686E-06  3360   0.749E-03    0.224E-01
DAV:  11    -0.219422582195E+03    0.14611E-04   -0.86707E-05  3660   0.194E-02    0.102E-01
DAV:  12    -0.219422586754E+03   -0.45597E-05   -0.22599E-05  4140   0.106E-02    0.657E-02
DAV:  13    -0.219422586343E+03    0.41112E-06   -0.37384E-07  2880   0.255E-03
   1 F= -.21942259E+03 E0= -.21942259E+03  d E =-.759654E-36

 k-point     1 :       0.0000    0.0000    0.0000
  band No.  band energies     occupation 
    142       0.8545      2.00000
    143       0.9236      2.00000
    144       1.0463      2.00000
    145       6.8101      0.00000
    146       7.1319      0.00000
    147       7.4795      0.00000
```

| eV | r²SCAN+rVV10 | HSE06 |
| --- | --- | --- |
| Slab (2×1×1): vacuum level | 3.102 | 3.099 |
| Slab: highest filled level | −4.013 | −4.516 |
| Slab: their difference | 7.115 | 7.615 |
| Crystal (2×2×2): highest filled level | 1.518 | 1.046 |
| Crystal: lowest empty level | 6.562 | 6.810 |
| Crystal: gap on that mesh | 5.044 | 5.764 |

HSE06 changes the ionisation energy by 7.615 − 7.115 = +0.500 eV, and the gap by +0.720 eV, to 5.76. The electron affinity therefore changes by −0.220 eV. These changes are applied to every face, which assumes that the thin slab's levels respond as the crystal's do. As a test, the thin slab's own gap goes from 4.710 to 5.275 eV, a change that differs from the crystal's by 0.155 eV. That is taken as the error of the shift, though it tests the gap and not the valence top alone.

### The alignment

| Face | Ionisation energy, r²SCAN+rVV10 (eV) | Electron affinity (eV) | Ionisation energy, shifted by HSE06 (eV) | Electron affinity (eV) |
| --- | --- | --- | --- | --- |
| (1 0 −1) | 7.52 | 2.48 | 8.02 | 2.26 |
| (010) | 6.95 | 1.90 | 7.45 | 1.68 |
| (001) | 7.25 | 2.21 | 7.75 | 1.99 |

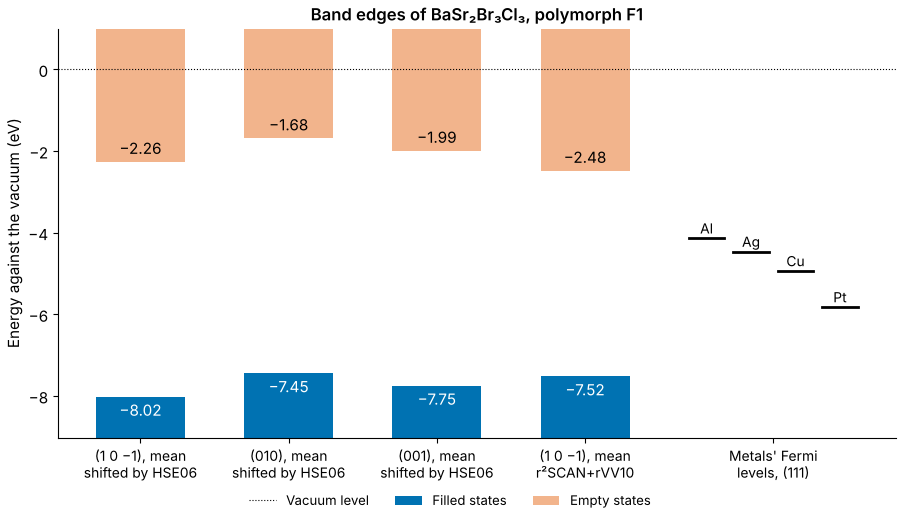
The band edges against the vacuum, face by face, beside the Fermi levels of metals as calculated in r²SCAN+rVV10. A mean is that of a slab's two unlike sides.

In r²SCAN+rVV10 the (1 0 −1) slab has a filled level 0.35 eV above the valence top, with 90% of it on the outer 38% of the atoms.

By the Schottky–Mott rule a metal of work function Φ has a barrier of Φ less the affinity for electrons, and of the ionisation energy less Φ for holes. A negative barrier means that carriers spill in. Real interfaces have states of their own, which draw the barriers toward a common value. The metals' work functions come from (111) slabs, calculated in r²SCAN+rVV10 by the same method. For each, the Fermi level and the planar average were:

```
Al, 9 layers, 20×20×1 mesh

 E-fermi :   4.0038     XC(G=0):  -7.6679     alpha+bet : -9.9940

−14.64 8.146; −13.14 8.146; −11.64 8.032; −10.14 3.371; −8.64 −3.695; −7.14 −11.490; −5.64 3.044; −4.14 −6.661; −2.64 −9.401; −1.14 3.188; 0.36 −9.142; 1.86 −6.858; 3.36 3.047; 4.86 −11.383; 6.36 −4.547; 7.86 2.814; 9.36 −13.411; 10.86 7.278; 12.36 8.130; 13.86 8.147; 15.36 8.145
```

So Al has 8.146 − (4.004) = 4.14 eV.

```
Ag, 9 layers, 20×20×1 mesh

 E-fermi :   3.0705     XC(G=0):  -8.9833     alpha+bet : -6.3007

−15.12 7.538; −13.62 7.537; −12.12 7.489; −10.62 5.384; −9.12 −10.134; −7.62 −4.396; −6.12 2.654; −4.62 −13.264; −3.12 0.235; −1.62 −0.237; −0.12 −13.071; 1.38 2.918; 2.88 −5.026; 4.38 −9.917; 5.88 3.656; 7.38 −9.875; 8.88 −4.741; 10.38 3.585; 11.88 7.450; 13.38 7.536; 14.88 7.538
```

So Ag has 7.538 − (3.070) = 4.47 eV.

```
Cu, 10 layers, 22×22×1 mesh

 E-fermi :   1.7365     XC(G=0):  -9.4817     alpha+bet : -7.3724

−14.81 6.679; −13.31 6.674; −11.81 6.627; −10.31 4.255; −8.81 −5.879; −7.31 −8.695; −5.81 −1.137; −4.31 0.255; −2.81 −7.567; −1.31 −7.301; 0.19 0.661; 1.69 −1.623; 3.19 −9.003; 4.69 −5.147; 6.19 1.355; 7.69 −3.765; 9.19 −9.046; 10.69 5.743; 12.19 6.656; 13.69 6.675; 15.19 6.680
```

So Cu has 6.679 − (1.736) = 4.94 eV.

```
Pt, 9 layers, 20×20×1 mesh

 E-fermi :   4.3449     XC(G=0): -10.1580     alpha+bet : -9.2344

−14.69 10.172; −13.19 10.170; −11.69 10.127; −10.19 6.765; −8.69 −10.223; −7.19 −10.721; −5.69 3.965; −4.19 −12.144; −2.69 −10.215; −1.19 3.995; 0.31 −12.902; 1.81 −9.117; 3.31 3.831; 4.81 −13.684; 6.31 −8.427; 7.81 4.113; 9.31 −14.334; 10.81 9.616; 12.31 10.164; 13.81 10.171; 15.31 10.172
```

So Pt has 10.172 − (4.345) = 5.83 eV.

The barriers are those on (1 0 −1), as the mean of its two sides, in the HSE06-shifted levels, whose ionisation energy is 8.02 eV and affinity 2.26 eV. Another face's differ as its edges do.

| Metal | Φ on (111) (eV) | Barrier for electrons (eV) | Barrier for holes (eV) |
| --- | --- | --- | --- |
| Al | 4.14 | 1.88 | 3.88 |
| Ag | 4.47 | 2.21 | 3.55 |
| Cu | 4.94 | 2.68 | 3.08 |
| Pt | 5.83 | 3.57 | 2.20 |

### Wall times

VASP, r²SCAN+rVV10: the crystal of 36 atoms on a 3×3×2 mesh took 9 minutes on a machine with 16 CPU cores. VASP, HSE06 and r²SCAN+rVV10 together: the crystal of 36 atoms on a 2×2×2 mesh took 64 minutes on a machine with 60 CPU cores. VASP, HSE06 and r²SCAN+rVV10 together: the thin slab of 36 atoms on a 2×1×1 mesh took 38 minutes on half of a machine with 60 CPU cores.

### Result

On (1 0 −1), the lowest of the faces that give band edges in DFT, the ionisation energy is 8.02 ± 0.16 eV and the electron affinity 2.26 ± 0.16 eV in the HSE06-shifted levels, with a gap of 5.76 eV. These are the means of its two unlike sides. The error in eV is 0.038 for the inner cores' scatter, 0.016 for the field inside, 0.022 for the last step of the relaxation, 0.002 for the mesh and 0.155 for the hybrid's shift, which combine as √(0.038² + 0.016² + 0.022² + 0.002² + 0.155²) = 0.162, and leaves out the functional's own. In r²SCAN+rVV10 they are 7.52 and 2.48 eV, which shows how much the functional matters. In the HSE06-shifted levels they are 7.45 and 1.68 eV on (010) and 7.75 and 1.99 eV on (001).

By the Schottky–Mott rule, which ignores the interface's own states, the barrier for electrons from Al is 1.88 eV, and that for holes from Pt is 2.20 eV. Water's redox levels weren't simulated, so nothing is claimed about splitting it.

### Limits

The faces are clean and in vacuum. Water, adsorbates or another termination add dipoles, which would move these levels. Spin–orbit coupling is left out, and would move an edge that lies on a heavy element.

## Adsorption of small molecules on BaSr₂Br₃Cl₃, polymorph F1

### Set-up

The slabs are cut from F1-22, the ordering of polymorph F1 that stands for the most weight at 300 K, 92%. Its indices are those of the surface energies.

The adsorption energy is E = E_both − E_slab − E_molecule, which is negative where the molecule binds. It bears on how the crystal takes to air, and on its use as a sensor or a catalyst.

The face is (1 0 −1), on its best cut. It is the upper side of the (1 0 −1) slab, whose other side differs and isn't searched. It is in a slab of 72 atoms whose surface cell is 10.33 by 13.10 Å at 71.9°, with one molecule in it. The sites are searched in PET-MAD, an open machine-learned potential trained on r²SCAN, with the D3 dispersion correction added. In each try the molecule is turned at random, lowered at a random place until it touches, and relaxed together with 21 of the slab's atoms. Those over 4 Å under the top are held. Water is also started split, as OH and H. A molecule counts as split if its own bonds have changed. After each try the molecule is taken away and the face relaxed again. If that lies over 0.05 eV under the clean face, the molecule has also set off a change of the face, and E_slab is the changed face's energy. A try doesn't count if it gains over 6 eV, if it only swaps an H with the slab, or if the molecule or a piece of it ends over 4.5 Å from the slab.

### The search

PET-MAD returned −330.2405 eV for the clean slab, and the following for the molecules alone.

| Molecule | Energy (eV) | Bonds (Å) |
| --- | --- | --- |
| H₂O | −15.3019 | O–H 0.96, O–H 0.96 |
| CO₂ | −24.7570 | C–O 1.16, C–O 1.16 |
| CO | −16.0395 | O–C 1.13 |
| NH₃ | −20.7768 | N–H 1.01, N–H 1.01, N–H 1.01 |

#### H₂O

The contacts are the shortest distance from each of the molecule's elements to the slab, and name the molecule's atom first. The height is its mean above the face's outermost atom.

| Started | Ended | Energy (eV) | E_slab (eV) | Adsorption energy (eV) | Its bonds (Å) | Closest contacts (Å) | Height (Å) | Face's largest move (Å) | Counts |
| --- | --- | --- | --- | --- | --- | --- | --- | --- | --- |
| whole | whole | −346.7100 | −330.2405 | −1.168 | O–H 0.96, O–H 0.97 | H–Br 2.74, O–Sr 2.74 | 0.18 | 0.17 | yes |
| split | whole | −346.7097 | −330.2405 | −1.167 | O–H 0.96, O–H 0.97 | H–Br 2.69, O–Sr 2.74 | 0.19 | 0.21 | yes |
| whole | whole | −346.7074 | −330.2405 | −1.165 | O–H 0.96, O–H 0.97 | O–Sr 2.74, H–Br 2.94 | 0.18 | 0.18 | yes |
| whole | whole | −346.7009 | −330.2405 | −1.158 | O–H 0.97, O–H 0.97 | O–Sr 2.72, H–Cl 2.82 | 0.16 | 0.22 | yes |
| whole | whole | −346.5468 | −330.2405 | −1.004 | O–H 0.96, O–H 0.98 | H–Br 2.29, O–Sr 2.51 | 0.22 | 0.73 | yes |
| split | whole | −346.5312 | −330.2405 | −0.989 | O–H 0.96, O–H 0.98 | H–Br 2.35, O–Sr 2.52 | 0.32 | 0.54 | yes |
| split | whole | −346.5257 | −330.2405 | −0.983 | O–H 0.96, O–H 0.98 | H–Br 2.23, O–Sr 2.48 | 0.30 | 0.81 | yes |
| split | whole | −346.3260 | −330.2405 | −0.784 | O–H 0.96, O–H 0.97 | H–Cl 2.21, O–Sr 2.48 | 0.77 | 0.95 | yes |
| split | whole | −346.2998 | −330.2405 | −0.757 | O–H 0.97, O–H 0.97 | O–Sr 2.53, H–Br 2.67 | 1.38 | 0.18 | yes |
| whole | whole | −346.2860 | −330.2405 | −0.744 | O–H 0.96, O–H 0.96 | O–Sr 2.53, H–Cl 2.88 | 1.40 | 0.19 | yes |
| whole | whole | −346.2851 | −330.2405 | −0.743 | O–H 0.96, O–H 0.97 | O–Sr 2.54, H–Cl 2.55 | 1.37 | 0.15 | yes |
| whole | whole | −346.2821 | −330.2405 | −0.740 | O–H 0.96, O–H 0.97 | H–Cl 2.46, O–Sr 2.52 | 1.23 | 0.24 | yes |
| split | whole | −346.2742 | −330.2405 | −0.732 | O–H 0.96, O–H 0.97 | H–Cl 2.38, O–Sr 2.54 | 1.32 | 0.27 | yes |
| whole | whole | −346.2690 | −330.2405 | −0.727 | O–H 0.96, O–H 0.97 | H–Cl 2.50, O–Sr 2.53 | 1.22 | 0.25 | yes |
| whole | whole | −346.2673 | −330.2405 | −0.725 | O–H 0.97, O–H 0.97 | H–Br 2.63, O–Ba 2.72 | 1.58 | 0.14 | yes |
| whole | whole | −346.2640 | −330.2405 | −0.722 | O–H 0.97, O–H 0.97 | O–Ba 2.72, H–Br 2.73 | 1.63 | 0.12 | yes |
| split | whole | −346.2590 | −330.2405 | −0.717 | O–H 0.97, O–H 0.97 | H–Cl 2.47, O–Sr 2.55 | 1.30 | 0.19 | yes |
| whole | whole | −346.2384 | −330.2405 | −0.696 | O–H 0.96, O–H 0.96 | O–Sr 2.52, H–Br 2.90 | 1.44 | 0.22 | yes |
| split | whole | −346.2272 | −330.2405 | −0.685 | O–H 0.96, O–H 0.97 | H–Cl 2.39, O–Ba 2.73 | 1.44 | 0.18 | yes |
| split | whole | −346.2183 | −330.2405 | −0.676 | O–H 0.96, O–H 0.97 | H–Cl 2.60, O–Ba 2.73 | 1.57 | 0.12 | yes |
| whole | whole | −346.1978 | −330.2405 | −0.655 | O–H 0.96, O–H 0.97 | H–Cl 2.40, O–Ba 2.68 | 1.49 | 0.25 | yes |
| whole | whole | −345.6851 | −330.2405 | −0.143 | O–H 0.96, O–H 0.96 | H–Br 2.57, O–Br 3.53 | 3.27 | 0.04 | yes |
| whole | whole | −345.6753 | −330.2405 | −0.133 | O–H 0.96, O–H 0.96 | H–Br 2.63, O–Br 3.57 | 3.21 | 0.04 | yes |
| split | split | −344.1561 | −330.2405 | 1.386 | O–H 0.97 | H–Br 1.65, O–Ba 2.45 | 0.25 | 2.03 | yes, though still falling |
| split | split | −344.1160 | −330.2405 | 1.426 | O–H 0.96 | H–Br 1.50, O–Sr 2.19 | 0.13 | 1.19 | yes |
| split | split | −342.1371 | −330.2405 | 3.405 | H–H 0.75 | O–Br 1.79, H–Cl 3.07 | 0.48 | 0.32 | yes |
| split | split | −342.0825 | −330.2405 | 3.460 | H–H 0.74 | O–Cl 1.64, H–Sr 2.85 | 0.83 | 0.57 | yes |
| split | split | −342.0451 | −330.2405 | 3.497 | H–H 0.74 | O–Br 1.79, H–Ba 3.02 | 1.50 | 0.36 | yes |

#### CO₂

| Started | Ended | Energy (eV) | E_slab (eV) | Adsorption energy (eV) | Its bonds (Å) | Closest contacts (Å) | Height (Å) | Face's largest move (Å) | Counts |
| --- | --- | --- | --- | --- | --- | --- | --- | --- | --- |
| whole | whole | −355.6921 | −330.2405 | −0.695 | C–O 1.15, C–O 1.17 | O–Sr 2.88, C–Br 3.75 | 1.17 | 0.12 | yes |
| whole | whole | −355.6874 | −330.2405 | −0.690 | C–O 1.15, C–O 1.17 | O–Sr 2.89, C–Sr 3.71 | 1.16 | 0.11 | yes |
| whole | whole | −355.6762 | −330.2405 | −0.679 | C–O 1.15, C–O 1.17 | O–Sr 2.83, C–Cl 3.66 | 1.12 | 0.14 | yes |
| whole | whole | −355.5241 | −330.2405 | −0.527 | C–O 1.15, C–O 1.16 | O–Ba 2.88, C–Br 3.49 | 2.32 | 0.10 | yes |
| whole | whole | −355.5150 | −330.2405 | −0.518 | C–O 1.15, C–O 1.16 | O–Ba 2.85, C–Br 3.60 | 2.43 | 0.08 | yes |
| whole | whole | −355.5131 | −330.2405 | −0.516 | C–O 1.15, C–O 1.16 | O–Sr 2.69, C–Cl 3.36 | 2.02 | 0.13 | yes |
| whole | whole | −355.5001 | −330.2405 | −0.503 | C–O 1.15, C–O 1.16 | O–Sr 2.69, C–Cl 3.35 | 2.18 | 0.11 | yes |
| whole | whole | −355.4921 | −330.2405 | −0.495 | C–O 1.15, C–O 1.16 | O–Sr 2.68, C–Cl 3.50 | 2.21 | 0.13 | yes |
| whole | whole | −355.4878 | −330.2405 | −0.490 | C–O 1.15, C–O 1.16 | O–Ba 2.88, C–Cl 3.47 | 2.18 | 0.06 | yes |
| whole | whole | −355.3199 | −330.2405 | −0.322 | C–O 1.16, C–O 1.16 | C–Br 3.71, O–Br 3.89 | 3.63 | 0.05 | yes |
| whole | whole | −355.3072 | −330.2405 | −0.310 | C–O 1.16, C–O 1.16 | C–Br 3.75, O–Br 3.86 | 3.69 | 0.05 | yes |
| whole | whole | −355.2734 | −330.2405 | −0.276 | C–O 1.16, C–O 1.16 | C–Cl 3.43, O–Cl 3.61 | 2.84 | 0.06 | yes |
| whole | whole | −355.2690 | −330.2405 | −0.272 | C–O 1.16, C–O 1.16 | C–Cl 3.40, O–Cl 3.54 | 2.72 | 0.07 | yes |
| whole | whole | −355.2435 | −330.2405 | −0.246 | C–O 1.16, C–O 1.16 | C–Br 3.66, O–Br 3.80 | 3.51 | 0.04 | yes |

#### CO

| Started | Ended | Energy (eV) | E_slab (eV) | Adsorption energy (eV) | Its bonds (Å) | Closest contacts (Å) | Height (Å) | Face's largest move (Å) | Counts |
| --- | --- | --- | --- | --- | --- | --- | --- | --- | --- |
| whole | whole | −346.7086 | −330.2405 | −0.429 | O–C 1.12 | C–Sr 2.84, O–Sr 3.97 | 2.05 | 0.09 | yes |
| whole | whole | −346.5430 | −330.2405 | −0.263 | O–C 1.13 | O–Sr 2.96, C–Br 3.61 | 0.89 | 0.07 | yes |
| whole | whole | −346.5379 | −330.2405 | −0.258 | O–C 1.13 | O–Sr 3.03, C–Br 3.45 | 0.96 | 0.06 | yes |
| whole | whole | −346.4872 | −330.2405 | −0.207 | O–C 1.13 | O–Sr 2.85, C–Sr 3.98 | 2.07 | 0.10 | yes |
| whole | whole | −346.4762 | −330.2405 | −0.196 | O–C 1.13 | O–Sr 2.87, C–Sr 3.99 | 2.05 | 0.08 | yes |
| whole | whole | −346.4642 | −330.2405 | −0.184 | O–C 1.13 | O–Ba 3.14, C–Br 3.79 | 2.32 | 0.05 | yes |
| whole | whole | −346.4305 | −330.2405 | −0.151 | O–C 1.13 | O–Ba 3.27, C–Cl 3.44 | 2.03 | 0.06 | yes |
| whole | whole | −346.3966 | −330.2405 | −0.117 | O–C 1.12 | C–Cl 3.53, O–Cl 3.55 | 2.47 | 0.07 | yes |
| whole | whole | −346.3856 | −330.2405 | −0.106 | O–C 1.13 | C–Br 3.73, O–Br 3.94 | 3.53 | 0.04 | yes |
| whole | whole | −346.3834 | −330.2405 | −0.104 | O–C 1.13 | C–Br 3.85, O–Br 3.99 | 3.81 | 0.06 | yes |
| whole | whole | −346.3797 | −330.2405 | −0.100 | O–C 1.13 | C–Cl 3.43, O–Cl 3.63 | 2.88 | 0.04 | yes |
| whole | whole | −346.3688 | −330.2405 | −0.089 | O–C 1.13 | C–Br 3.58, O–Br 3.89 | 3.06 | 0.05 | yes |
| whole | whole | −346.3662 | −330.2405 | −0.086 | O–C 1.13 | C–Br 3.70, O–Br 3.92 | 3.70 | 0.04 | yes |
| whole | whole | −346.3633 | −330.2405 | −0.083 | O–C 1.13 | C–Cl 3.37, O–Cl 3.59 | 2.74 | 0.05 | yes |

#### NH₃

| Started | Ended | Energy (eV) | E_slab (eV) | Adsorption energy (eV) | Its bonds (Å) | Closest contacts (Å) | Height (Å) | Face's largest move (Å) | Counts |
| --- | --- | --- | --- | --- | --- | --- | --- | --- | --- |
| whole | whole | −352.0125 | −330.2405 | −0.995 | N–H 1.01, N–H 1.01, N–H 1.02 | N–Sr 2.68, H–Cl 2.78 | 0.58 | 0.17 | yes |
| whole | whole | −351.9971 | −330.2405 | −0.980 | N–H 1.01, N–H 1.02, N–H 1.02 | N–Sr 2.71, H–Br 2.89 | 0.59 | 0.16 | yes |
| whole | whole | −351.9913 | −330.2405 | −0.974 | N–H 1.01, N–H 1.02, N–H 1.02 | N–Sr 2.69, H–Br 3.01 | 0.66 | 0.19 | yes |
| whole | whole | −351.9764 | −330.2405 | −0.959 | N–H 1.02, N–H 1.02, N–H 1.02 | N–Sr 2.72, H–Cl 2.97 | 0.58 | 0.17 | yes |
| whole | whole | −351.9151 | −330.2405 | −0.898 | N–H 1.01, N–H 1.01, N–H 1.01 | N–Sr 2.61, H–Cl 2.98 | 1.57 | 0.18 | yes |
| whole | whole | −351.9088 | −330.2405 | −0.892 | N–H 1.01, N–H 1.01, N–H 1.01 | N–Sr 2.61, H–Br 2.96 | 1.55 | 0.22 | yes |
| whole | whole | −351.9026 | −330.2405 | −0.885 | N–H 1.01, N–H 1.01, N–H 1.01 | N–Sr 2.61, H–Cl 2.88 | 1.54 | 0.16 | yes |
| whole | whole | −351.8302 | −330.2405 | −0.813 | N–H 1.01, N–H 1.01, N–H 1.01 | N–Ba 2.79, H–Cl 3.18 | 1.78 | 0.10 | yes |
| whole | whole | −351.8276 | −330.2405 | −0.810 | N–H 1.01, N–H 1.01, N–H 1.01 | N–Ba 2.80, H–Br 3.07 | 1.81 | 0.10 | yes |
| whole | whole | −351.8269 | −330.2405 | −0.810 | N–H 1.01, N–H 1.01, N–H 1.01 | N–Ba 2.80, H–Br 2.94 | 1.82 | 0.12 | yes |
| whole | whole | −351.1205 | −330.2405 | −0.103 | N–H 1.01, N–H 1.01, N–H 1.01 | H–Cl 2.70, N–Cl 3.69 | 2.97 | 0.07 | yes |
| whole | whole | −351.0972 | −330.2405 | −0.080 | N–H 1.01, N–H 1.01, N–H 1.01 | H–Br 2.85, N–Br 3.67 | 3.46 | 0.05 | yes |
| whole | whole | −351.0957 | −330.2405 | −0.078 | N–H 1.01, N–H 1.01, N–H 1.01 | H–Br 2.93, N–Br 3.80 | 3.67 | 0.08 | yes |
| whole | whole | −351.0871 | −330.2405 | −0.070 | N–H 1.01, N–H 1.01, N–H 1.01 | H–Cl 3.35, N–Br 3.99 | 3.17 | 0.04 | yes |

For the most strongly bound try, H₂O, E = −346.7100 − (−330.2405) − (−15.3019) = −1.168 eV. The whole search took 7 minutes on a machine with 60 CPU cores.

### The check in DFT

These lowest tries are run as they are in r²SCAN+rVV10, with a dipole correction, a 600 eV cutoff and a 1×1×1 mesh. Forces remain, since DFT relaxes nothing here and the held atoms never moved. For the clean slab VASP printed:

```
       N       E                     dE             d eps       ncg     rms          rms(c)
DAV:   1    -0.117317688427E+04   -0.11732E+04   -0.15747E+01   720   0.899E+00    0.258E+01
DAV:   2    -0.117323442343E+04   -0.57539E-01   -0.12190E+00  1260   0.380E+00    0.149E+01
DAV:   3    -0.117318955964E+04    0.44864E-01   -0.37797E-01  1095   0.122E+00    0.858E-01
DAV:   4    -0.117319357381E+04   -0.40142E-02   -0.96027E-02   960   0.570E-01    0.743E-01
DAV:   5    -0.117319229010E+04    0.12837E-02   -0.11537E-02  1125   0.217E-01    0.595E-01
DAV:   6    -0.117319189350E+04    0.39660E-03   -0.25843E-03   930   0.843E-02    0.216E-01
DAV:   7    -0.117319217149E+04   -0.27799E-03   -0.21410E-03  1050   0.862E-02    0.132E-01
DAV:   8    -0.117319240116E+04   -0.22967E-03   -0.76209E-04   870   0.462E-02    0.890E-02
DAV:   9    -0.117319291365E+04   -0.51249E-03   -0.15081E-04   675   0.343E-02    0.406E-02
DAV:  10    -0.117319387210E+04   -0.95845E-03   -0.29350E-04   660   0.425E-02    0.172E-02
DAV:  11    -0.117319421295E+04   -0.34085E-03   -0.13816E-04   660   0.345E-02    0.162E-02
DAV:  12    -0.117319454076E+04   -0.32781E-03   -0.52279E-05   570   0.285E-02    0.983E-03
DAV:  13    -0.117319520156E+04   -0.66079E-03   -0.28237E-04   675   0.319E-02    0.165E-02
DAV:  14    -0.117319523328E+04   -0.31720E-04   -0.40366E-05   600   0.212E-02
   1 F= -.11731952E+04 E0= -.11731952E+04  d E =-.263513E-23

  FREE ENERGIE OF THE ION-ELECTRON SYSTEM (eV)
  ---------------------------------------------------
  free  energy   TOTEN  =     -1173.19523328 eV

  energy  without entropy=    -1173.19523328  energy(sigma->0) =    -1173.19523328

 dipolmoment           0.000000      0.000000      0.001168 electrons x Angstroem
```

With H₂O:

```
       N       E                     dE             d eps       ncg     rms          rms(c)
DAV:   1    -0.118944383539E+04   -0.11894E+04   -0.16203E+01   735   0.929E+00    0.249E+01
DAV:   2    -0.118950743118E+04   -0.63596E-01   -0.12455E+00  1230   0.363E+00    0.141E+01
DAV:   3    -0.118945541391E+04    0.52017E-01   -0.39301E-01  1095   0.126E+00    0.121E+00
DAV:   4    -0.118946034181E+04   -0.49279E-02   -0.99610E-02  1020   0.618E-01    0.694E-01
DAV:   5    -0.118945855948E+04    0.17823E-02   -0.11257E-02  1095   0.223E-01    0.592E-01
DAV:   6    -0.118945803817E+04    0.52131E-03   -0.32499E-03   900   0.968E-02    0.213E-01
DAV:   7    -0.118945836508E+04   -0.32691E-03   -0.26914E-03  1065   0.992E-02    0.114E-01
DAV:   8    -0.118945850753E+04   -0.14245E-03   -0.69975E-04   930   0.545E-02    0.946E-02
DAV:   9    -0.118945889537E+04   -0.38784E-03   -0.12401E-04   555   0.328E-02    0.469E-02
DAV:  10    -0.118945987237E+04   -0.97700E-03   -0.41499E-04   780   0.497E-02    0.190E-02
DAV:  11    -0.118946016638E+04   -0.29401E-03   -0.16128E-04   645   0.342E-02    0.194E-02
DAV:  12    -0.118946028402E+04   -0.11765E-03   -0.30782E-05   585   0.286E-02    0.146E-02
DAV:  13    -0.118946096180E+04   -0.67777E-03   -0.24766E-04   705   0.300E-02    0.262E-02
DAV:  14    -0.118946110344E+04   -0.14165E-03   -0.51110E-05   600   0.215E-02    0.103E-02
DAV:  15    -0.118946115492E+04   -0.51478E-04   -0.24919E-05   585   0.205E-02
   1 F= -.11894612E+04 E0= -.11894612E+04  d E =-.490462E-18

  FREE ENERGIE OF THE ION-ELECTRON SYSTEM (eV)
  ---------------------------------------------------
  free  energy   TOTEN  =     -1189.46115492 eV

  energy  without entropy=    -1189.46115492  energy(sigma->0) =    -1189.46115492

 dipolmoment           0.000000      0.000000     -0.254729 electrons x Angstroem

 POSITION                                       TOTAL-FORCE (eV/Angst)
 -----------------------------------------------------------------------------------
      6.29912      4.31362     24.07640        -0.106803     -0.022781      0.051413
      7.66696      4.95962     23.75434         0.074386      0.038829     -0.009979
      6.83324      4.65829     23.35239         0.057407     -0.002903     -0.046470
      2.78731      2.86614      8.91201        -0.012400     -0.012164      0.049472
      8.97989     10.97909      8.86092        -0.006641     -0.006197      0.057451
     11.39629      6.84666      8.79677        -0.029579     -0.017951      0.047152
      6.22986      7.02924     10.86799         0.009273     -0.015193     -0.016029
      4.20882     11.20879     10.83950         0.010311     -0.021140     -0.009145
      8.32788      2.83998     10.87004         0.021111     -0.018636     -0.006913
      6.20801      9.60015     13.12191        -0.010625      0.015408      0.035657
     10.45873      1.35483     13.12064        -0.028188      0.022467      0.167260
      8.34164      5.47985     13.15124         0.042612      0.022475      0.023991
      5.28580      1.44823     14.70345        -0.013513     -0.016161     -0.017723
      3.18481      5.47490     14.73591        -0.032318      0.034183     -0.032436
     11.55085      9.59431     14.77708        -0.025182      0.024291     -0.030464
     11.31599      7.05788     17.04212         0.010921     -0.041065      0.053120
      3.04692      2.81048     17.05042         0.029589     -0.037908     -0.012567
      9.41109     11.11053     17.05943         0.000297      0.020258      0.003707
      4.09028     11.20045     18.73257        -0.011447      0.015900     -0.080038
      8.39720      2.90196     18.73679        -0.020137     -0.032941      0.004862
      6.30528      6.95135     18.77012        -0.015754     -0.062979      0.064099
     10.31363      1.30530     21.09791         0.008940      0.045505      0.009659
      8.47063      5.51306     20.91909        -0.011403      0.031712      0.032917
      6.19149      9.51405     21.11834        -0.002478      0.020834      0.021102
      3.38065      5.71246     22.94311         0.018716     -0.002007     -0.025202
     11.63600      9.73796     22.91468        -0.000711     -0.010789     -0.025162
      5.55726      1.32179     22.98262        -0.010886      0.054384     -0.021500
      4.38302      8.58407      8.36066         0.039252      0.009829      0.030291
      6.18530      4.50456      8.31469         0.041921      0.035017      0.033063
      8.49074      0.38586      8.31391         0.015388      0.007398      0.021614
      3.26060      0.37685     11.67326        -0.003531     -0.000517     -0.003499
      9.49143      8.60368     11.66196        -0.016367      0.010836      0.007547
     11.57657      4.51623     11.74842        -0.033896      0.008312     -0.006040
      5.02314      3.88160     12.13691         0.008915     -0.016259      0.010577
      2.98005      7.94767     12.14422         0.013894      0.002493      0.024978
     11.28744     12.13053     12.16299         0.019126     -0.018221      0.002358
      8.16988      7.92463     15.66169         0.016478      0.007423     -0.007463
      6.06687     12.16963     15.67123        -0.007373      0.036496      0.016634
     10.24507      3.85783     15.71286         0.031346     -0.033081     -0.003902
      8.53593      0.37439     16.10122         0.000784     -0.014555     -0.016378
      4.34310      8.64840     16.10377        -0.034275      0.026235      0.026105
      6.45558      4.54451     16.13249        -0.012061     -0.030865     -0.020302
     11.61292      4.51102     19.71106        -0.015139     -0.016660      0.027463
      3.33191      0.32644     19.72574        -0.048454      0.017041      0.030956
      9.56779      8.71409     19.71419        -0.008341     -0.015514      0.023375
      2.98371      8.06496     20.12060         0.036508     -0.029396      0.014815
     11.25818     12.10207     20.16558         0.021289      0.015140      0.014485
      5.14950      3.82973     20.23781         0.013824      0.005168      0.022561
      6.21661     12.07128     23.48568        -0.010798      0.016824     -0.009774
     10.24752      4.06159     23.54597        -0.022771     -0.018695      0.019611
      8.38015      7.99241     23.47177        -0.019756     -0.034611     -0.006531
      3.67243      5.73507      9.76598         0.023188      0.001344     -0.039803
      6.64656      9.81519     10.23419        -0.012477      0.005530     -0.085933
      0.51644      1.55934     10.24291         0.001957      0.012845     -0.072808
      5.73035      6.76471     13.76821        -0.049135     -0.139612      0.050255
      3.69458     10.94720     13.79917        -0.157106     -0.054475     -0.031934
      7.88420      2.65058     13.83379        -0.097725     -0.004623     -0.079040
      2.65668      2.64731     14.06106         0.084753      0.053243     -0.039745
     10.92423      6.76358     14.07751         0.023729      0.006467     -0.064688
     11.94624      9.85618     17.77383        -0.076805     -0.017439      0.012499
      0.55219      1.55924     18.01418         0.091441      0.069662      0.095020
      8.86755      5.72861     18.06168         0.103622      0.052024     -0.222930
      3.70441     10.92257     21.62331        -0.015385     -0.010265      0.015707
      7.83202      2.74255     21.66432         0.012369      0.005358     -0.000268
      5.92838      6.66811     21.72155         0.055223     -0.013404      0.005365
     10.97327      6.84287     22.07095        -0.007578      0.023230     -0.020483
      8.84694     10.87823     22.11036         0.014462     -0.014044     -0.004941
     11.94296      9.86309      9.61585         0.010469      0.004428      0.005961
      5.66639      1.56992      9.64264         0.024601      0.030040      0.002171
      8.82570      5.69414     10.08022        -0.026824      0.014753     -0.055710
      8.83671     10.91235     14.04127         0.164289      0.037101     -0.077984
      5.79225      1.59357     17.77915        -0.107906     -0.046387      0.030786
      3.67700      5.74132     17.78835        -0.087838     -0.031675      0.004607
      6.77616      9.86063     18.03680         0.055595      0.056777      0.077733
      2.64763      2.61483     22.22590         0.001620     -0.036150     -0.044618
 -----------------------------------------------------------------------------------
    total drift:                                0.025244     -0.014240     -0.001688
```

For H₂O alone:

```
  FREE ENERGIE OF THE ION-ELECTRON SYSTEM (eV)
  ---------------------------------------------------
  free  energy   TOTEN  =       -15.06444121 eV

  energy  without entropy=      -15.06444121  energy(sigma->0) =      -15.06444121
```

So E = −1189.4612 − (−1173.1952) − (−15.0644) = −1.201 eV, against PET-MAD's −1.168. The largest force on the molecule's atoms is 0.12 eV/Å.

With NH₃:

```
       N       E                     dE             d eps       ncg     rms          rms(c)
DAV:   1    -0.119441283210E+04   -0.11944E+04   -0.16027E+01   780   0.892E+00    0.256E+01
DAV:   2    -0.119445550631E+04   -0.42674E-01   -0.11332E+00  1260   0.351E+00    0.143E+01
DAV:   3    -0.119441319865E+04    0.42308E-01   -0.33127E-01  1140   0.113E+00    0.131E+00
DAV:   4    -0.119441672354E+04   -0.35249E-02   -0.84842E-02  1020   0.513E-01    0.684E-01
DAV:   5    -0.119441539051E+04    0.13330E-02   -0.11887E-02  1140   0.229E-01    0.548E-01
DAV:   6    -0.119441505630E+04    0.33421E-03   -0.33526E-03   990   0.947E-02    0.177E-01
DAV:   7    -0.119441556475E+04   -0.50845E-03   -0.15862E-03  1095   0.795E-02    0.830E-02
DAV:   8    -0.119441578693E+04   -0.22218E-03   -0.47383E-04   870   0.448E-02    0.640E-02
DAV:   9    -0.119441638044E+04   -0.59351E-03   -0.15368E-04   615   0.363E-02    0.246E-02
DAV:  10    -0.119441733400E+04   -0.95357E-03   -0.36576E-04   780   0.451E-02    0.173E-02
DAV:  11    -0.119441760912E+04   -0.27512E-03   -0.12010E-04   645   0.323E-02    0.151E-02
DAV:  12    -0.119441786993E+04   -0.26080E-03   -0.45695E-05   645   0.310E-02    0.803E-03
DAV:  13    -0.119441847433E+04   -0.60440E-03   -0.26209E-04   765   0.286E-02    0.133E-02
DAV:  14    -0.119441852241E+04   -0.48079E-04   -0.31731E-05   645   0.221E-02
   1 F= -.11944185E+04 E0= -.11944185E+04  d E =-.594505E-34

  FREE ENERGIE OF THE ION-ELECTRON SYSTEM (eV)
  ---------------------------------------------------
  free  energy   TOTEN  =     -1194.41852241 eV

  energy  without entropy=    -1194.41852241  energy(sigma->0) =    -1194.41852241

 dipolmoment           0.000000      0.000000     -0.197813 electrons x Angstroem

 POSITION                                       TOTAL-FORCE (eV/Angst)
 -----------------------------------------------------------------------------------
     13.35613     11.72325     24.64347         0.011187     -0.029505      0.063747
      9.66710      0.74348     24.08809         0.043085      0.085170      0.034501
      8.12806      0.16476     23.95327        -0.051801      0.026900      0.026668
     13.18504     12.36923     23.87926        -0.033177     -0.080059     -0.135901
      2.78731      2.86614      8.91201        -0.012583     -0.012474      0.049817
      8.97989     10.97909      8.86092        -0.006731     -0.006679      0.058209
     11.39629      6.84666      8.79677        -0.029849     -0.018650      0.047752
      6.22986      7.02924     10.86799         0.009412     -0.016202     -0.016259
      4.20882     11.20879     10.83950         0.010318     -0.021361     -0.010332
      8.32788      2.83998     10.87004         0.020529     -0.018826     -0.007380
      6.20801      9.60015     13.12191        -0.008816      0.013506      0.034747
     10.45873      1.35483     13.12064        -0.027943      0.024562      0.166829
      8.34164      5.47985     13.15124         0.040878      0.021428      0.025816
      5.28580      1.44823     14.70345        -0.015346     -0.012502     -0.013258
      3.18481      5.47490     14.73591        -0.029522      0.029774     -0.030044
     11.55085      9.59431     14.77708        -0.026587      0.024366     -0.033875
     11.31599      7.05788     17.04212         0.014672     -0.040322      0.014000
      3.04692      2.81048     17.05042         0.028149     -0.021575      0.036202
      9.41109     11.11053     17.05943         0.021742     -0.002276      0.021747
      4.09028     11.20045     18.73257        -0.025969     -0.003944     -0.117609
      8.39720      2.90196     18.73679         0.003743     -0.024324     -0.053221
      6.30528      6.95135     18.77012         0.000033     -0.012007      0.011398
     10.48110      1.31606     20.98228        -0.010646      0.010068      0.015583
      8.32740      5.45340     21.03270         0.010723      0.017094      0.009531
      6.14674      9.63121     21.11763        -0.006278      0.034318      0.011982
      3.38174      5.75702     22.94195        -0.004902     -0.021638     -0.045650
     11.53164      9.61118     22.91956        -0.003294      0.016413     -0.029539
      5.76150      1.28857     23.00917        -0.004054      0.031916     -0.034530
      4.38302      8.58407      8.36066         0.039384      0.009224      0.030180
      6.18530      4.50456      8.31469         0.041979      0.034667      0.033312
      8.49074      0.38586      8.31391         0.015304      0.007227      0.021416
      3.26060      0.37685     11.67326        -0.003180     -0.000220     -0.003828
      9.49143      8.60368     11.66196        -0.016817      0.010020      0.007536
     11.57657      4.51623     11.74842        -0.033780      0.007683     -0.005344
      5.02314      3.88160     12.13691         0.009344     -0.016650      0.012459
      2.98005      7.94767     12.14422         0.013938      0.000925      0.024370
     11.28744     12.13053     12.16299         0.017956     -0.017784      0.001547
      8.16988      7.92463     15.66169         0.016278     -0.005146     -0.003295
      6.06687     12.16963     15.67123         0.005408      0.036726      0.007540
     10.24507      3.85783     15.71286         0.022306     -0.021582      0.000425
      8.53593      0.37439     16.10122        -0.014229     -0.001704     -0.026701
      4.34310      8.64840     16.10377        -0.028762      0.009277      0.017643
      6.45558      4.54451     16.13249        -0.007172     -0.026233     -0.003388
     11.57021      4.56761     19.72086        -0.009385     -0.018875      0.012742
      3.41470      0.32033     19.73643        -0.021707      0.007717      0.026684
      9.54960      8.64848     19.71454        -0.040516      0.003802     -0.005884
      2.98650      8.05294     20.13247         0.036277      0.006141     -0.007235
     11.28955     12.08851     20.16771         0.010261      0.007986     -0.007628
      5.18629      3.84591     20.27649         0.010693     -0.031487     -0.005653
      6.37445     12.15773     23.56456         0.001811      0.017711     -0.013566
     10.29037      3.88611     23.50239         0.016010     -0.028382      0.010845
      8.26003      7.99984     23.44256        -0.002936      0.000558     -0.017654
      3.67243      5.73507      9.76598         0.023695      0.002354     -0.040813
      6.64656      9.81519     10.23419        -0.012803      0.005463     -0.084628
      0.51644      1.55934     10.24291         0.001623      0.011405     -0.072188
      5.73035      6.76471     13.76821        -0.053199     -0.131624      0.047150
      3.69458     10.94720     13.79917        -0.156626     -0.054221     -0.022829
      7.88420      2.65058     13.83379        -0.094018     -0.014242     -0.081567
      2.65668      2.64731     14.06106         0.082100      0.046934     -0.045135
     10.92423      6.76358     14.07751         0.026968      0.010794     -0.059646
     11.94624      9.85618     17.77383        -0.010606     -0.033031      0.041840
      0.55219      1.55924     18.01418         0.123273      0.005018      0.023427
      8.86755      5.72861     18.06168         0.104797      0.052174     -0.030547
      3.59962     10.99876     21.69411        -0.019102      0.003177      0.016735
      7.98414      2.63233     21.61918         0.045019     -0.010465     -0.001145
      5.84030      6.83172     21.65745         0.011490     -0.001481      0.037589
     10.89594      6.77516     22.08872        -0.008654      0.011597      0.017685
      8.83783     10.85261     22.12084         0.024390     -0.034763      0.006984
     11.94296      9.86309      9.61585         0.010582      0.004425      0.006609
      5.66639      1.56992      9.64264         0.024711      0.028570      0.002124
      8.82570      5.69414     10.08022        -0.026941      0.014724     -0.056626
      8.83671     10.91235     14.04127         0.163001      0.037597     -0.078186
      5.79225      1.59357     17.77915        -0.105612     -0.036152      0.039073
      3.67700      5.74132     17.78835        -0.137133     -0.030952      0.041361
      6.77616      9.86063     18.03680         0.006526      0.132511      0.098831
      2.76945      2.62867     22.23046        -0.018919     -0.004586     -0.013547
 -----------------------------------------------------------------------------------
    total drift:                                0.028194      0.014272     -0.020411
```

For NH₃ alone:

```
  FREE ENERGIE OF THE ION-ELECTRON SYSTEM (eV)
  ---------------------------------------------------
  free  energy   TOTEN  =       -20.19720939 eV

  energy  without entropy=      -20.19720939  energy(sigma->0) =      -20.19720939
```

So E = −1194.4185 − (−1173.1952) − (−20.1972) = −1.026 eV, against PET-MAD's −0.995. The largest force on the molecule's atoms is 0.16 eV/Å.

With CO₂:

```
       N       E                     dE             d eps       ncg     rms          rms(c)
DAV:   1    -0.119893266026E+04   -0.11989E+04   -0.16112E+01   780   0.924E+00    0.256E+01
DAV:   2    -0.119898742417E+04   -0.54764E-01   -0.12696E+00  1305   0.368E+00    0.138E+01
DAV:   3    -0.119893715065E+04    0.50274E-01   -0.31945E-01  1140   0.115E+00    0.200E+00
DAV:   4    -0.119894136903E+04   -0.42184E-02   -0.83344E-02  1080   0.557E-01    0.608E-01
DAV:   5    -0.119893952976E+04    0.18393E-02   -0.94245E-03  1185   0.229E-01    0.542E-01
DAV:   6    -0.119893908548E+04    0.44428E-03   -0.40235E-03   975   0.107E-01    0.184E-01
DAV:   7    -0.119893966278E+04   -0.57730E-03   -0.16069E-03  1185   0.842E-02    0.739E-02
DAV:   8    -0.119893991212E+04   -0.24935E-03   -0.27069E-04   795   0.394E-02    0.569E-02
DAV:   9    -0.119894051325E+04   -0.60113E-03   -0.15053E-04   630   0.347E-02    0.270E-02
DAV:  10    -0.119894143543E+04   -0.92218E-03   -0.39417E-04   825   0.464E-02    0.191E-02
DAV:  11    -0.119894171539E+04   -0.27996E-03   -0.11404E-04   660   0.308E-02    0.143E-02
DAV:  12    -0.119894207999E+04   -0.36460E-03   -0.67529E-05   570   0.286E-02    0.749E-03
DAV:  13    -0.119894253338E+04   -0.45338E-03   -0.21009E-04   780   0.302E-02    0.120E-02
DAV:  14    -0.119894259834E+04   -0.64969E-04   -0.28243E-05   645   0.218E-02
   1 F= -.11989426E+04 E0= -.11989426E+04  d E =-.935350E-23

  FREE ENERGIE OF THE ION-ELECTRON SYSTEM (eV)
  ---------------------------------------------------
  free  energy   TOTEN  =     -1198.94259834 eV

  energy  without entropy=    -1198.94259834  energy(sigma->0) =    -1198.94259834

 dipolmoment           0.000000      0.000000     -0.093911 electrons x Angstroem

 POSITION                                       TOTAL-FORCE (eV/Angst)
 -----------------------------------------------------------------------------------
      6.78503      4.64104     24.69665         0.026893      0.025147      0.103308
      6.67305      4.62938     23.53131        -0.019818     -0.009986     -0.284449
      6.87813      4.64693     25.84140         0.031430      0.000975      0.124541
      2.78731      2.86614      8.91201        -0.012120     -0.012783      0.050113
      8.97989     10.97909      8.86092        -0.006193     -0.006647      0.058624
     11.39629      6.84666      8.79677        -0.029282     -0.018390      0.048087
      6.22986      7.02924     10.86799         0.009927     -0.015621     -0.015451
      4.20882     11.20879     10.83950         0.010908     -0.021467     -0.008657
      8.32788      2.83998     10.87004         0.021369     -0.019013     -0.006688
      6.20801      9.60015     13.12191        -0.009802      0.014408      0.036201
     10.45873      1.35483     13.12064        -0.027957      0.022715      0.167621
      8.34164      5.47985     13.15124         0.042194      0.021889      0.025483
      5.28580      1.44823     14.70345        -0.012538     -0.015463     -0.015539
      3.18481      5.47490     14.73591        -0.030349      0.033568     -0.030648
     11.55085      9.59431     14.77708        -0.024933      0.023869     -0.030979
     11.31599      7.05788     17.04212         0.015442     -0.049917      0.043435
      3.04692      2.81048     17.05042         0.037575     -0.031510     -0.008873
      9.41109     11.11053     17.05943         0.005034      0.011991      0.007681
      4.09028     11.20045     18.73257        -0.008450     -0.012295     -0.110108
      8.39720      2.90196     18.73679        -0.016014     -0.038541      0.017829
      6.30528      6.95135     18.77012        -0.010847     -0.066586      0.028056
     10.34206      1.28347     21.06963        -0.002022      0.036835      0.020332
      8.42898      5.48952     20.95128        -0.021700      0.025032      0.029063
      6.18295      9.53302     21.09969         0.000798      0.011486      0.032139
      3.37908      5.73496     22.94673         0.025099      0.008286     -0.049226
     11.61769      9.70062     22.91212         0.012652      0.004939     -0.036687
      5.60743      1.29321     22.98362         0.007398      0.040798     -0.053434
      4.38302      8.58407      8.36066         0.039774      0.009365      0.031228
      6.18530      4.50456      8.31469         0.042561      0.034697      0.033874
      8.49074      0.38586      8.31391         0.015808      0.007087      0.022545
      3.26060      0.37685     11.67326        -0.003030     -0.000891     -0.002950
      9.49143      8.60368     11.66196        -0.016176      0.010287      0.008212
     11.57657      4.51623     11.74842        -0.033639      0.007935     -0.005265
      5.02314      3.88160     12.13691         0.009639     -0.016662      0.012104
      2.98005      7.94767     12.14422         0.014312      0.001816      0.025807
     11.28744     12.13053     12.16299         0.019119     -0.018408      0.002970
      8.16988      7.92463     15.66169         0.015896      0.001684     -0.005239
      6.06687     12.16963     15.67123        -0.005641      0.036041      0.014353
     10.24507      3.85783     15.71286         0.028335     -0.029844     -0.002283
      8.53593      0.37439     16.10122        -0.001550     -0.012646     -0.018514
      4.34310      8.64840     16.10377        -0.031825      0.020670      0.025695
      6.45558      4.54451     16.13249        -0.010452     -0.028546     -0.013111
     11.60979      4.50713     19.71348        -0.035434     -0.004776      0.019019
      3.34715      0.32840     19.72090        -0.036159      0.007591      0.024722
      9.56100      8.68545     19.71082        -0.017857     -0.022883      0.009943
      2.98703      8.05008     20.11870         0.020711     -0.006279      0.002700
     11.27020     12.08271     20.16173         0.011681      0.033607      0.008833
      5.16617      3.83049     20.26022         0.026486      0.017041      0.012379
      6.22555     12.06617     23.48259        -0.017024      0.006302     -0.013785
     10.28636      3.98579     23.51788        -0.045251     -0.012830      0.005138
      8.33981      7.99249     23.46444        -0.045583     -0.030908     -0.014996
      3.67243      5.73507      9.76598         0.023661      0.001229     -0.039128
      6.64656      9.81519     10.23419        -0.011651      0.005398     -0.084700
      0.51644      1.55934     10.24291         0.002308      0.012195     -0.071962
      5.73035      6.76471     13.76821        -0.049678     -0.137665      0.049130
      3.69458     10.94720     13.79917        -0.156434     -0.053939     -0.029163
      7.88420      2.65058     13.83379        -0.095683     -0.007999     -0.079459
      2.65668      2.64731     14.06106         0.084743      0.051033     -0.038346
     10.92423      6.76358     14.07751         0.025220      0.007042     -0.062261
     11.94624      9.85618     17.77383        -0.071833     -0.025998      0.018503
      0.55219      1.55924     18.01418         0.104464      0.058512      0.093801
      8.86755      5.72861     18.06168         0.112674      0.048081     -0.154400
      3.68416     10.90797     21.61983        -0.020461     -0.002149      0.029820
      7.89108      2.72038     21.66725         0.010995     -0.032919      0.012532
      5.90610      6.70791     21.68561         0.015651      0.024405      0.023188
     10.94439      6.80145     22.08844         0.008938      0.025141      0.011935
      8.84828     10.86458     22.11857         0.026857     -0.002935      0.012203
     11.94296      9.86309      9.61585         0.010567      0.004136      0.006731
      5.66639      1.56992      9.64264         0.024815      0.029104      0.002717
      8.82570      5.69414     10.08022        -0.026425      0.014491     -0.055610
      8.83671     10.91235     14.04127         0.164372      0.037328     -0.075723
      5.79225      1.59357     17.77915        -0.104004     -0.050039      0.049897
      3.67700      5.74132     17.78835        -0.105800     -0.051649      0.008305
      6.77616      9.86063     18.03680         0.060419      0.083283      0.053230
      2.68400      2.59831     22.23192         0.006888     -0.009261     -0.006392
 -----------------------------------------------------------------------------------
    total drift:                               -0.005541      0.016698     -0.075164
```

For CO₂ alone:

```
  FREE ENERGIE OF THE ION-ELECTRON SYSTEM (eV)
  ---------------------------------------------------
  free  energy   TOTEN  =       -25.19075556 eV

  energy  without entropy=      -25.19075556  energy(sigma->0) =      -25.19075556
```

So E = −1198.9426 − (−1173.1952) − (−25.1908) = −0.557 eV, against PET-MAD's −0.695. The largest force on the molecule's atoms is 0.29 eV/Å.

### Result

| Molecule | PET-MAD (eV) | DFT at that geometry, where checked (eV) | Closest contacts (Å) |
| --- | --- | --- | --- |
| H₂O | −1.17 | −1.20 | H–Br 2.74, O–Sr 2.74 |
| NH₃ | −1.00 | −1.03 | N–Sr 2.68, H–Cl 2.78 |
| CO₂ | −0.69 | −0.56 | O–Sr 2.88, C–Br 3.75 |
| CO | −0.43 |  | C–Sr 2.84, O–Sr 3.97 |
| H₂O, split | 1.39 or lower |  | H–Br 1.65, O–Ba 2.45 |

DFT differs from PET-MAD by −0.03, −0.03 and +0.14 eV. The largest in size, 0.14 eV, is taken as PET-MAD's error bar for the molecules that were checked.

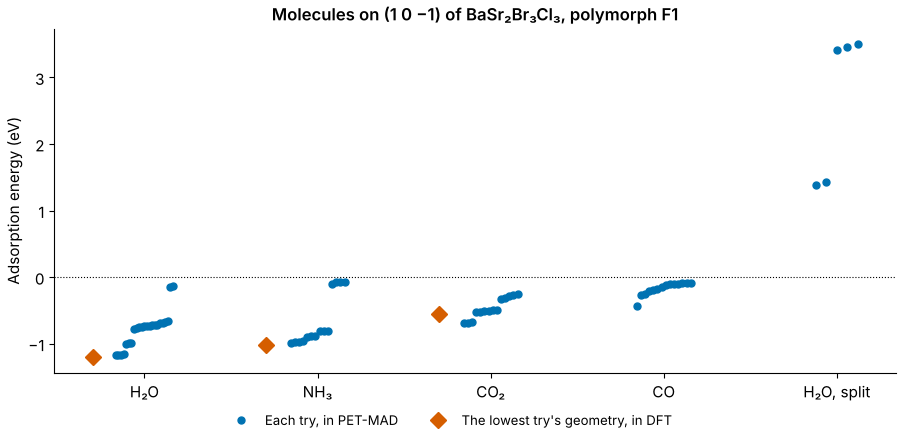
The adsorption energy at the end of each try that counts. Below zero the molecule is bound.

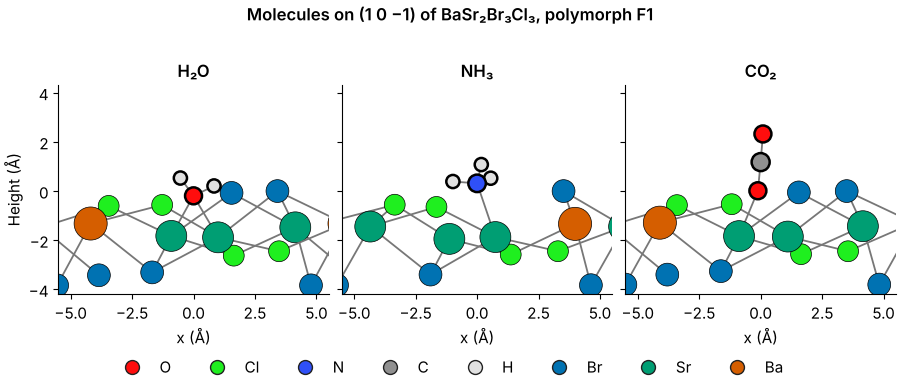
The geometries of the most strongly bound molecules in PET-MAD, seen along y, with a slice of the slab 7.2 Å deep. The molecule's atoms have heavy outlines and are drawn in front, and heights are from the face's outermost atom, which can lie outside the slice.

### Limits

These are static energies at 0 K for one molecule in each cell, with no zero-point energy or entropy. No barrier to splitting was calculated, and a search from random starts can miss the lowest site. Molecules with a spin, such as O₂, were left out, as PET-MAD has none. CO₂ was only started straight, and its lowest try stayed nearly so. Bent and bonded to the face, it might bind far more strongly. The lowest try of H₂O, split hadn't finished relaxing, so its energy is an upper bound in PET-MAD. Under H₂O, split, an atom of the face moves 2.0 Å.

